# Simulated properties of MnSnOF6, polymorph S3 (part 1 of 2)

The nominal charges in MnSnOF6 are Mn +4, Sn +4, O -2 and F -1. A structure search gave the polymorphs and their orderings their names. “The learned potential” is the interatomic potential of that search. PET-MAD and PET-OMat are open learned potentials, and are named wherever they're used. Our DFT code, like VASP, is a plane-wave DFT code. These logs supplement a report on the compound, whose other calculations supply the inputs that aren't derived here.

S2, an ordered state of polymorph S3, as relaxed in r²SCAN+rVV10 with no U, in fractional coordinates:
Cm; a 9.430, b 5.593, c 9.579, α 90.0, β 91.2, γ 90.0
Mn 2a 0.006 0.000 0.739
Mn 2a 0.341 0.000 0.239
Sn 2a 0.674 0.000 0.990
Sn 2a 0.673 0.000 0.487
O 2a 0.307 0.000 0.811
O 2a 0.372 0.000 0.703
F 4b 0.558 0.748 0.899
F 4b 0.722 0.251 0.352
F 4b 0.622 0.750 0.623
F 4b 0.292 0.749 0.082
F 2a 0.474 0.000 0.417
F 2a 0.805 0.000 0.831
F 2a 0.871 0.000 0.559
F 2a 0.543 0.000 0.148
Mn has 6 F at 2.10–2.12 Å; Sn has 6 F at 1.97–1.98 Å; O–O contacts of 1.21 Å.
By those neighbours, no two Mn share an anion; no two Sn share an anion. All the bonds between cations and anions together form isolated groups and a three-dimensional network.

S3, an ordered state, as relaxed in r²SCAN+rVV10 with no U, in fractional coordinates:
P1; a 5.467, b 5.536, c 9.587, α 89.4, β 88.9, γ 60.5
Mn 0.290 0.773 0.206
Mn 0.629 0.096 0.706
Sn 0.961 0.436 0.953
Sn 0.955 0.437 0.458
O 0.678 0.098 0.259
O 0.580 0.091 0.148
F 0.235 0.292 0.607
F 0.677 0.590 0.307
F 0.882 0.765 0.840
F 0.154 0.625 0.380
F 0.707 0.761 0.574
F 0.189 0.107 0.342
F 0.349 0.239 0.877
F 0.060 0.101 0.066
F 0.088 0.585 0.106
F 0.825 0.296 0.802
F 0.575 0.619 0.032
F 0.767 0.235 0.533
Mn has 6 F at 2.10–2.13 Å; Sn has 6 F at 1.97–1.98 Å; O–O contacts of 1.21 Å.
By those neighbours, no two Mn share an anion; no two Sn share an anion. All the bonds between cations and anions together form isolated groups and a three-dimensional network.

A calculation below may use another cell or other axes, or relax the structure again.

## Magnetism of MnSnOF6, polymorph S3

The report has this polymorph's magnetic study, which fixed its Hubbard U as follows.

Our DFT code, linear response in r²SCAN+U, polymorph S3, in a first state, with U in = Mn 4.0 eV, cell repeated 2×2×1
Crystal: 72 atoms, lattice volume = 1010.273 Å³
Mn (atom 14 and its equivalents): n₀ = 5.1354, χ₀ = -0.0277 eV⁻¹, χ = -0.0260 eV⁻¹, U = 2.383 eV
Mn (atom 15 and its equivalents): n₀ = 5.1361, χ₀ = -0.0281 eV⁻¹, χ = -0.0263 eV⁻¹, U = 2.368 eV

Our DFT code, linear response in r²SCAN+U, polymorph S3, in the lowest state of an earlier search, with U in = Mn 0.86 eV, cell repeated 2×2×1
Crystal: 72 atoms, lattice volume = 1010.273 Å³
Mn (atom 14 and its equivalents): n₀ = 5.1662, χ₀ = -0.0399 eV⁻¹, χ = -0.0355 eV⁻¹, U = 3.082 eV
Mn (atom 15 and its equivalents): n₀ = 5.1669, χ₀ = -0.0405 eV⁻¹, χ = -0.0360 eV⁻¹, U = 3.072 eV

Our DFT code, linear response in r²SCAN+U, polymorph S3, in the lowest state of an earlier search, with U in = Mn 3.08 eV, cell repeated 2×2×1
Crystal: 72 atoms, lattice volume = 1010.273 Å³
Mn (atom 14 and its equivalents): n₀ = 5.1438, χ₀ = -0.0307 eV⁻¹, χ = -0.0284 eV⁻¹, U = 2.574 eV
Mn (atom 15 and its equivalents): n₀ = 5.1444, χ₀ = -0.0311 eV⁻¹, χ = -0.0288 eV⁻¹, U = 2.560 eV

Our DFT code, linear response in r²SCAN+U, polymorph S3, in the lowest state of that study, with U in = Mn 2.57 eV, cell repeated 2×2×1
Crystal: 72 atoms, lattice volume = 1010.273 Å³
Mn (atom 14 and its equivalents): n₀ = 5.1487, χ₀ = -0.0325 eV⁻¹, χ = -0.0299 eV⁻¹, U = 2.683 eV
Mn (atom 15 and its equivalents): n₀ = 5.1493, χ₀ = -0.0330 eV⁻¹, χ = -0.0303 eV⁻¹, U = 2.670 eV

U by element, polymorph S3. The U used comes from the state before the last search, as the mean over that element's sites, and the last column is how far it moves when recalculated in that search's lowest state
element  U used (eV)  from             change (eV)
Mn       2.57         linear response  0.11

## The Hubbard U of MnSnOF6, polymorph S3

Semilocal functionals spread the electrons of a partly filled d or f shell too far, because each electron partly repels itself. DFT+U adds a penalty on fractional occupations of that shell, and its strength U has to come from somewhere. Here it is calculated in two ways, in VASP 6.6.1 with r²SCAN.

The structure is state S2 of polymorph S3. These are its lattice vectors in Å, and its atoms with their fractional coordinates:

```
   4.7151   -2.7966   -0.0030
   4.7151    2.7966   -0.0030
  -0.1872    0.0000    9.5770
1 O 0.3072 0.3072 0.8109
2 O 0.3719 0.3719 0.7034
3 F 0.8100 0.3070 0.8990
4 F 0.4713 0.9725 0.3521
5 F 0.8717 0.3725 0.6228
6 F 0.5431 0.0406 0.0815
7 F 0.4742 0.4742 0.4174
8 F 0.8050 0.8050 0.8308
9 F 0.0406 0.5431 0.0815
10 F 0.3725 0.8717 0.6228
11 F 0.8709 0.8709 0.5589
12 F 0.5431 0.5431 0.1478
13 F 0.3070 0.8100 0.8990
14 F 0.9725 0.4713 0.3521
15 Mn 0.0065 0.0065 0.7386
16 Mn 0.3408 0.3408 0.2387
17 Sn 0.6745 0.6745 0.9899
18 Sn 0.6728 0.6728 0.4874
```

### The U that matches a hybrid functional

A hybrid functional removes part of the same self-interaction error as a U does, with no parameter for each element. So one way to fix U is to ask at which value r²SCAN+U leaves the same moment on the open shell as HSE06 does. That moment measures how far the shell's electrons are shared with its neighbours. All these runs have the cell of 18 atoms, a 3×3×2 k-mesh and a cutoff of 500 eV, so that they can be compared directly. The U has Dudarev's form, in which it stands for U − J. Every run starts from the orbitals at U = 4 eV, directly or through its neighbours in U, and is restarted if it doesn't settle, sometimes from free atoms. The inputs shown are excerpts, and the cycles shown are the last start's last. HSE06 has PRECFOCK = Fast. In the tables of moments, ion 15 is Mn, ion 16 is Mn.

#### r²SCAN+U at U = 0 eV

```
DAV:  11    -0.176282882900E+03   -0.10788E-03   -0.10298E-05  2408   0.790E-02    0.154E-02
DAV:  12    -0.176282879154E+03    0.37461E-05   -0.11429E-05  2576   0.863E-02
   1 F= -.17628288E+03 E0= -.17628288E+03  d E =-.703328E-43  mag=    12.0000

 magnetization (x)
# of ion       s       p       d       f       tot
   15        0.013   0.017   4.475   0.001   4.505
   16        0.013   0.017   4.469   0.001   4.500
```

| Spin | Highest filled level (eV) | Lowest empty level (eV) |
| --- | --- | --- |
| 1 | 1.0353 | 3.5959 |
| 2 | -2.0892 | 3.0411 |

The gap is 3.0411 − (1.0353) = 2.0058 eV.

#### r²SCAN+U at U = 2 eV

```
DAV:  10    -0.175367505327E+03   -0.15668E-03   -0.59595E-04  5408   0.433E-01    0.148E-02
DAV:  11    -0.175367520846E+03   -0.15519E-04   -0.25101E-05  2752   0.140E-01
   1 F= -.17536752E+03 E0= -.17536752E+03  d E =-.157040E-29  mag=    12.0000

 magnetization (x)
# of ion       s       p       d       f       tot
   15        0.013   0.017   4.516   0.001   4.547
   16        0.013   0.017   4.512   0.001   4.542
```

| Spin | Highest filled level (eV) | Lowest empty level (eV) |
| --- | --- | --- |
| 1 | 0.4458 | 3.6131 |
| 2 | -2.0781 | 3.0440 |

The gap is 3.0440 − (0.4458) = 2.5982 eV.

#### r²SCAN+U at U = 4 eV

```
ENCUT = 500
LASPH = True
LMAXMIX = 6
EDIFF = 1.8e-05
ISMEAR = 0
SIGMA = 0.03
ISPIN = 2
LDAU = True
LDAUTYPE = 2
LDAUL = -1 -1 2 -1
LDAUU = 0 0 4 0
LDAUJ = 0 0 0 0
METAGGA = R2SCAN
ISTART = 0
ICHARG = 2
```

```
DAV:  18    -0.174520865671E+03   -0.20730E-04   -0.88356E-05  3768   0.169E-01    0.281E-02
DAV:  19    -0.174520855209E+03    0.10462E-04   -0.22624E-05  2776   0.124E-01
   1 F= -.17452086E+03 E0= -.17452086E+03  d E =-.523863E-21  mag=    11.9998

 magnetization (x)
# of ion       s       p       d       f       tot
   15        0.013   0.017   4.551   0.001   4.581
   16        0.013   0.017   4.547   0.001   4.578
```

| Spin | Highest filled level (eV) | Lowest empty level (eV) |
| --- | --- | --- |
| 1 | -0.0790 | 3.6278 |
| 2 | -2.0723 | 3.0449 |

The gap is 3.0449 − (-0.0790) = 3.1239 eV.

#### r²SCAN+U at U = 6 eV

```
DAV:  13    -0.173732809740E+03   -0.70726E-04   -0.22458E-05  2704   0.814E-02    0.247E-02
DAV:  14    -0.173732806909E+03    0.28314E-05   -0.11620E-05  2372   0.974E-02
   1 F= -.17373281E+03 E0= -.17373281E+03  d E =-.137392E-18  mag=    12.0000

 magnetization (x)
# of ion       s       p       d       f       tot
   15        0.013   0.017   4.581   0.001   4.611
   16        0.013   0.017   4.578   0.001   4.608
```

| Spin | Highest filled level (eV) | Lowest empty level (eV) |
| --- | --- | --- |
| 1 | -0.1240 | 3.6423 |
| 2 | -2.0641 | 3.0401 |

The gap is 3.0401 − (-0.1240) = 3.1641 eV.

#### r²SCAN+U at U = 8 eV

```
DAV:  15    -0.172995811293E+03   -0.28124E-04   -0.85621E-06  2272   0.836E-02    0.337E-03
DAV:  16    -0.172995797111E+03    0.14182E-04   -0.51607E-06  2208   0.380E-02
   1 F= -.17299580E+03 E0= -.17299580E+03  d E =-.810525E-31  mag=    12.0000

 magnetization (x)
# of ion       s       p       d       f       tot
   15        0.013   0.017   4.607   0.001   4.637
   16        0.013   0.016   4.605   0.001   4.635
```

| Spin | Highest filled level (eV) | Lowest empty level (eV) |
| --- | --- | --- |
| 1 | -0.1418 | 3.6550 |
| 2 | -2.0602 | 3.0364 |

The gap is 3.0364 − (-0.1418) = 3.1782 eV.

#### r²SCAN+U at U = 10 eV

```
DAV:  14    -0.172303911727E+03    0.27283E-04   -0.84309E-06  2428   0.838E-02    0.499E-03
DAV:  15    -0.172303910019E+03    0.17079E-05   -0.64525E-06  2444   0.445E-02
   1 F= -.17230391E+03 E0= -.17230391E+03  d E =-.262199E-45  mag=    12.0000

 magnetization (x)
# of ion       s       p       d       f       tot
   15        0.013   0.016   4.630   0.001   4.660
   16        0.013   0.016   4.629   0.001   4.658
```

| Spin | Highest filled level (eV) | Lowest empty level (eV) |
| --- | --- | --- |
| 1 | -0.1538 | 3.6670 |
| 2 | -2.0566 | 3.0327 |

The gap is 3.0327 − (-0.1538) = 3.1865 eV.

#### HSE06

```
ENCUT = 500
LASPH = True
LMAXMIX = 6
EDIFF = 7.2e-05
ISMEAR = 0
SIGMA = 0.03
ISPIN = 2
GGA = PE
LHFCALC = True
HFSCREEN = 0.20787
PRECFOCK = Fast
ISTART = 1
ICHARG = 0
```

```
DAV:   5    -0.133600774382E+03    0.96858E-04   -0.99668E-04  4008   0.506E-01    0.224E-01
DAV:   6    -0.133600788842E+03   -0.14460E-04   -0.28324E-04  3536   0.270E-01
   1 F= -.13360079E+03 E0= -.13360079E+03  d E =-.124368E-38  mag=    12.0000

 magnetization (x)
# of ion       s       p       d       f       tot
   15        0.009   0.015   4.511   0.001   4.535
   16        0.009   0.015   4.506   0.001   4.531
```

| Spin | Highest filled level (eV) | Lowest empty level (eV) |
| --- | --- | --- |
| 1 | -0.3659 | 3.9446 |
| 2 | -3.2169 | 3.8404 |

The gap is 3.8404 − (-0.3659) = 4.2063 eV.

#### Matching

HSE06's gap is 4.2063 eV, and the scan's gaps run from 2.0058 to 3.1865 eV. No two neighbouring runs with a gap and HSE06's spin state lie on either side of it, so the gap fixes no U.

The gap reaches half of HSE06's at U = 0 + 2 × (2.1031 − 2.0058) / (2.5982 − 2.0058) = 0.33 eV. No shell that gets a U is given a lower one, so that the crystal stays clearly an insulator, as it is in HSE06.

Mn's mean moment is 4.5085 μB in HSE06, and 4.4720 and 4.5140 at U = 0 and 2 eV. So U = 0 + 2 × (4.5085 − 4.4720) / (4.5140 − 4.4720) = 1.74 eV. Atom by atom the same working gives 1.76, 1.72, and those that match have a standard deviation of 0.02 eV. The moment changes by 0.0210 μB per eV there, so its last printed digit is worth 0.05 eV. In quadrature these give ± 0.05 eV, which is numerical only.

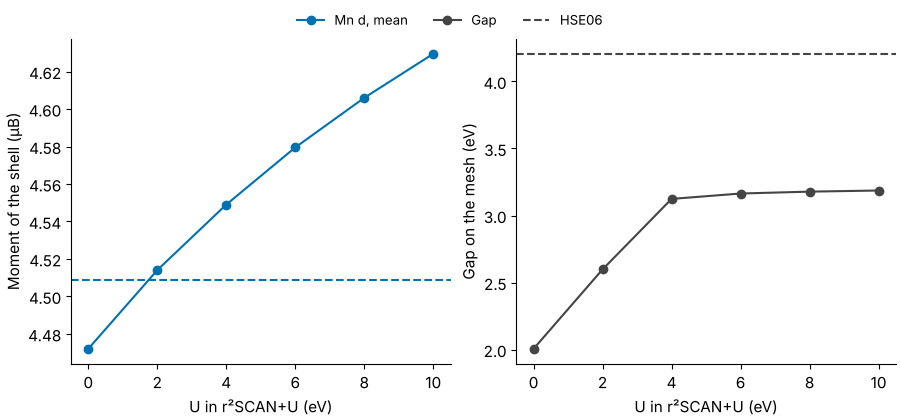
The open shell's moment (left) and the gap (right) in r²SCAN+U against U. The dashed lines are HSE06's values on the same cell and k-mesh.

### Linear response

The exact energy is straight between whole numbers of electrons, and a semilocal functional's is curved. DFT+U assumes that the same should hold for one shell. Linear response measures that curvature. The levels of one atom's shell are lowered by a small amount α, and the shell's electrons N are counted. With the density held the answer is χ₀ = dN/dα, which comes from the orbitals mixing anew, and in a metal also from their refilling. Once the density is self-consistent it is χ, which the electrons' repulsion has made smaller. Then U = 1/χ − 1/χ₀. In VASP the shift is LDAUTYPE = 3, whose LDAUU and LDAUJ lower the two spins' levels. It can't be joined with a U, so the state that answers is plain r²SCAN's. A meta-GGA's potential depends on the kinetic-energy density too, so that is held along with the density. The occupation matrices are held with them, which is why the bare count is read from the table of charges. Only the shifted atom's own answer is inverted, and not the matrix over all sites.

#### Mn (atom 15), in a cell of 18 atoms

The cell is the primitive one, which puts the shifted atom's nearest image 5.48 Å away, and the k-mesh is 4×4×2. The shifted atom is made a species of its own, so these outputs number the ions anew, with it as ion 1. Of the other Mn, ion 18 lies 5.68 Å from it.

The main lines of the ground state's input and its cycles, both from its last start if it needed several, the shell's occupation matrix for each spin, and the charges and moments:

```
ENCUT = 500
LASPH = True
LMAXMIX = 6
EDIFF = 3.6e-07
ISMEAR = 0
SIGMA = 0.03
ISPIN = 2
METAGGA = R2SCAN
LDAU = True
LDAUTYPE = 3
LDAUL = 2 -1 -1 -1 2
LDAUU = 0 0 0 0 0
LDAUJ = 0 0 0 0 0
ISTART = 0
ICHARG = 2
```

```
       N       E                     dE             d eps       ncg     rms          rms(c)
DAV:   1     0.290552262163E+04    0.29055E+04   -0.68024E+04 10848   0.751E+03
DAV:   2     0.707554433078E+03   -0.21980E+04   -0.20062E+04 11028   0.191E+03
DAV:   3    -0.655758301469E+02   -0.77313E+03   -0.72222E+03 11100   0.684E+02
DAV:   4    -0.218558349166E+03   -0.15298E+03   -0.14620E+03 10944   0.349E+02
DAV:   5    -0.243054479895E+03   -0.24496E+02   -0.23656E+02 11196   0.170E+02
DAV:   6    -0.246074162895E+03   -0.30197E+01   -0.29191E+01 11160   0.678E+01    0.607E+01
DAV:   7    -0.179170704710E+03    0.66903E+02   -0.74390E+01 10600   0.111E+02    0.379E+01
DAV:   8    -0.176156972977E+03    0.30137E+01   -0.21549E+01 10784   0.762E+01    0.308E+01
DAV:   9    -0.173556586667E+03    0.26004E+01   -0.39813E+00 10672   0.405E+01    0.269E+01
DAV:  10    -0.175412587974E+03   -0.18560E+01   -0.15735E+00 10720   0.166E+01    0.226E+01
DAV:  11    -0.175349297791E+03    0.63290E-01   -0.74982E+00  9776   0.650E+01    0.111E+01
DAV:  12    -0.176351107574E+03   -0.10018E+01   -0.17695E+00 10720   0.211E+01    0.739E+00
DAV:  13    -0.176093276134E+03    0.25783E+00   -0.33413E-01 10656   0.824E+00    0.682E+00
DAV:  14    -0.176330756936E+03   -0.23748E+00   -0.16981E-01 10496   0.631E+00    0.237E+00
DAV:  15    -0.176321780237E+03    0.89767E-02   -0.39107E-02 11088   0.249E+00    0.128E+00
DAV:  16    -0.176301111278E+03    0.20669E-01   -0.10338E-02 10472   0.187E+00    0.141E+00
DAV:  17    -0.176287298288E+03    0.13813E-01   -0.27563E-02 10560   0.376E+00    0.390E-01
DAV:  18    -0.176285419924E+03    0.18784E-02   -0.10833E-02 11032   0.149E+00    0.244E-01
DAV:  19    -0.176283588245E+03    0.18317E-02   -0.35151E-03 10640   0.101E+00    0.232E-01
DAV:  20    -0.176283525589E+03    0.62656E-04   -0.20777E-03 11040   0.562E-01    0.116E-01
DAV:  21    -0.176283654213E+03   -0.12862E-03   -0.46870E-04 10696   0.388E-01    0.684E-02
DAV:  22    -0.176283504049E+03    0.15016E-03   -0.16021E-04 10360   0.258E-01    0.416E-02
DAV:  23    -0.176283441209E+03    0.62840E-04   -0.50070E-05 10352   0.129E-01    0.220E-02
DAV:  24    -0.176283363475E+03    0.77734E-04   -0.33028E-05 10208   0.118E-01    0.112E-02
DAV:  25    -0.176283320887E+03    0.42588E-04   -0.25236E-05  9936   0.885E-02    0.528E-03
DAV:  26    -0.176283355352E+03   -0.34465E-04   -0.70266E-06  8560   0.267E-02    0.694E-03
DAV:  27    -0.176283381024E+03   -0.25672E-04   -0.18023E-06  5760   0.163E-02    0.663E-03
DAV:  28    -0.176283408925E+03   -0.27902E-04   -0.10563E-06  5704   0.192E-02    0.286E-03
DAV:  29    -0.176283419039E+03   -0.10114E-04   -0.53409E-07  5352   0.110E-02    0.154E-03
DAV:  30    -0.176283421754E+03   -0.27144E-05   -0.43280E-07  4912   0.112E-02    0.107E-03
DAV:  31    -0.176283426499E+03   -0.47453E-05   -0.40088E-07  4816   0.881E-03    0.554E-04
DAV:  32    -0.176283426499E+03    0.26193E-09   -0.25453E-07  4632   0.803E-03
   1 F= -.17628343E+03 E0= -.17628343E+03  d E =-.464301E-19  mag=    12.0000
```

```
spin component  1
  0.9158 -0.0025  0.0000  0.0000  0.0000
 -0.0025  0.9310  0.0000 -0.0000 -0.0000
  0.0000  0.0000  0.9154  0.0054 -0.0012
  0.0000 -0.0000  0.0054  0.9298 -0.0023
  0.0000 -0.0000 -0.0012 -0.0023  0.9178
spin component  2
  0.0189 -0.0038  0.0000  0.0000  0.0000
 -0.0038  0.0342 -0.0000 -0.0000  0.0000
  0.0000 -0.0000  0.0146  0.0079 -0.0014
  0.0000 -0.0000  0.0079  0.0314 -0.0031
  0.0000  0.0000 -0.0014 -0.0031  0.0190
```

```
 total charge
# of ion       s       p       d       f       tot
    1        2.057   6.015   4.707   0.012  12.790
   18        2.057   6.018   4.707   0.012  12.794

 magnetization (x)
# of ion       s       p       d       f       tot
    1        0.013   0.017   4.475   0.001   4.505
   18        0.013   0.017   4.469   0.001   4.500
```

The two traces add to 4.6098 + 0.1181 = 4.7279 d electrons. The table of charges is a slightly different projection, and has 4.707. A run with the density held has this input, and a self-consistent one ICHARG = 1 in place of 11:

```
ENCUT = 500
LASPH = True
LMAXMIX = 6
EDIFF = 3.6e-07
ISMEAR = 0
SIGMA = 0.03
ISPIN = 2
METAGGA = R2SCAN
LDAU = True
LDAUTYPE = 3
LDAUL = 2 -1 -1 -1 2
LDAUU = 0.4 0.0 0.0 0.0 0.0
LDAUJ = 0.4 0.0 0.0 0.0 0.0
ISTART = 1
ICHARG = 11
```

With the density held, and LDAUU = 0 and LDAUJ = 0, which should give back the ground state:

```
DAV:   5    -0.176283426233E+03   -0.68321E-08   -0.67527E-08  3800   0.490E-03
DAV:   6    -0.176283426239E+03   -0.55370E-08   -0.56703E-08  3788   0.508E-03
   1 F= -.17628343E+03 E0= -.17628343E+03  d E =-.778637E-14  mag=    12.0000

 total charge
# of ion       s       p       d       f       tot
    1        2.057   6.015   4.707   0.012  12.790
   18        2.057   6.018   4.707   0.012  12.794

 magnetization (x)
# of ion       s       p       d       f       tot
    1        0.013   0.017   4.475   0.001   4.505
   18        0.013   0.017   4.469   0.001   4.500
```

With the density held, and LDAUU = 0.4 and LDAUJ = 0.4:

```
DAV:   5    -0.178178721971E+03   -0.79192E-07   -0.79114E-07  4456   0.123E-02
DAV:   6    -0.178178722012E+03   -0.41189E-07   -0.41300E-07  4084   0.110E-02
   1 F= -.17817872E+03 E0= -.17817872E+03  d E =-.317089E-20  mag=    12.0000

 total charge
# of ion       s       p       d       f       tot
    1        2.057   6.015   4.727   0.012  12.811
   18        2.057   6.018   4.707   0.012  12.794

 magnetization (x)
# of ion       s       p       d       f       tot
    1        0.013   0.017   4.481   0.001   4.511
   18        0.013   0.017   4.469   0.001   4.500
```

With the density held, and LDAUU = -0.4 and LDAUJ = -0.4:

```
DAV:   5    -0.174396518049E+03   -0.76798E-07   -0.76833E-07  4520   0.121E-02
DAV:   6    -0.174396518089E+03   -0.40738E-07   -0.40646E-07  4256   0.109E-02
   1 F= -.17439652E+03 E0= -.17439652E+03  d E =-.267843E-48  mag=    12.0000

 total charge
# of ion       s       p       d       f       tot
    1        2.057   6.016   4.685   0.012  12.769
   18        2.058   6.018   4.707   0.012  12.794

 magnetization (x)
# of ion       s       p       d       f       tot
    1        0.013   0.017   4.467   0.001   4.498
   18        0.013   0.017   4.469   0.001   4.500
```

Self-consistent, with LDAUU = 0.4 and LDAUJ = 0.4:

```
DAV:  16    -0.178177209494E+03    0.12343E-05   -0.86229E-08  3888   0.607E-03    0.103E-04
DAV:  17    -0.178177209435E+03    0.59095E-07   -0.66212E-08  3680   0.538E-03
   1 F= -.17817721E+03 E0= -.17817721E+03  d E =-.105787E-14  mag=    12.0000

spin component  1
  0.9177 -0.0025  0.0000  0.0000  0.0000
 -0.0025  0.9326  0.0000 -0.0000 -0.0000
  0.0000  0.0000  0.9172  0.0054 -0.0012
  0.0000 -0.0000  0.0054  0.9313 -0.0023
  0.0000 -0.0000 -0.0012 -0.0023  0.9195
spin component  2
  0.0198 -0.0039  0.0000  0.0000  0.0000
 -0.0039  0.0356 -0.0000 -0.0000 -0.0000
  0.0000 -0.0000  0.0152  0.0082 -0.0015
  0.0000 -0.0000  0.0082  0.0327 -0.0032
  0.0000 -0.0000 -0.0015 -0.0032  0.0198
```

The traces are 4.6183 + 0.1231 = 4.7414.

Self-consistent, with LDAUU = -0.4 and LDAUJ = -0.4:

```
DAV:  22    -0.174395071427E+03   -0.45963E-06   -0.30545E-08  3592   0.382E-03    0.921E-05
DAV:  23    -0.174395071700E+03   -0.27343E-06   -0.25854E-08  3592   0.303E-03
   1 F= -.17439507E+03 E0= -.17439507E+03  d E =-.133014E-54  mag=    12.0000

spin component  1
  0.9139 -0.0024  0.0000  0.0000  0.0000
 -0.0024  0.9293  0.0000 -0.0000 -0.0000
  0.0000  0.0000  0.9135  0.0053 -0.0011
  0.0000 -0.0000  0.0053  0.9282 -0.0023
  0.0000 -0.0000 -0.0011 -0.0023  0.9160
spin component  2
  0.0182 -0.0037  0.0000  0.0000  0.0000
 -0.0037  0.0328  0.0000 -0.0000  0.0000
  0.0000  0.0000  0.0140  0.0076 -0.0014
  0.0000 -0.0000  0.0076  0.0301 -0.0030
  0.0000  0.0000 -0.0014 -0.0030  0.0182
```

The traces are 4.6009 + 0.1133 = 4.7142.

With the density held, and LDAUU = 0.2 and LDAUJ = 0.2:

```
DAV:   5    -0.177230033749E+03   -0.58695E-07   -0.58838E-07  4056   0.130E-02
DAV:   6    -0.177230033788E+03   -0.38584E-07   -0.38548E-07  3848   0.108E-02
   1 F= -.17723003E+03 E0= -.17723003E+03  d E =-.189338E-18  mag=    12.0000

 total charge
# of ion       s       p       d       f       tot
    1        2.057   6.015   4.717   0.012  12.801
   18        2.057   6.018   4.707   0.012  12.794

 magnetization (x)
# of ion       s       p       d       f       tot
    1        0.013   0.017   4.478   0.001   4.508
   18        0.013   0.017   4.469   0.001   4.500
```

With the density held, and LDAUU = -0.2 and LDAUJ = -0.2:

```
DAV:   5    -0.175338913438E+03   -0.53857E-07   -0.53837E-07  4384   0.118E-02
DAV:   6    -0.175338913475E+03   -0.36693E-07   -0.36740E-07  3856   0.107E-02
   1 F= -.17533891E+03 E0= -.17533891E+03  d E =-.540959E-16  mag=    12.0000

 total charge
# of ion       s       p       d       f       tot
    1        2.057   6.016   4.696   0.012  12.780
   18        2.057   6.018   4.707   0.012  12.794

 magnetization (x)
# of ion       s       p       d       f       tot
    1        0.013   0.017   4.472   0.001   4.502
   18        0.013   0.017   4.469   0.001   4.500
```

Self-consistent, with LDAUU = 0.2 and LDAUJ = 0.2:

```
DAV:  13    -0.177229633356E+03    0.10059E-05   -0.95119E-08  4000   0.570E-03    0.110E-04
DAV:  14    -0.177229633703E+03   -0.34706E-06   -0.83873E-08  3944   0.565E-03
   1 F= -.17722963E+03 E0= -.17722963E+03  d E =-.864746E-14  mag=    12.0000

spin component  1
  0.9167 -0.0025  0.0000  0.0000  0.0000
 -0.0025  0.9318 -0.0000 -0.0000 -0.0000
  0.0000 -0.0000  0.9163  0.0054 -0.0012
  0.0000 -0.0000  0.0054  0.9305 -0.0023
  0.0000 -0.0000 -0.0012 -0.0023  0.9187
spin component  2
  0.0193 -0.0038  0.0000  0.0000  0.0000
 -0.0038  0.0349 -0.0000 -0.0000  0.0000
  0.0000 -0.0000  0.0149  0.0080 -0.0015
  0.0000 -0.0000  0.0080  0.0320 -0.0032
  0.0000  0.0000 -0.0015 -0.0032  0.0194
```

The traces are 4.6140 + 0.1205 = 4.7345.

Self-consistent, with LDAUU = -0.2 and LDAUJ = -0.2:

```
DAV:  10    -0.175338566346E+03   -0.16506E-05   -0.17054E-06  4344   0.966E-03    0.421E-04
DAV:  11    -0.175338566166E+03    0.18011E-06   -0.12015E-07  4484   0.857E-03
   1 F= -.17533857E+03 E0= -.17533857E+03  d E =-.115765E-15  mag=    12.0000

spin component  1
  0.9149 -0.0025  0.0000  0.0000  0.0000
 -0.0025  0.9302  0.0000 -0.0000 -0.0000
  0.0000  0.0000  0.9145  0.0053 -0.0011
  0.0000 -0.0000  0.0053  0.9290 -0.0023
  0.0000 -0.0000 -0.0011 -0.0023  0.9169
spin component  2
  0.0185 -0.0037  0.0000  0.0000  0.0000
 -0.0037  0.0335 -0.0000 -0.0000  0.0000
  0.0000 -0.0000  0.0143  0.0077 -0.0014
  0.0000 -0.0000  0.0077  0.0307 -0.0031
  0.0000  0.0000 -0.0014 -0.0031  0.0186
```

The traces are 4.6055 + 0.1156 = 4.7211.

With the density held, and LDAUU = 0.4 and LDAUJ = -0.4:

```
DAV:   5    -0.178084203002E+03   -0.79148E-07   -0.79085E-07  4512   0.124E-02
DAV:   6    -0.178084203043E+03   -0.41291E-07   -0.41313E-07  4280   0.110E-02
   1 F= -.17808420E+03 E0= -.17808420E+03  d E =-.904851E-22  mag=    12.0000

 total charge
# of ion       s       p       d       f       tot
    1        2.057   6.015   4.713   0.012  12.797
   18        2.057   6.018   4.707   0.012  12.794

 magnetization (x)
# of ion       s       p       d       f       tot
    1        0.013   0.017   4.495   0.001   4.525
   18        0.013   0.017   4.469   0.001   4.500
```

With the density held, and LDAUU = -0.4 and LDAUJ = 0.4:

```
DAV:   5    -0.174491037018E+03   -0.76841E-07   -0.76862E-07  4464   0.119E-02
DAV:   6    -0.174491037058E+03   -0.40636E-07   -0.40632E-07  4060   0.109E-02
   1 F= -.17449104E+03 E0= -.17449104E+03  d E =-.735365E-46  mag=    12.0000

 total charge
# of ion       s       p       d       f       tot
    1        2.057   6.016   4.700   0.012  12.784
   18        2.058   6.018   4.707   0.012  12.794

 magnetization (x)
# of ion       s       p       d       f       tot
    1        0.013   0.017   4.453   0.001   4.484
   18        0.013   0.017   4.469   0.001   4.500
```

Self-consistent, with LDAUU = 0.4 and LDAUJ = -0.4:

```
DAV:  13    -0.178084050687E+03   -0.62312E-05   -0.13128E-06  4844   0.907E-03    0.200E-04
DAV:  14    -0.178084050389E+03    0.29882E-06   -0.85514E-08  4544   0.505E-03
   1 F= -.17808405E+03 E0= -.17808405E+03  d E =-.156975E-17  mag=    12.0000

spin component  1
  0.9183 -0.0026  0.0000  0.0000  0.0000
 -0.0026  0.9333  0.0000 -0.0000 -0.0000
  0.0000  0.0000  0.9179  0.0055 -0.0012
  0.0000 -0.0000  0.0055  0.9319 -0.0024
  0.0000 -0.0000 -0.0012 -0.0024  0.9201
spin component  2
  0.0176 -0.0036  0.0000  0.0000  0.0000
 -0.0036  0.0320 -0.0000 -0.0000 -0.0000
  0.0000 -0.0000  0.0136  0.0074 -0.0014
  0.0000 -0.0000  0.0074  0.0293 -0.0029
  0.0000 -0.0000 -0.0014 -0.0029  0.0177
```

The traces are 4.6215 + 0.1102 = 4.7317.

Self-consistent, with LDAUU = -0.4 and LDAUJ = 0.4:

```
DAV:  16    -0.174490992135E+03    0.87498E-05   -0.23606E-07  4276   0.496E-03    0.103E-04
DAV:  17    -0.174490992368E+03   -0.23265E-06   -0.50563E-08  4168   0.412E-03
   1 F= -.17449099E+03 E0= -.17449099E+03  d E =-.721511E-40  mag=    12.0000

spin component  1
  0.9131 -0.0023  0.0000  0.0000  0.0000
 -0.0023  0.9285 -0.0000 -0.0000 -0.0000
  0.0000 -0.0000  0.9128  0.0052 -0.0011
  0.0000 -0.0000  0.0052  0.9275 -0.0023
  0.0000 -0.0000 -0.0011 -0.0023  0.9153
spin component  2
  0.0204 -0.0040  0.0000 -0.0000  0.0000
 -0.0040  0.0366 -0.0000 -0.0000  0.0000
  0.0000 -0.0000  0.0157  0.0084 -0.0015
 -0.0000 -0.0000  0.0084  0.0337 -0.0033
  0.0000  0.0000 -0.0015 -0.0033  0.0204
```

The traces are 4.5972 + 0.1268 = 4.7240.

For shifts of ±0.4 eV, χ₀ = (4.727 − 4.685) / 0.8 = 0.05250 and χ = (4.7414 − 4.7142) / 0.8 = 0.03400 electrons per eV. So U = 1/χ − 1/χ₀ = 29.41 − 19.05 = 10.36 eV, which the rounding of the printed numbers leaves uncertain by 0.23.

The energy falls by Nα + χα²/2, so the last cycles' energies give the same quantities by another road: χ₀ = (2 × (-176.2834262) − (-178.1787220) − (-174.3965181)) / 0.4² = 0.05242, and χ = (2 × (-176.2834265) − (-178.1772094) − (-174.3950717)) / 0.4² = 0.03393. From these U = 10.40 eV.

For shifts of ±0.2 eV, χ₀ = (4.717 − 4.696) / 0.4 = 0.05250 and χ = (4.7345 − 4.7211) / 0.4 = 0.03350 electrons per eV. So U = 1/χ − 1/χ₀ = 29.85 − 19.05 = 10.80 eV, which the rounding of the printed numbers leaves uncertain by 0.47.

The energy falls by Nα + χα²/2, so the last cycles' energies give the same quantities by another road: χ₀ = (2 × (-176.2834262) − (-177.2300338) − (-175.3389135)) / 0.2² = 0.05237, and χ = (2 × (-176.2834265) − (-177.2296337) − (-175.3385662)) / 0.2² = 0.03367. From these U = 10.60 eV.

For Hund's J the two spins are counted apart. With the density held they are half the sum and half the difference of the charge and the moment.

| Run | Lowering of ↑ (eV) | Of ↓ (eV) | ↑ electrons | ↓ electrons |
| --- | --- | --- | --- | --- |
| bare | 0.4 | 0.4 | 4.6040 | 0.1230 |
| bare | -0.4 | -0.4 | 4.5760 | 0.1090 |
| bare | 0.4 | -0.4 | 4.6040 | 0.1090 |
| bare | -0.4 | 0.4 | 4.5765 | 0.1235 |
| screened | 0.4 | 0.4 | 4.6183 | 0.1231 |
| screened | -0.4 | -0.4 | 4.6009 | 0.1133 |
| screened | 0.4 | -0.4 | 4.6215 | 0.1102 |
| screened | -0.4 | 0.4 | 4.5972 | 0.1268 |

Half the sum of the two kinds of shift's slopes is the answer to ↑ alone, and half their difference that to ↓ alone. With a row for each spin that answers and a column for each that is shifted, χ₀ = [[0.0347, 0.0003], [-0.0003, 0.0178]] and χ = [[0.0261, -0.0043], [-0.0042, 0.0165]]. Then f = χ⁻¹ − χ₀⁻¹ = [[11.25, 10.98], [9.82, 7.17]] eV, and J = (f↑↓ + f↓↑ − f↑↑ − f↓↓) / 4 = 0.59 eV. With no numerical error f↑↓ and f↓↑ would be equal. That formula weighs the two spins equally. Under opposite shifts they really change by a = 0.0304 and b = -0.0207 per eV, and with those weights J = −((f↑↑ − f↓↑)a + (f↑↓ − f↓↓)b) / (2(a − b)) = 0.35 eV. The latter is the one quoted, and moving the printed numbers at random by their rounding moves it by 0.241 eV.

#### Mn (atom 15), in a cell of 72 atoms

The cell is the primitive one repeated 2×2×1, which puts the shifted atom's nearest image 9.58 Å away, and the k-mesh is 2×2×2. The shifted atom is made a species of its own, so these outputs number the ions anew, with it as ion 1. Of the other Mn, ion 66 lies 5.68 Å from it, ion 67 lies 5.48 Å from it, ion 68 lies 5.74 Å from it, ion 69 lies 5.48 Å from it, ion 70 lies 5.74 Å from it, ion 71 lies 5.59 Å from it, ion 72 lies 7.82 Å from it.

The main lines of the ground state's input and its cycles, both from its last start if it needed several, the shell's occupation matrix for each spin, and the charges and moments:

```
ENCUT = 500
LASPH = True
LMAXMIX = 6
EDIFF = 1.44e-06
ISMEAR = 0
SIGMA = 0.03
ISPIN = 2
METAGGA = R2SCAN
LDAU = True
LDAUTYPE = 3
LDAUL = 2 -1 -1 -1 2
LDAUU = 0 0 0 0 0
LDAUJ = 0 0 0 0 0
ISTART = 0
ICHARG = 2
```

```
       N       E                     dE             d eps       ncg     rms          rms(c)
DAV:   1     0.233656123623E+05    0.23366E+05   -0.12200E+05 16728   0.760E+03
DAV:   2     0.925754795341E+04   -0.14108E+05   -0.11804E+05 10480   0.177E+03
DAV:   3     0.226420471675E+04   -0.69933E+04   -0.64078E+04 13208   0.794E+02
DAV:   4    -0.106185349196E+03   -0.23704E+04   -0.21510E+04 18560   0.657E+02
DAV:   5    -0.738500617558E+03   -0.63232E+03   -0.58477E+03 18960   0.509E+02
DAV:   6    -0.915610531474E+03   -0.17711E+03   -0.16634E+03 19200   0.281E+02    0.104E+02
DAV:   7    -0.692217883925E+03    0.22339E+03   -0.53394E+02 17496   0.201E+02    0.587E+01
DAV:   8    -0.704719496430E+03   -0.12502E+02   -0.18454E+02 19200   0.932E+01    0.486E+01
DAV:   9    -0.700448970859E+03    0.42705E+01   -0.79069E+01 18352   0.895E+01    0.246E+01
DAV:  10    -0.704518620176E+03   -0.40696E+01   -0.29393E+01 18856   0.416E+01    0.201E+01
DAV:  11    -0.705408478558E+03   -0.88986E+00   -0.52777E+00 18528   0.187E+01    0.116E+01
DAV:  12    -0.705014588433E+03    0.39389E+00   -0.35358E+00 17704   0.225E+01    0.717E+00
DAV:  13    -0.705152836205E+03   -0.13825E+00   -0.80466E-01 17928   0.606E+00    0.298E+00
DAV:  14    -0.705138403071E+03    0.14433E-01   -0.11538E-01 18280   0.302E+00    0.223E+00
DAV:  15    -0.705135807272E+03    0.25958E-02   -0.63468E-02 18656   0.193E+00    0.123E+00
DAV:  16    -0.705139734457E+03   -0.39272E-02   -0.22126E-02 18784   0.189E+00    0.542E-01
DAV:  17    -0.705137579634E+03    0.21548E-02   -0.74659E-03 18168   0.945E-01    0.226E-01
DAV:  18    -0.705137508540E+03    0.71094E-04   -0.26588E-03 19096   0.302E-01    0.135E-01
DAV:  19    -0.705137672739E+03   -0.16420E-03   -0.42611E-04 18088   0.161E-01    0.458E-02
DAV:  20    -0.705137858645E+03   -0.18591E-03   -0.11685E-04 17736   0.730E-02    0.343E-02
DAV:  21    -0.705137779587E+03    0.79058E-04   -0.22396E-05 14728   0.434E-02    0.716E-03
DAV:  22    -0.705137857187E+03   -0.77600E-04   -0.10403E-05 10248   0.291E-02    0.523E-03
DAV:  23    -0.705137906634E+03   -0.49447E-04   -0.35948E-06  8872   0.158E-02    0.353E-03
DAV:  24    -0.705137857951E+03    0.48683E-04   -0.24124E-06  8104   0.142E-02    0.302E-03
DAV:  25    -0.705137875167E+03   -0.17216E-04   -0.45185E-06  8104   0.171E-02    0.166E-03
DAV:  26    -0.705137875978E+03   -0.81105E-06   -0.11663E-06  7784   0.100E-02
   1 F= -.70513788E+03 E0= -.70513788E+03  d E =-.270020E-29  mag=    47.9999
```

```
spin component  1
  0.9158 -0.0025  0.0000  0.0000 -0.0000
 -0.0025  0.9310  0.0000 -0.0000 -0.0000
  0.0000  0.0000  0.9154  0.0054 -0.0012
  0.0000 -0.0000  0.0054  0.9298 -0.0023
 -0.0000 -0.0000 -0.0012 -0.0023  0.9178
spin component  2
  0.0189 -0.0038  0.0000  0.0000 -0.0000
 -0.0038  0.0342 -0.0000 -0.0000  0.0000
  0.0000 -0.0000  0.0146  0.0079 -0.0014
  0.0000 -0.0000  0.0079  0.0314 -0.0031
 -0.0000  0.0000 -0.0014 -0.0031  0.0190
```

```
 total charge
# of ion       s       p       d       f       tot
    1        2.057   6.015   4.707   0.012  12.790
   66        2.057   6.018   4.707   0.012  12.794
   67        2.057   6.015   4.707   0.012  12.790
   68        2.057   6.018   4.707   0.012  12.794
   69        2.057   6.015   4.707   0.012  12.790
   70        2.057   6.018   4.707   0.012  12.794
   71        2.057   6.015   4.707   0.012  12.790
   72        2.057   6.018   4.707   0.012  12.794

 magnetization (x)
# of ion       s       p       d       f       tot
    1        0.013   0.017   4.475   0.001   4.505
   66        0.013   0.017   4.469   0.001   4.500
   67        0.013   0.017   4.475   0.001   4.505
   68        0.013   0.017   4.469   0.001   4.500
   69        0.013   0.017   4.475   0.001   4.505
   70        0.013   0.017   4.469   0.001   4.500
   71        0.013   0.017   4.475   0.001   4.505
   72        0.013   0.017   4.469   0.001   4.500
```

The two traces add to 4.6098 + 0.1181 = 4.7279 d electrons. The table of charges is a slightly different projection, and has 4.707. A run with the density held has this input, and a self-consistent one ICHARG = 1 in place of 11:

```
ENCUT = 500
LASPH = True
LMAXMIX = 6
EDIFF = 1.44e-06
ISMEAR = 0
SIGMA = 0.03
ISPIN = 2
METAGGA = R2SCAN
LDAU = True
LDAUTYPE = 3
LDAUL = 2 -1 -1 -1 2
LDAUU = 0.4 0.0 0.0 0.0 0.0
LDAUJ = 0.4 0.0 0.0 0.0 0.0
ISTART = 1
ICHARG = 11
```

With the density held, and LDAUU = 0 and LDAUJ = 0, which should give back the ground state:

```
DAV:   5    -0.705137842439E+03   -0.10716E-06   -0.10739E-06  6288   0.103E-02
DAV:   6    -0.705137842529E+03   -0.90018E-07   -0.89971E-07  6232   0.104E-02
   1 F= -.70513784E+03 E0= -.70513784E+03  d E =-.257937E-17  mag=    47.9999

 total charge
# of ion       s       p       d       f       tot
    1        2.057   6.015   4.707   0.012  12.790
   66        2.057   6.018   4.707   0.012  12.794
   67        2.057   6.015   4.707   0.012  12.790
   68        2.057   6.018   4.707   0.012  12.794
   69        2.057   6.015   4.707   0.012  12.790
   70        2.057   6.018   4.707   0.012  12.794
   71        2.057   6.015   4.707   0.012  12.790
   72        2.057   6.018   4.707   0.012  12.794

 magnetization (x)
# of ion       s       p       d       f       tot
    1        0.013   0.017   4.475   0.001   4.505
   66        0.013   0.017   4.469   0.001   4.500
   67        0.013   0.017   4.475   0.001   4.505
   68        0.013   0.017   4.469   0.001   4.500
   69        0.013   0.017   4.475   0.001   4.505
   70        0.013   0.017   4.469   0.001   4.500
   71        0.013   0.017   4.475   0.001   4.505
   72        0.013   0.017   4.469   0.001   4.500
```

With the density held, and LDAUU = 0.4 and LDAUJ = 0.4:

```
DAV:   5    -0.707033159818E+03   -0.38024E-06   -0.37941E-06  6688   0.180E-02
DAV:   6    -0.707033160068E+03   -0.25061E-06   -0.25063E-06  6360   0.131E-02
   1 F= -.70703316E+03 E0= -.70703316E+03  d E =-.137514E-17  mag=    47.9999

 total charge
# of ion       s       p       d       f       tot
    1        2.057   6.015   4.727   0.012  12.811
   66        2.057   6.018   4.707   0.012  12.794
   67        2.057   6.015   4.707   0.012  12.790
   68        2.057   6.018   4.707   0.012  12.794
   69        2.057   6.015   4.707   0.012  12.790
   70        2.057   6.018   4.707   0.012  12.794
   71        2.057   6.015   4.707   0.012  12.790
   72        2.057   6.018   4.707   0.012  12.794

 magnetization (x)
# of ion       s       p       d       f       tot
    1        0.013   0.017   4.481   0.001   4.511
   66        0.013   0.017   4.469   0.001   4.500
   67        0.013   0.017   4.475   0.001   4.505
   68        0.013   0.017   4.469   0.001   4.500
   69        0.013   0.017   4.475   0.001   4.505
   70        0.013   0.017   4.469   0.001   4.500
   71        0.013   0.017   4.475   0.001   4.505
   72        0.013   0.017   4.469   0.001   4.500
```

With the density held, and LDAUU = -0.4 and LDAUJ = -0.4:

```
DAV:   5    -0.703250944980E+03   -0.40962E-06   -0.40908E-06  6904   0.172E-02
DAV:   6    -0.703250945222E+03   -0.24169E-06   -0.24172E-06  6464   0.135E-02
   1 F= -.70325095E+03 E0= -.70325095E+03  d E =-.357265E-76  mag=    47.9999

 total charge
# of ion       s       p       d       f       tot
    1        2.057   6.016   4.685   0.012  12.769
   66        2.057   6.018   4.707   0.012  12.794
   67        2.057   6.015   4.707   0.012  12.790
   68        2.057   6.018   4.707   0.012  12.794
   69        2.057   6.015   4.707   0.012  12.790
   70        2.057   6.018   4.707   0.012  12.794
   71        2.057   6.015   4.707   0.012  12.790
   72        2.057   6.018   4.707   0.012  12.794

 magnetization (x)
# of ion       s       p       d       f       tot
    1        0.013   0.017   4.467   0.001   4.498
   66        0.013   0.017   4.469   0.001   4.500
   67        0.013   0.017   4.475   0.001   4.505
   68        0.013   0.017   4.469   0.001   4.500
   69        0.013   0.017   4.475   0.001   4.505
   70        0.013   0.017   4.469   0.001   4.500
   71        0.013   0.017   4.475   0.001   4.505
   72        0.013   0.017   4.469   0.001   4.500
```

Self-consistent, with LDAUU = 0.4 and LDAUJ = 0.4:

```
DAV:  17    -0.707031603913E+03    0.55543E-05   -0.52019E-07  7272   0.470E-03    0.304E-04
DAV:  18    -0.707031604392E+03   -0.47934E-06   -0.16716E-07  6360   0.392E-03
   1 F= -.70703160E+03 E0= -.70703160E+03  d E =-.217902E-11  mag=    48.0000

spin component  1
  0.9176 -0.0026  0.0000  0.0000 -0.0000
 -0.0026  0.9326  0.0000 -0.0000 -0.0000
  0.0000  0.0000  0.9172  0.0054 -0.0012
  0.0000 -0.0000  0.0054  0.9313 -0.0023
 -0.0000 -0.0000 -0.0012 -0.0023  0.9195
spin component  2
  0.0198 -0.0039  0.0000  0.0000 -0.0000
 -0.0039  0.0356 -0.0000 -0.0000  0.0000
  0.0000 -0.0000  0.0152  0.0082 -0.0015
  0.0000 -0.0000  0.0082  0.0327 -0.0032
 -0.0000  0.0000 -0.0015 -0.0032  0.0198
```

The traces are 4.6182 + 0.1231 = 4.7413.

Self-consistent, with LDAUU = -0.4 and LDAUJ = -0.4:

```
DAV:  16    -0.703249477778E+03    0.38605E-05   -0.22880E-07  6520   0.434E-03    0.161E-04
DAV:  17    -0.703249476531E+03    0.12476E-05   -0.16978E-07  6264   0.429E-03
   1 F= -.70324948E+03 E0= -.70324948E+03  d E =-.972353E-12  mag=    48.0000

spin component  1
  0.9139 -0.0024  0.0000  0.0000 -0.0000
 -0.0024  0.9293  0.0000 -0.0000 -0.0000
  0.0000  0.0000  0.9135  0.0053 -0.0011
  0.0000 -0.0000  0.0053  0.9282 -0.0023
 -0.0000 -0.0000 -0.0011 -0.0023  0.9160
spin component  2
  0.0182 -0.0037  0.0000  0.0000 -0.0000
 -0.0037  0.0328 -0.0000 -0.0000  0.0000
  0.0000 -0.0000  0.0140  0.0076 -0.0014
  0.0000 -0.0000  0.0076  0.0301 -0.0030
 -0.0000  0.0000 -0.0014 -0.0030  0.0182
```

The traces are 4.6009 + 0.1133 = 4.7142.

With the density held, and LDAUU = 0.4 and LDAUJ = -0.4:

```
DAV:   5    -0.706938635306E+03   -0.38318E-06   -0.38280E-06  6872   0.181E-02
DAV:   6    -0.706938635558E+03   -0.25256E-06   -0.25295E-06  6456   0.132E-02
   1 F= -.70693864E+03 E0= -.70693864E+03  d E =-.738919E-18  mag=    47.9999

 total charge
# of ion       s       p       d       f       tot
    1        2.057   6.015   4.713   0.012  12.797
   66        2.057   6.018   4.707   0.012  12.794
   67        2.057   6.015   4.707   0.012  12.790
   68        2.057   6.018   4.707   0.012  12.794
   69        2.057   6.015   4.707   0.012  12.790
   70        2.057   6.018   4.707   0.012  12.794
   71        2.057   6.015   4.707   0.012  12.790
   72        2.057   6.018   4.707   0.012  12.794

 magnetization (x)
# of ion       s       p       d       f       tot
    1        0.013   0.017   4.495   0.001   4.525
   66        0.013   0.017   4.469   0.001   4.500
   67        0.013   0.017   4.475   0.001   4.505
   68        0.013   0.017   4.469   0.001   4.500
   69        0.013   0.017   4.475   0.001   4.505
   70        0.013   0.017   4.469   0.001   4.500
   71        0.013   0.017   4.475   0.001   4.505
   72        0.013   0.017   4.469   0.001   4.500
```

With the density held, and LDAUU = -0.4 and LDAUJ = 0.4:

```
DAV:   5    -0.703345469491E+03   -0.40603E-06   -0.40568E-06  6720   0.171E-02
DAV:   6    -0.703345469731E+03   -0.23944E-06   -0.23940E-06  6368   0.134E-02
   1 F= -.70334547E+03 E0= -.70334547E+03  d E =-.139706E-75  mag=    47.9999

 total charge
# of ion       s       p       d       f       tot
    1        2.057   6.016   4.700   0.012  12.784
   66        2.057   6.018   4.707   0.012  12.794
   67        2.057   6.015   4.707   0.012  12.790
   68        2.057   6.018   4.707   0.012  12.794
   69        2.057   6.015   4.707   0.012  12.790
   70        2.057   6.018   4.707   0.012  12.794
   71        2.057   6.015   4.707   0.012  12.790
   72        2.057   6.018   4.707   0.012  12.794

 magnetization (x)
# of ion       s       p       d       f       tot
    1        0.013   0.017   4.453   0.001   4.484
   66        0.013   0.017   4.469   0.001   4.500
   67        0.013   0.017   4.475   0.001   4.505
   68        0.013   0.017   4.469   0.001   4.500
   69        0.013   0.017   4.475   0.001   4.505
   70        0.013   0.017   4.469   0.001   4.500
   71        0.013   0.017   4.475   0.001   4.505
   72        0.013   0.017   4.469   0.001   4.500
```

Self-consistent, with LDAUU = 0.4 and LDAUJ = -0.4:

```
DAV:  18    -0.706938444677E+03    0.40655E-05   -0.28852E-07  6720   0.384E-03    0.164E-04
DAV:  19    -0.706938446067E+03   -0.13897E-05   -0.13544E-07  6456   0.353E-03
   1 F= -.70693845E+03 E0= -.70693845E+03  d E =-.325824E-11  mag=    48.0000

spin component  1
  0.9183 -0.0026  0.0000  0.0000 -0.0000
 -0.0026  0.9333  0.0000 -0.0000 -0.0000
  0.0000  0.0000  0.9179  0.0055 -0.0012
  0.0000 -0.0000  0.0055  0.9319 -0.0024
 -0.0000 -0.0000 -0.0012 -0.0024  0.9201
spin component  2
  0.0176 -0.0036  0.0000  0.0000 -0.0000
 -0.0036  0.0320 -0.0000 -0.0000  0.0000
  0.0000 -0.0000  0.0136  0.0074 -0.0014
  0.0000 -0.0000  0.0074  0.0293 -0.0029
 -0.0000  0.0000 -0.0014 -0.0029  0.0177
```

The traces are 4.6215 + 0.1102 = 4.7317.

Self-consistent, with LDAUU = -0.4 and LDAUJ = 0.4:

```
DAV:   9    -0.703345416587E+03   -0.39842E-05   -0.56353E-06  8296   0.108E-02    0.876E-04
DAV:  10    -0.703345416935E+03   -0.34805E-06   -0.40343E-06  8368   0.990E-03
   1 F= -.70334542E+03 E0= -.70334542E+03  d E =-.800182E-74  mag=    48.0000

spin component  1
  0.9131 -0.0023  0.0000  0.0000  0.0000
 -0.0023  0.9285  0.0000 -0.0000 -0.0000
  0.0000  0.0000  0.9128  0.0052 -0.0011
  0.0000 -0.0000  0.0052  0.9275 -0.0022
  0.0000 -0.0000 -0.0011 -0.0022  0.9153
spin component  2
  0.0204 -0.0040  0.0000  0.0000 -0.0000
 -0.0040  0.0367 -0.0000 -0.0000  0.0000
  0.0000 -0.0000  0.0157  0.0084 -0.0015
  0.0000 -0.0000  0.0084  0.0337 -0.0033
 -0.0000  0.0000 -0.0015 -0.0033  0.0204
```

The traces are 4.5972 + 0.1269 = 4.7241.

For shifts of ±0.4 eV, χ₀ = (4.727 − 4.685) / 0.8 = 0.05250 and χ = (4.7413 − 4.7142) / 0.8 = 0.03387 electrons per eV. So U = 1/χ − 1/χ₀ = 29.52 − 19.05 = 10.47 eV, which the rounding of the printed numbers leaves uncertain by 0.23.

The energy falls by Nα + χα²/2, so the last cycles' energies give the same quantities by another road: χ₀ = (2 × (-705.1378425) − (-707.0331601) − (-703.2509452)) / 0.4² = 0.05263, and χ = (2 × (-705.1378760) − (-707.0316044) − (-703.2494765)) / 0.4² = 0.03331. From these U = 11.02 eV.

For Hund's J the two spins are counted apart. With the density held they are half the sum and half the difference of the charge and the moment.

| Run | Lowering of ↑ (eV) | Of ↓ (eV) | ↑ electrons | ↓ electrons |
| --- | --- | --- | --- | --- |
| bare | 0.4 | 0.4 | 4.6040 | 0.1230 |
| bare | -0.4 | -0.4 | 4.5760 | 0.1090 |
| bare | 0.4 | -0.4 | 4.6040 | 0.1090 |
| bare | -0.4 | 0.4 | 4.5765 | 0.1235 |
| screened | 0.4 | 0.4 | 4.6182 | 0.1231 |
| screened | -0.4 | -0.4 | 4.6009 | 0.1133 |
| screened | 0.4 | -0.4 | 4.6215 | 0.1102 |
| screened | -0.4 | 0.4 | 4.5972 | 0.1269 |

Half the sum of the two kinds of shift's slopes is the answer to ↑ alone, and half their difference that to ↓ alone. With a row for each spin that answers and a column for each that is shifted, χ₀ = [[0.0347, 0.0003], [-0.0003, 0.0178]] and χ = [[0.0260, -0.0044], [-0.0043, 0.0166]]. Then f = χ⁻¹ − χ₀⁻¹ = [[11.40, 11.13], [9.97, 7.01]] eV, and J = (f↑↓ + f↓↑ − f↑↑ − f↓↓) / 4 = 0.67 eV. With no numerical error f↑↓ and f↓↑ would be equal. That formula weighs the two spins equally. Under opposite shifts they really change by a = 0.0304 and b = -0.0209 per eV, and with those weights J = −((f↑↑ − f↓↑)a + (f↑↓ − f↓↓)b) / (2(a − b)) = 0.41 eV. The latter is the one quoted, and moving the printed numbers at random by their rounding moves it by 0.241 eV.

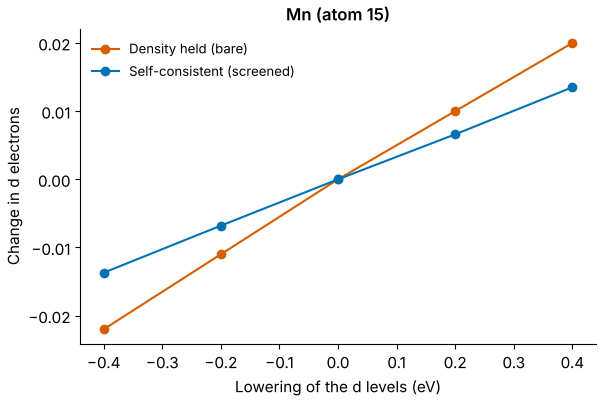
The electrons that one atom's shell gains as its levels are lowered, in the cell of 18 atoms. U is the inverse slope of the screened line less that of the bare one.

#### Results of the linear response

Mn (atom 15) has U = 11.02 eV in the cell of 72 atoms, from the energies, since the counts have too few digits. Its errors are 0.55 eV from the difference between counts and energies, 0.20 eV from halving the shift (by the energies), 0.62 eV from the change from the smaller cell, or 0.86 eV in quadrature. Its J is 0.41 ± 0.36 eV, with 0.24 from the printed digits, 0.26 from the weighting of the spins, 0.07 from the cell.

### The U that is adopted

All of this crystal's polymorphs share one U for each element, so that their results can be compared. It was fixed on polymorph S3, and is rounded to 0.1 eV. Mn takes the U that matches HSE06's moment, since a d shell's sharing of electrons with its neighbours sets bond lengths and magnetic couplings.

| Element | U (eV) | Fixed by |
| --- | --- | --- |
| Mn | 1.7 | HSE06's moment |


```
```

### Limits

The open shells' moments start parallel. That need not be the lowest spin order, so gaps in another order or on another k-mesh will differ. There is no spin–orbit coupling, and the atoms are held where r²SCAN+rVV10 put them. The runs leave out rVV10. A U belongs to the projectors on which it acts, here those of VASP's Mn_sv_GW, and doesn't carry over to another code or another PAW file. Only the atoms named were shifted. Any other kind of site may answer differently, which the errors leave out. A matched U is a fit to HSE06, and the linear response's is a curvature of r²SCAN's energy, so the two need not agree, and neither's error covers their difference. The response's U is taken from the energies, as the counts have too few digits, for Mn (atom 15).

## Charges and bonding of MnSnOF6 in polymorph S3

It is one ordered structure, in space group Cm.

Bader's analysis divides space at the surfaces across which the electron density has no gradient, so that each nucleus has a basin. The basins were found in the density of all electrons, rebuilt from the projector-augmented waves, with the weights of Yu and Trinkle in critic2. The smooth valence density was then added up in them, since a grid can't resolve the cusps at the nuclei.

The cell has 18 atoms, and these vectors in Å, which fix the axes x, y and z and all fractional coordinates: a₁ = (4.7151, -2.7966, -0.0030); a₂ = (4.7151, 2.7966, -0.0030); a₃ = (-0.1872, 0.0000, 9.5770). The density is that of r²SCAN+rVV10 in VASP at 600 eV, on a 5×5×3 mesh of k-points, and is tabulated on a grid of 96×96×160 points. A Hubbard U − J of 1.7 eV on the d shell of Mn is added, as calculated in VASP for this composition, chosen within the range tried to match HSE06's moment, and the structure is kept as it was relaxed, without a U and with the relaxation's own spins. The spins are in the lowest collinear order that was found for a cell of 18 atoms, with opposed sublattices.

```
       N       E                     dE             d eps       ncg     rms          rms(c)
DAV:   1     0.353409412716E+04    0.35341E+04   -0.70353E+04 27344   0.860E+03
DAV:   2     0.104665830495E+04   -0.24874E+04   -0.22892E+04 28008   0.229E+03
DAV:   3     0.544054781581E+02   -0.99225E+03   -0.93772E+03 29008   0.905E+02
DAV:   4    -0.190985088579E+03   -0.24539E+03   -0.23775E+03 28528   0.456E+02
DAV:   5    -0.232494142072E+03   -0.41509E+02   -0.40776E+02 29184   0.247E+02
DAV:   6    -0.238837072964E+03   -0.63429E+01   -0.62321E+01 29184   0.103E+02    0.559E+01
DAV:   7    -0.171168029610E+03    0.67669E+02   -0.27329E+02 28184   0.131E+02    0.381E+01
DAV:   8    -0.168354563333E+03    0.28135E+01   -0.13913E+01 28848   0.821E+01    0.279E+01
DAV:   9    -0.168254752932E+03    0.99810E-01   -0.22524E+01 28376   0.382E+01    0.255E+01
DAV:  10    -0.169856760467E+03   -0.16020E+01   -0.19420E+00 27928   0.239E+01    0.196E+01
DAV:  11    -0.169184326960E+03    0.67243E+00   -0.62887E+00 26824   0.580E+01    0.114E+01
DAV:  12    -0.170007547596E+03   -0.82322E+00   -0.18326E+00 28232   0.290E+01    0.822E+00
DAV:  13    -0.169864980757E+03    0.14257E+00   -0.29081E-01 27760   0.774E+00    0.700E+00
DAV:  14    -0.170206590055E+03   -0.34161E+00   -0.12949E-01 27680   0.551E+00    0.221E+00
DAV:  15    -0.170208562938E+03   -0.19729E-02   -0.43125E-02 29064   0.331E+00    0.921E-01
DAV:  16    -0.170198365983E+03    0.10197E-01   -0.68988E-03 28168   0.156E+00    0.118E+00
DAV:  17    -0.170203199156E+03   -0.48332E-02   -0.92940E-03 27808   0.190E+00    0.314E-01
DAV:  18    -0.170204073657E+03   -0.87450E-03   -0.23525E-03 29136   0.598E-01    0.134E-01
DAV:  19    -0.170204100762E+03   -0.27105E-04   -0.56969E-04 28032   0.362E-01    0.731E-02
DAV:  20    -0.170204058891E+03    0.41871E-04   -0.28260E-04 27744   0.226E-01    0.534E-02
DAV:  21    -0.170204059708E+03   -0.81725E-06   -0.68533E-05 19352   0.110E-01    0.219E-02
DAV:  22    -0.170204058244E+03    0.14645E-05   -0.40058E-05 16848   0.105E-01
   1 F= -.17020406E+03 E0= -.17020406E+03  d E =-.356532E-19  mag=     2.0001
```

This is critic2's table, with the atoms in order of atomic number. Volumes are in bohr³, each of 0.14818 Å³. The last column has the valence electrons in each basin, and the columns cp, ncp and mult, which label the sites, aren't used. Nor are Pop and Lap, the sums of the whole density and its Laplacian, which the cusps spoil.

```
* Integrated atomic properties
# Integrable properties 1 to 4
# Id   cp   ncp   Name  Z   mult     Volume            Pop             Lap          electrons
  1    1    1      O    8   --   8.16038579E+01  7.99195757E+00 -1.32958035E-01  6.00391296E+00
  2    2    2      O    8   --   8.83143629E+01  7.99149125E+00  6.73201919E-02  6.01804404E+00
  3    3    3      F    9   --   9.92319818E+01  9.75633709E+00  1.04226109E-01  7.75485314E+00
  4    4    4      F    9   --   1.17617356E+02  9.72907482E+00 -1.75312219E-01  7.75898547E+00
  5    5    5      F    9   --   9.38632067E+01  9.72691521E+00 -1.88163970E-01  7.75734853E+00
  6    6    6      F    9   --   1.12631156E+02  9.88591797E+00  4.57099439E-01  7.75589057E+00
  7    7    7      F    9   --   1.07929566E+02  9.74100712E+00 -1.13842298E+00  7.75400780E+00
  8    8    8      F    9   --   8.93332666E+01  9.75962698E+00 -3.07432408E-01  7.75719533E+00
  9    9    6      F    9   --   1.12631180E+02  9.88591748E+00  4.57098677E-01  7.75589052E+00
  10   10   5      F    9   --   9.38631933E+01  9.72691478E+00 -1.88162053E-01  7.75734970E+00
  11   11   9      F    9   --   1.08338530E+02  9.71645031E+00  4.59433461E-01  7.75445789E+00
  12   12   10     F    9   --   1.10983676E+02  9.74798229E+00 -5.76918814E-01  7.75877832E+00
  13   13   3      F    9   --   9.92319748E+01  9.75633648E+00  1.04223353E-01  7.75485410E+00
  14   14   4      F    9   --   1.17617396E+02  9.72907492E+00 -1.75318283E-01  7.75898589E+00
  15   15   11     Mn   25  --   6.61946223E+01  2.27854697E+01  2.99617356E-01  1.32887874E+01
  16   16   12     Mn   25  --   7.87628516E+01  2.28225242E+01 -4.68746333E-02  1.32932486E+01
  17   17   13     Sn   50  --   6.32419147E+01  4.54961920E+01 -1.73271271E-01  1.11598851E+01
  18   18   14     Sn   50  --   6.30250996E+01  4.57454818E+01  1.15381608E+00  1.11575253E+01
------------------------------------------------------------------------------------------------
  Sum                            1.70441519E+03  2.69994672E+02 -4.49358328E-11  1.54000001E+02
```

critic2 took 4.7 s, reading the grids included, with 16 threads (Intel(R) Xeon(R) Processor @ 2.80GHz).

The basins hold 154.000 of the cell's 154 valence electrons, and fill 252.57 of its 252.57 Å³. An atom's charge is the valence count that the calculation gives it, less the electrons N in its basin. Its radius is that of a sphere of the basin's volume.

The moments are sums of VASP's spin density in soft-edged spheres round the atoms, as large as can be without overlapping (radii O 0.55 Å, Mn 0.95 Å). They miss the spin between the spheres, so they can lie below VASP's projected moments.

| Site | Atoms | Fractional position | Valence | N | Charge (e) | Volume (Å³) | Radius (Å) | Moment in a sphere (μB) |
| --- | --- | --- | --- | --- | --- | --- | --- | --- |
| Mn1 | 1 | 0.006 0.006 0.739 | 15 | 13.289 | +1.711 | 9.81 | 1.33 | -4.27 |
| Mn2 | 1 | 0.341 0.341 0.239 | 15 | 13.293 | +1.707 | 11.67 | 1.41 | +4.28 |
| Sn1 | 1 | 0.674 0.674 0.990 | 14 | 11.160 | +2.840 | 9.37 | 1.31 | 0.00 |
| Sn2 | 1 | 0.673 0.673 0.487 | 14 | 11.158 | +2.842 | 9.34 | 1.31 | 0.00 |
| O1 | 1 | 0.307 0.307 0.811 | 6 | 6.004 | -0.004 | 12.09 | 1.42 | +0.58 |
| O2 | 1 | 0.372 0.372 0.703 | 6 | 6.018 | -0.018 | 13.09 | 1.46 | +0.57 |
| F1 | 2 | 0.810 0.307 0.899 | 7 | 7.755 | -0.755 | 14.70 | 1.52 | -0.02, -0.02 |
| F2 | 2 | 0.471 0.973 0.352 | 7 | 7.759 | -0.759 | 17.43 | 1.61 | +0.02, +0.02 |
| F3 | 2 | 0.872 0.372 0.623 | 7 | 7.757 | -0.757 | 13.91 | 1.49 | -0.02, -0.02 |
| F4 | 2 | 0.543 0.041 0.082 | 7 | 7.756 | -0.756 | 16.69 | 1.59 | +0.02, +0.02 |
| F5 | 1 | 0.474 0.474 0.417 | 7 | 7.754 | -0.754 | 15.99 | 1.56 | +0.02 |
| F6 | 1 | 0.805 0.805 0.831 | 7 | 7.757 | -0.757 | 13.24 | 1.47 | -0.02 |
| F7 | 1 | 0.871 0.871 0.559 | 7 | 7.755 | -0.755 | 16.05 | 1.56 | -0.02 |
| F8 | 1 | 0.543 0.543 0.148 | 7 | 7.759 | -0.759 | 16.45 | 1.58 | +0.02 |

For an error bar the charges were found again in r²SCAN+U with lighter settings: 500 eV, a 2×2×1 mesh, a grid of 80×80×144 points and no rVV10.

```
* Integrated atomic properties
# Integrable properties 1 to 4
# Id   cp   ncp   Name  Z   mult     Volume            Pop             Lap          electrons
  1    1    1      O    8   --   8.14061458E+01  7.98186816E+00 -4.26781131E-01  6.00464370E+00
  2    2    2      O    8   --   8.80320127E+01  7.99101820E+00 -4.43461966E-02  6.01553078E+00
  3    3    3      F    9   --   9.93287054E+01  9.69221093E+00 -2.40270745E-01  7.75579887E+00
  4    4    4      F    9   --   1.15314271E+02  9.72210425E+00 -8.88762188E-02  7.75921188E+00
  5    5    5      F    9   --   9.38249591E+01  9.72205129E+00 -2.64742389E-02  7.75817219E+00
  6    6    6      F    9   --   1.11013007E+02  9.71715120E+00 -6.11747060E-02  7.75586302E+00
  7    7    7      F    9   --   1.07484144E+02  9.95127696E+00  2.03947496E+00  7.75411020E+00
  8    8    8      F    9   --   8.91934791E+01  9.70059259E+00 -2.76026259E-01  7.75769694E+00
  9    9    6      F    9   --   1.11013007E+02  9.71715120E+00 -6.11747060E-02  7.75586302E+00
  10   10   5      F    9   --   9.38249591E+01  9.72205129E+00 -2.64742389E-02  7.75817219E+00
  11   11   9      F    9   --   1.09032957E+02  9.68718766E+00 -4.60612456E-01  7.75470225E+00
  12   12   10     F    9   --   1.11157064E+02  9.71859752E+00 -3.13819145E-01  7.75977845E+00
  13   13   3      F    9   --   9.93287054E+01  9.69221093E+00 -2.40270745E-01  7.75579887E+00
  14   14   4      F    9   --   1.15314271E+02  9.72210425E+00 -8.88762188E-02  7.75921188E+00
  15   15   11     Mn   25  --   6.63650746E+01  2.22563228E+01  4.80330727E-01  1.32872168E+01
  16   16   12     Mn   25  --   7.91952328E+01  2.22650209E+01  1.89243774E-01  1.32906700E+01
  17   17   13     Sn   50  --   6.34885851E+01  4.56581444E+01  9.65903340E-01  1.11585667E+01
  18   18   14     Sn   50  --   6.33619263E+01  4.62656713E+01 -1.21208313E+00  1.11567486E+01
  19    --   --    ??   --  --   9.88056669E-02  1.00431653E-04  4.11118888E-03  1.00321955E-04
  20    --   --    ??   --  --   9.88056668E-02  1.00431653E-04  4.11118889E-03  1.00321955E-04
  21    --   --    ??   --  --   9.41402623E-01  3.61293312E-04 -9.65533098E-02  3.57682462E-04
  22    --   --    ??   --  --   9.41402623E-01  3.61293312E-04 -9.65533098E-02  3.57682462E-04
  23    --   --    ??   --  --   1.51888726E+00  4.29128466E-04  1.56778657E-01  4.26656688E-04
  24    --   --    ??   --  --   1.98553906E-01  9.46560938E-05 -2.12991596E-03  9.39077429E-05
  25    --   --    ??   --  --   1.81849069E+00  4.32221259E-04 -2.32529929E-02  4.25168622E-04
  26    --   --    ??   --  --   7.08428632E-01  2.56600005E-04 -6.80449317E-02  2.55700732E-04
  27    --   --    ??   --  --   4.11909793E-01  1.23608250E-04  1.38407576E-02  1.22016252E-04
------------------------------------------------------------------------------------------------
  Sum                            1.70441519E+03  2.69184995E+02 -3.12566067E-11  1.53999996E+02
```

critic2 took 2.2 s, reading the grids included, with 16 threads (AMD EPYC).

Then they were found with those settings in the hybrid HSE06, with no U.

```
       N       E                     dE             d eps       ncg     rms          rms(c)
DAV:   1    -0.133642052829E+03   -0.13364E+03   -0.14596E+00  1696   0.135E+01    0.584E-01
DAV:   2    -0.133670103805E+03   -0.28051E-01   -0.20376E-01  2304   0.418E+00    0.536E-01
DAV:   3    -0.133670874612E+03   -0.77081E-03   -0.44041E-03  1760   0.624E-01    0.385E-01
DAV:   4    -0.133670840480E+03    0.34132E-04   -0.68401E-04  1184   0.358E-01    0.277E-01
DAV:   5    -0.133670842093E+03   -0.16122E-05   -0.36732E-04   896   0.264E-01    0.203E-01
DAV:   6    -0.133670852975E+03   -0.10882E-04   -0.16762E-04   832   0.229E-01    0.151E-01
DAV:   7    -0.133670866892E+03   -0.13917E-04   -0.12846E-04   800   0.220E-01    0.112E-01
DAV:   8    -0.133670883041E+03   -0.16149E-04   -0.12240E-04   864   0.204E-01    0.835E-02
DAV:   9    -0.133670898247E+03   -0.15206E-04   -0.10390E-04   800   0.200E-01    0.620E-02
DAV:  10    -0.133670911507E+03   -0.13260E-04   -0.87825E-05   832   0.185E-01    0.460E-02
DAV:  11    -0.133670922904E+03   -0.11397E-04   -0.75914E-05   768   0.170E-01    0.342E-02
DAV:  12    -0.133670932196E+03   -0.92922E-05   -0.61752E-05   864   0.159E-01    0.254E-02
DAV:  13    -0.133670939854E+03   -0.76582E-05   -0.52692E-05   768   0.140E-01    0.191E-02
DAV:  14    -0.133670946181E+03   -0.63265E-05   -0.44248E-05   800   0.133E-01
   1 F= -.13367095E+03 E0= -.13367095E+03  d E =-.275659E-22  mag=     2.0000
```

```
* Integrated atomic properties
# Integrable properties 1 to 4
# Id   cp   ncp   Name  Z   mult     Volume            Pop             Lap          electrons
  1    1    1      O    8   --   8.15167455E+01  7.97850878E+00 -4.29474731E-01  6.00188317E+00
  2    2    2      O    8   --   8.82429001E+01  7.98791940E+00 -4.26685694E-02  6.01291477E+00
  3    3    3      F    9   --   9.89600911E+01  9.69717083E+00 -4.63784873E-02  7.76051095E+00
  4    4    4      F    9   --   1.15462494E+02  9.72651495E+00 -9.24967964E-02  7.76379404E+00
  5    5    5      F    9   --   9.38112260E+01  9.72683686E+00 -4.55093401E-02  7.76280739E+00
  6    6    6      F    9   --   1.11084552E+02  9.72184716E+00 -3.37234163E-02  7.76051702E+00
  7    7    7      F    9   --   1.07489596E+02  9.95593399E+00  2.04380931E+00  7.75891426E+00
  8    8    8      F    9   --   8.92064812E+01  9.70575398E+00 -2.69523303E-01  7.76257134E+00
  9    9    6      F    9   --   1.11084555E+02  9.72184668E+00 -3.37044616E-02  7.76051779E+00
  10   10   5      F    9   --   9.38112161E+01  9.72683641E+00 -4.55060954E-02  7.76280690E+00
  11   11   9      F    9   --   1.09320483E+02  9.69229522E+00 -7.00888887E-01  7.75978586E+00
  12   12   10     F    9   --   1.11215739E+02  9.72299144E+00 -2.88581570E-01  7.76419381E+00
  13   13   3      F    9   --   9.89600472E+01  9.69717019E+00 -4.63625776E-02  7.76051106E+00
  14   14   4      F    9   --   1.15462348E+02  9.72651417E+00 -9.25180102E-02  7.76379371E+00
  15   15   11     Mn   25  --   6.62564192E+01  2.22522246E+01  4.88538015E-01  1.32818058E+01
  16   16   12     Mn   25  --   7.88771417E+01  2.22589914E+01  1.86450745E-01  1.32848088E+01
  17   17   13     Sn   50  --   6.29462531E+01  4.56379122E+01  1.02469198E+00  1.11385324E+01
  18   18   14     Sn   50  --   6.28213796E+01  4.62454440E+01 -9.44870985E-01  1.11367774E+01
  19    --   --    ??   --  --   1.42863716E-01  1.36633876E-04 -3.86171911E-02  1.37285595E-04
  20    --   --    ??   --  --   1.42853224E-01  1.36623997E-04 -3.86030619E-02  1.37275234E-04
  21    --   --    ??   --  --   9.56880009E-01  3.43592835E-04 -9.89418280E-02  3.47274970E-04
  22    --   --    ??   --  --   9.56890312E-01  3.43598828E-04 -9.89419413E-02  3.47277133E-04
  23    --   --    ??   --  --   1.53348244E+00  3.97364605E-04  1.44639529E-01  4.03354796E-04
  24    --   --    ??   --  --   2.14553591E-01  9.42329205E-05 -2.85592571E-03  9.52546928E-05
  25    --   --    ??   --  --   1.19102111E+00  3.95246949E-04 -2.75193567E-01  3.99554300E-04
  26    --   --    ??   --  --   4.67707254E-01  1.52243335E-04 -2.11411259E-01  1.53950816E-04
  27    --   --    ??   --  --   1.85270749E+00  4.01745296E-04 -2.43537833E-02  4.09354964E-04
  28    --   --    ??   --  --   4.26567228E-01  1.16904858E-04  1.29962021E-02  1.18683092E-04
------------------------------------------------------------------------------------------------
  Sum                            1.70441519E+03  2.69185230E+02 -1.51333269E-11  1.53999996E+02
```

The error bar is the root of the sum of the squares of the two changes in each element's mean. It covers the settings and the choice between these two functionals, and not the choice of how to divide space.

| Element | First run (e) | Lighter settings (e) | HSE06 (e) | ± |
| --- | --- | --- | --- | --- |
| Mn | +1.709 | +1.711 | +1.717 | 0.006 |
| Sn | +2.841 | +2.842 | +2.862 | 0.020 |
| O | -0.011 | -0.010 | -0.007 | 0.003 |
| F | -0.757 | -0.757 | -0.762 | 0.005 |

Hirshfeld's rule divides space otherwise. It shares the density at each point among the atoms in proportion to their free, neutral densities, and usually gives smaller charges. Here it was applied to the smooth valence density of the first run.

```
* Integrated atomic properties
# Integrable properties 1 to 4
# Id   cp   ncp   Name  Z   mult     Volume            Pop             Lap          electrons
  1    1    1      O    8   --   7.58510282E+01  7.92300429E+00 -3.14087131E-01  5.93514018E+00
  2    2    2      O    8   --   7.91350394E+01  7.91312516E+00 -3.46879483E-01  5.93982608E+00
  3    3    3      F    9   --   6.57288930E+01  9.21350571E+00 -2.16038183E+00  7.20986264E+00
  4    4    4      F    9   --   6.99530531E+01  9.17681948E+00 -2.19415847E+00  7.20469897E+00
  5    5    5      F    9   --   6.33805625E+01  9.18087454E+00 -2.17967411E+00  7.20918996E+00
  6    6    6      F    9   --   6.88340783E+01  9.33663251E+00 -2.18760643E+00  7.20452795E+00
  7    7    7      F    9   --   6.82580547E+01  9.19232392E+00 -2.17452252E+00  7.20331806E+00
  8    8    8      F    9   --   6.12332426E+01  9.21178354E+00 -2.19044148E+00  7.20725945E+00
  9    9    6      F    9   --   6.88340783E+01  9.33663186E+00 -2.18760644E+00  7.20452798E+00
  10   10   5      F    9   --   6.33805625E+01  9.18087417E+00 -2.17967386E+00  7.20919104E+00
  11   11   9      F    9   --   6.93815905E+01  9.17132471E+00 -2.15595223E+00  7.20726017E+00
  12   12   10     F    9   --   6.72771364E+01  9.19423593E+00 -2.20494402E+00  7.20297196E+00
  13   13   3      F    9   --   6.57288930E+01  9.21350526E+00 -2.16038136E+00  7.20986369E+00
  14   14   4      F    9   --   6.99530531E+01  9.17681943E+00 -2.19415884E+00  7.20469924E+00
  15   15   11     Mn   25  --   1.51247423E+02  2.41052241E+01  5.57946043E+00  1.46034010E+01
  16   16   12     Mn   25  --   2.07331677E+02  2.40750959E+01  5.25296521E+00  1.45406120E+01
  17   17   13     Sn   50  --   1.92443279E+02  4.75716651E+01  8.00595069E+00  1.32528854E+01
  18   18   14     Sn   50  --   1.96463548E+02  4.78212264E+01  7.99209186E+00  1.32507647E+01
------------------------------------------------------------------------------------------------
  Sum                            1.70441519E+03  2.69994672E+02  5.19584376E-12  1.54000001E+02
```

critic2 took 11.7 s, reading the grids included, with 16 threads (Intel(R) Xeon(R) Processor @ 2.80GHz).

| Element | Valence | Mean N | Hirshfeld charge (e) | Bader charge (e) |
| --- | --- | --- | --- | --- |
| Mn | 15 | 14.572 | +0.428 | +1.709 |
| Sn | 14 | 13.252 | +0.748 | +2.841 |
| O | 6 | 5.937 | +0.063 | -0.011 |
| F | 7 | 7.206 | -0.206 | -0.757 |

The nominal charges are oxidation states that were assumed with the composition, and not calculated, so they need not be this structure's. Against them the mean Bader charges are Mn +1.71 for +4 (43%), Sn +2.84 for +4 (71%), O -0.01 for -2 (1%) and F -0.76 for -1 (76%).

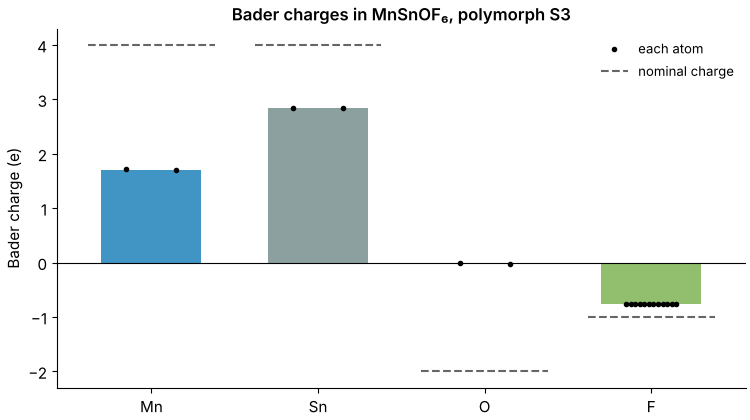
The Bader charge of each atom (dots) and each element's mean (bars), with the assumed nominal charges (dashed).

Neighbours are pairs with no third atom in the sphere that they span, and within 1.2 times either atom's nearest distance, with each distance scaled by the two covalent radii. A contact with under a fifth of the density of the densest one between the same elements is left out, as is one whose line dips twice. Along each pair's straight line the density of all electrons was interpolated, and its least value found. That lies close to the bond critical point of an unbent bond. It is low where closed shells touch, and higher where electrons are shared. Its place divides the distance into two radii.

| Pair | Distance (Å) | In the cell | Least density (e/Å³) | First radius (Å) | Second radius (Å) |
| --- | --- | --- | --- | --- | --- |
| O1–O2 | 1.208 | 1 | 3.741 | 0.60 | 0.60 |
| Sn2–F2 | 1.971 | 2 | 0.732 | 1.02 | 0.95 |
| Sn2–F3 | 1.971 | 2 | 0.731 | 1.02 | 0.95 |
| Sn1–F4 | 1.973 | 2 | 0.730 | 1.03 | 0.95 |
| Sn1–F1 | 1.973 | 2 | 0.730 | 1.03 | 0.95 |
| Sn1–F8 | 1.974 | 1 | 0.728 | 1.03 | 0.95 |
| Sn2–F7 | 1.976 | 1 | 0.727 | 1.03 | 0.95 |
| Sn2–F5 | 1.977 | 1 | 0.726 | 1.03 | 0.95 |
| Sn1–F6 | 1.978 | 1 | 0.721 | 1.03 | 0.95 |
| Mn2–F5 | 2.103 | 1 | 0.374 | 1.05 | 1.05 |
| Mn1–F3 | 2.104 | 2 | 0.368 | 1.05 | 1.05 |
| Mn2–F4 | 2.104 | 2 | 0.371 | 1.05 | 1.05 |
| Mn2–F2 | 2.105 | 2 | 0.367 | 1.05 | 1.05 |
| Mn1–F6 | 2.111 | 1 | 0.364 | 1.06 | 1.06 |
| Mn2–F8 | 2.113 | 1 | 0.362 | 1.06 | 1.06 |
| Mn1–F1 | 2.122 | 2 | 0.354 | 1.06 | 1.06 |
| Mn1–F7 | 2.124 | 1 | 0.355 | 1.06 | 1.06 |

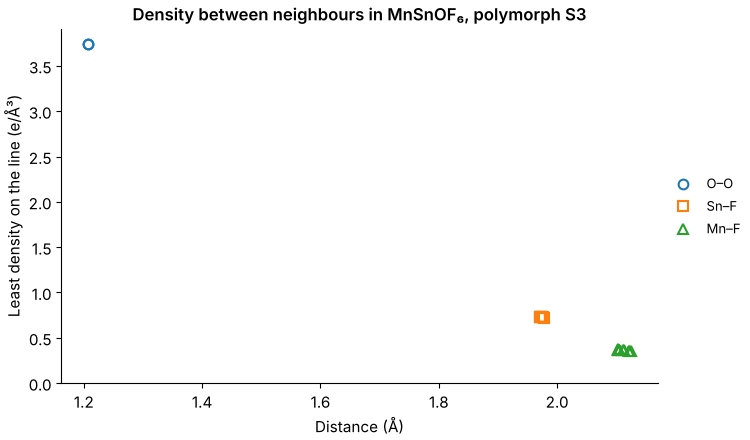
The least electron density on the straight line between each pair of neighbours, against their distance.

This is the density in e/Å³ along the densest contact of each pair of elements, against the share of the way from the first atom to the second.

| Share | O–O, 1.21 Å | Sn–F, 1.97 Å | Mn–F, 2.10 Å |
| --- | --- | --- | --- |
| 0.15 | 15.2 | 35.2 | 20.7 |
| 0.20 | 7.24 | 22.9 | 12.7 |
| 0.25 | 5.61 | 13.3 | 6.36 |
| 0.30 | 4.93 | 6.57 | 2.98 |
| 0.35 | 4.42 | 3.14 | 1.41 |
| 0.40 | 4.05 | 1.6 | 0.721 |
| 0.45 | 3.82 | 0.955 | 0.444 |
| 0.50 | 3.74 | 0.745 | 0.374 |
| 0.55 | 3.82 | 0.772 | 0.434 |
| 0.60 | 4.04 | 0.995 | 0.625 |
| 0.65 | 4.42 | 1.46 | 1.01 |
| 0.70 | 4.92 | 2.28 | 1.74 |
| 0.75 | 5.6 | 3.68 | 3.05 |
| 0.80 | 7.22 | 5.95 | 5.32 |
| 0.85 | 15.3 | 9.13 | 8.77 |

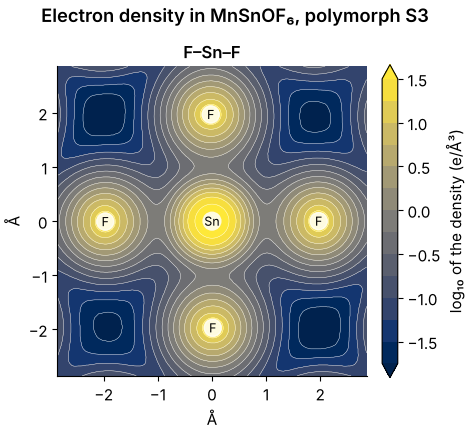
The density of all electrons in a plane through F–Sn–F, with contours a quarter of a decade apart. Atoms within 0.35 Å of a plane are labelled.

The electron localisation function, ELF, is near 1 where electrons pair, 0.5 in a uniform gas, and near 0 between closed shells. It was found from the smooth valence orbitals, as the mean of the two spins', on a grid of 36×36×60 points, so it is only qualitative near a nucleus, and means nothing inside the cores. These are its values along the same lines.

| Share | O–O | Sn–F | Mn–F |
| --- | --- | --- | --- |
| 0.25 | 0.48 | 0.03 | 0.70 |
| 0.30 | 0.59 | 0.09 | 0.61 |
| 0.35 | 0.69 | 0.16 | 0.39 |
| 0.40 | 0.76 | 0.21 | 0.17 |
| 0.45 | 0.80 | 0.21 | 0.08 |
| 0.50 | 0.82 | 0.22 | 0.10 |
| 0.55 | 0.80 | 0.32 | 0.26 |
| 0.60 | 0.76 | 0.54 | 0.51 |
| 0.65 | 0.68 | 0.73 | 0.72 |
| 0.70 | 0.58 | 0.80 | 0.81 |
| 0.75 | 0.47 | 0.79 | 0.83 |

| Pair | Mean ELF where the density is least |
| --- | --- |
| O–O | 0.82 |
| Sn–F | 0.25 |
| Mn–F | 0.10 |

Its maxima above 0.6 that lie over 0.45 Å from every nucleus mark bonding pairs, lone pairs, or the closed outer shell of an anion or a cation. One this close to a heavy atom can lie inside its core. In a void with almost no density the function is unreliable. Those over 0.5 Å beyond the nearest atom's covalent radius aren't listed. This is the highest beside each site.

| Nearest site | ELF | Fractional position | Distance (Å) | Next nearest | Its distance (Å) |
| --- | --- | --- | --- | --- | --- |
| O1 | 0.90 | 0.333 0.333 0.867 | 0.58 | O2 | 1.61 |
| O2 | 0.90 | 0.361 0.333 0.650 | 0.56 | O1 | 1.60 |
| F5 | 0.86 | 0.444 0.444 0.467 | 0.55 | Sn2 | 2.16 |
| F7 | 0.86 | 0.861 0.944 0.517 | 0.56 | Sn2 | 2.19 |
| F1 | 0.86 | 0.250 0.778 0.933 | 0.54 | Sn1 | 2.18 |
| F4 | 0.86 | 0.556 0.111 0.050 | 0.52 | Mn2 | 2.19 |
| F6 | 0.85 | 0.750 0.806 0.783 | 0.54 | Mn1 | 2.21 |
| F8 | 0.85 | 0.583 0.556 0.200 | 0.56 | Mn2 | 2.20 |
| F2 | 0.85 | 0.389 0.944 0.333 | 0.57 | Sn2 | 2.14 |
| F3 | 0.85 | 0.361 0.972 0.633 | 0.53 | Mn1 | 2.13 |
| Mn1 | 0.72 | 0.972 0.083 0.767 | 0.45 | F1 | 1.69 |
| Mn2 | 0.72 | 0.278 0.333 0.267 | 0.46 | F2 | 1.69 |

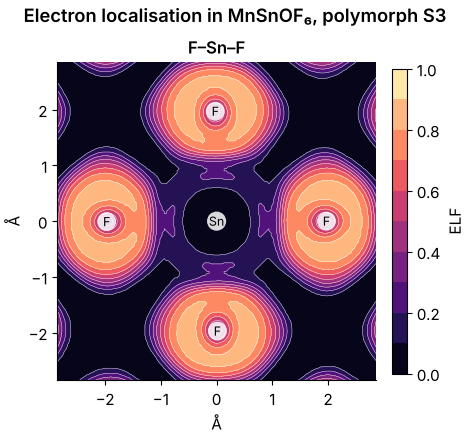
The electron localisation function of the valence electrons in a plane through F–Sn–F. Atoms within 0.35 Å of a plane are labelled, and values inside their cores mean nothing. Any specks or ragged edges where the density is low are numerical noise.

VASP averages an electron's electrostatic energy in the smooth density over a small sphere round each nucleus. Between atoms of one element, a lower energy tends to bind the core electrons more tightly. It isn't a core level, which also feels exchange and correlation, and the true shape of the atom's own shells inside its sphere. So calculated core levels can split by more or less. These are VASP's values in eV, with the atoms in order of atomic number.

```
 average (electrostatic) potential at core
       1-125.5120       2-125.4997       3-120.7855       4-120.8019       5-120.7945
       6-120.8107       7-120.7999       8-120.8601       9-120.8107      10-120.7945
      11-120.7865      12-120.8213      13-120.7854      14-120.8019      15 -96.3426
      16 -96.2094      17 -84.8253      18 -84.7976
```

| Site | Energy at the core (eV) | Below the element's mean (eV) | Madelung potential of the Bader charges (V) | Of the nominal charges (V) |
| --- | --- | --- | --- | --- |
| Mn1 | -96.343 | +0.07 | -17.63 | -43.45 |
| Mn2 | -96.209 | -0.07 | -17.65 | -28.06 |
| Sn1 | -84.825 | +0.01 | -26.49 | -37.60 |
| Sn2 | -84.798 | -0.01 | -26.54 | -35.81 |
| O1 | -125.512 | +0.01 | -1.76 | -6.59 |
| O2 | -125.500 | -0.01 | -1.52 | -6.48 |
| F1 | -120.785 | -0.02 | +9.84 | +9.40 |
| F2 | -120.802 | 0.00 | +9.98 | +21.74 |
| F3 | -120.794 | -0.01 | +9.96 | +9.26 |
| F4 | -120.811 | +0.01 | +9.89 | +18.42 |
| F5 | -120.800 | 0.00 | +9.86 | +18.87 |
| F6 | -120.860 | +0.06 | +9.97 | +7.55 |
| F7 | -120.787 | -0.02 | +9.82 | +12.92 |
| F8 | -120.821 | +0.02 | +9.99 | +21.44 |

The Madelung potentials are Ewald sums over point charges at the other nuclei. A higher one binds electrons more tightly, but it leaves out the atom's own charge and the shapes of its neighbours, so it need not follow small shifts. Their energy, E = ½ Σ qV, is -8.36 eV per atom with the Bader charges and -20.33 with the nominal ones.

## Elastic constants of MnSnOF6, polymorph S3

The elastic tensor says how hard the crystal is to deform in each way, and so whether it is mechanically stable, how stiff a polycrystal or a film of it would be, and how fast sound travels in it. It is found here by straining the cell a little, relaxing the atoms and reading the stress.

### The set-up

The calculations are in VASP, with the projector augmented-wave method, plane waves up to 600 eV and r²SCAN+rVV10 with a Hubbard U of 1.7 eV on Mn's d shell (fitted to HSE06's moment). The cell has 18 atoms, and its k-mesh is 5×5×3, centred on Γ. There is no spin–orbit coupling. Every distorted cell keeps that mesh and the same Fourier grids, of which the finer is 120×120×192, so that the errors of the grids cancel between cells. VASP calculates one fixed geometry at a time, which is called a point, and a quasi-Newton optimiser outside it moves the atoms between points, with a first guess at the curvatures that it corrects as it goes. The U comes from a separate calculation on this compound, and is held fixed as the cell is strained. No error bar here covers its uncertainty. The spins are parallel, since no other order had been established for this structure in a cell of this size. The cell's moment is 12.00 μB, and the moments within the atoms' spheres are 0.58, 0.58 μB on O and 4.28, 4.28 μB on Mn.

The U and these settings move the minimum a little, so the cell was relaxed again, from where an earlier relaxation had ended, and then the atoms alone. The points' volumes were 252.61, 257.69, 253.26, 253.26, 253.26, 253.26, 253.26, 253.26, 253.26, 253.26, 253.26, 253.26, 253.26, 253.26, 253.26, 253.26 and 253.26 Å³. The second is a deliberate change, which tests the stress against the energy. A soft crystal's stress depends strongly on where its atoms sit, so the limit on forces is 3 meV/Å, or 6 after eight points. A relaxation that never meets its limits ends by calculating its best geometry again. VASP's input for the last of these points was:

```
ENCUT = 600
PREC = Normal
LASPH = True
GGA_COMPAT = False
LMAXMIX = 6
LREAL = False
ISIF = 2
ALGO = Normal
EDIFF = 9e-07
NELM = 100
NELMIN = 14
NBANDS = 99
ISMEAR = 0
SIGMA = 0.03
NGXF = 120
NGYF = 120
NGZF = 192
NGX = 36
NGY = 36
NGZ = 60
AMIX = 0.2
AMIX_MAG = 0.6
BMIX_MAG = 0.3
AMIN = 0.03
ISPIN = 2
MAGMOM = 0.865 0.867 0.0 0.0 0.0 0.0 0.0 0.0 0.0 0.0 0.0 0.0 0.0 0.0 4.497 4.492 0.0 0.0
LDAU = True
LDAUTYPE = 2
LDAUL = -1 -1 2 -1
LDAUU = 0.0 0.0 1.7 0.0
LDAUJ = 0 0 0 0
METAGGA = R2SCAN
LUSE_VDW = True
IVDW_NL = 2
BPARAM = 11.95
CPARAM = 0.0093
```

At the first point the electrons settled in these cycles, whose columns are the step, the energy in eV, its change, the change of the band energy, the number of evaluations, and the residuals of the orbitals and of the density:

```
DAV:   1     0.346992239997E+04    0.34699E+04   -0.70126E+04 28608   0.824E+03
DAV:   2     0.966493979780E+03   -0.25034E+04   -0.22898E+04 29672   0.215E+03
DAV:   3     0.255001427132E+02   -0.94099E+03   -0.88139E+03 29676   0.826E+02
DAV:   4    -0.195221154492E+03   -0.22072E+03   -0.21145E+03 29412   0.424E+02
DAV:   5    -0.234033492571E+03   -0.38812E+02   -0.37664E+02 30348   0.231E+02
DAV:   6    -0.239318378034E+03   -0.52849E+01   -0.51069E+01 30336   0.879E+01    0.569E+01
DAV:   7    -0.171907959921E+03    0.67410E+02   -0.91839E+01 29208   0.118E+02    0.388E+01
DAV:   8    -0.167904513507E+03    0.40034E+01   -0.37251E+01 29784   0.826E+01    0.285E+01
DAV:   9    -0.167795403471E+03    0.10911E+00   -0.41037E+00 29416   0.379E+01    0.264E+01
DAV:  10    -0.169569120368E+03   -0.17737E+01   -0.14301E+00 28808   0.192E+01    0.213E+01
DAV:  11    -0.168868822857E+03    0.70030E+00   -0.68928E+00 26600   0.650E+01    0.121E+01
DAV:  12    -0.170065221902E+03   -0.11964E+01   -0.19718E+00 28600   0.267E+01    0.806E+00
DAV:  13    -0.169831489645E+03    0.23373E+00   -0.33692E-01 29576   0.793E+00    0.740E+00
DAV:  14    -0.170155964471E+03   -0.32447E+00   -0.12681E-01 27768   0.599E+00    0.288E+00
DAV:  15    -0.170163832651E+03   -0.78682E-02   -0.51461E-02 30228   0.325E+00    0.149E+00
DAV:  16    -0.170155772113E+03    0.80605E-02   -0.71345E-03 28920   0.150E+00    0.127E+00
DAV:  17    -0.170155842859E+03   -0.70746E-04   -0.17815E-02 28712   0.316E+00    0.292E-01
DAV:  18    -0.170156139319E+03   -0.29646E-03   -0.52686E-03 29984   0.882E-01    0.181E-01
DAV:  19    -0.170155917934E+03    0.22139E-03   -0.75194E-04 29624   0.385E-01    0.127E-01
DAV:  20    -0.170155759089E+03    0.15884E-03   -0.87260E-04 29268   0.558E-01    0.889E-02
DAV:  21    -0.170155775935E+03   -0.16845E-04   -0.18934E-04 29248   0.133E-01    0.295E-02
DAV:  22    -0.170155767819E+03    0.81157E-05   -0.55890E-05 27144   0.111E-01    0.205E-02
DAV:  23    -0.170155773723E+03   -0.59039E-05   -0.19209E-05 25016   0.130E-01    0.132E-02
DAV:  24    -0.170155769803E+03    0.39200E-05   -0.52841E-06 18976   0.432E-02    0.597E-03
DAV:  25    -0.170155771824E+03   -0.20216E-05   -0.32279E-06 16300   0.480E-02    0.357E-03
DAV:  26    -0.170155770022E+03    0.18020E-05   -0.48555E-06 18516   0.260E-02    0.381E-03
DAV:  27    -0.170155771085E+03   -0.10631E-05   -0.12449E-06 14016   0.186E-02    0.254E-03
DAV:  28    -0.170155773169E+03   -0.20837E-05   -0.39915E-07 11808   0.139E-02    0.173E-03
DAV:  29    -0.170155773125E+03    0.44602E-07   -0.35632E-07 11036   0.135E-02
```

For each point the next listing has VASP's last cycle, its energy in eV and its stress, and then the largest force. The stress is in kbar, in the order xx, yy, zz, xy, yz, zx, and is positive in compression. Below, stresses are multiplied by −0.1, to be in GPa and positive in tension, and are put in the order xx, yy, zz, yz, xz, xy.

```
point 1
DAV:  29    -0.170155773125E+03    0.44602E-07   -0.35632E-07 11036   0.135E-02
   1 F= -.17015577E+03 E0= -.17015577E+03  d E =-.463731E-32  mag=    11.9999
  in kB      -4.88413    -4.93908    -4.17050    -0.00429     0.01131     0.18884
  largest force 68.8 meV/Å
point 2
DAV:  17    -0.170146182319E+03    0.20308E-06   -0.47901E-07 12496   0.183E-02
   1 F= -.17014618E+03 E0= -.17014618E+03  d E =-.127869E-11  mag=    12.0000
  in kB     -11.01930   -11.69920   -10.41084     0.07798    -0.02748     0.48321
  largest force 96.3 meV/Å
point 3
DAV:  14    -0.170157385516E+03   -0.46930E-06   -0.95368E-07 13132   0.260E-02
   1 F= -.17015739E+03 E0= -.17015739E+03  d E =-.524841E-12  mag=    12.0000
  in kB      -6.22249    -6.13114    -6.15630    -0.04176     0.04825    -0.02577
  largest force 7.6 meV/Å
point 4
DAV:   5    -0.170157388518E+03    0.29249E-06   -0.52222E-07 10772   0.137E-02
   1 F= -.17015739E+03 E0= -.17015739E+03  d E =-.819096E-12  mag=    12.0000
  in kB      -6.22689    -6.13704    -6.16184    -0.04111     0.04785    -0.02652
  largest force 7.1 meV/Å
point 5
DAV:  11    -0.170157182811E+03    0.24065E-06   -0.15864E-06 13016   0.272E-02
   1 F= -.17015718E+03 E0= -.17015718E+03  d E =-.116004E-10  mag=    12.0000
  in kB      -6.76972    -6.69739    -6.70458     0.00607     0.05649    -0.00002
  largest force 7.7 meV/Å
point 6
DAV:   9    -0.170157382684E+03   -0.82018E-06   -0.26944E-06 14936   0.363E-02
   1 F= -.17015738E+03 E0= -.17015738E+03  d E =-.695211E-11  mag=    12.0000
  in kB      -6.37661    -6.32452    -6.31899    -0.04237     0.03509    -0.02254
  largest force 7.1 meV/Å
point 7
DAV:   8    -0.170157284320E+03    0.75375E-07   -0.33600E-06 16816   0.287E-02
   1 F= -.17015728E+03 E0= -.17015728E+03  d E =-.251805E-92  mag=    12.0000
  in kB      -6.45206    -6.39377    -6.34822    -0.05299     0.03554    -0.01167
  largest force 14.1 meV/Å
point 8
DAV:  14    -0.170157378890E+03    0.17521E-07   -0.14900E-07  9184   0.884E-03
   1 F= -.17015738E+03 E0= -.17015738E+03  d E =-.147227E-91  mag=    12.0000
  in kB      -6.33062    -6.14114    -6.14567    -0.06374     0.04483    -0.01766
  largest force 5.1 meV/Å
point 9
DAV:  14    -0.170157369675E+03   -0.10885E-07   -0.12464E-07  8840   0.821E-03
   1 F= -.17015737E+03 E0= -.17015737E+03  d E =-.439428E-22  mag=    12.0000
  in kB      -6.18488    -6.15817    -6.02891     0.02341     0.04479     0.00810
  largest force 7.2 meV/Å
point 10
DAV:  14    -0.170157393187E+03    0.25684E-08   -0.13841E-07  8684   0.857E-03
   1 F= -.17015739E+03 E0= -.17015739E+03  d E =-.105051E-20  mag=    12.0000
  in kB      -6.16352    -6.11664    -5.98966    -0.05011     0.05891     0.01288
  largest force 6.8 meV/Å
point 11
DAV:  14    -0.170157407320E+03    0.47221E-08   -0.13242E-07  9056   0.880E-03
   1 F= -.17015741E+03 E0= -.17015741E+03  d E =-.154846E-19  mag=    12.0000
  in kB      -6.21475    -6.00396    -5.99369    -0.01603     0.01923    -0.03134
  largest force 7.0 meV/Å
point 12
DAV:  14    -0.170157417822E+03    0.53733E-08   -0.13584E-07  9100   0.910E-03
   1 F= -.17015742E+03 E0= -.17015742E+03  d E =-.184776E-17  mag=    12.0000
  in kB      -6.09105    -5.92334    -5.86943    -0.01327     0.14934    -0.01275
  largest force 6.1 meV/Å
point 13
DAV:  14    -0.170157404495E+03    0.72105E-08   -0.14109E-07  9664   0.792E-03
   1 F= -.17015740E+03 E0= -.17015740E+03  d E =-.130084E-16  mag=    12.0000
  in kB      -5.97787    -5.98370    -5.80974    -0.01575    -0.08144     0.02394
  largest force 8.0 meV/Å
point 14
DAV:  14    -0.170157431382E+03    0.43085E-07   -0.26994E-07  9240   0.117E-02
   1 F= -.17015743E+03 E0= -.17015743E+03  d E =-.276620E-15  mag=    12.0000
  in kB      -6.00250    -5.91898    -5.81442    -0.00946     0.08262    -0.00795
  largest force 9.5 meV/Å
point 15
DAV:  14    -0.170157430648E+03    0.93969E-08   -0.14359E-07  8692   0.885E-03
   1 F= -.17015743E+03 E0= -.17015743E+03  d E =-.203293E-14  mag=    12.0000
  in kB      -6.01926    -5.84899    -5.78224    -0.04746     0.01550    -0.01878
  largest force 6.1 meV/Å
point 16
DAV:  14    -0.170157432444E+03   -0.14028E-07   -0.14427E-07  8540   0.806E-03
   1 F= -.17015743E+03 E0= -.17015743E+03  d E =-.130699E-13  mag=    12.0000
  in kB      -5.96627    -5.94645    -5.80494     0.00052     0.00949     0.02834
  largest force 4.8 meV/Å
point 17
DAV:  14    -0.170157432549E+03   -0.33142E-08   -0.24301E-08  8036   0.370E-03
   1 F= -.17015743E+03 E0= -.17015743E+03  d E =-.517744E-13  mag=    12.0000
  in kB      -5.96583    -5.94642    -5.80476     0.00051     0.00997     0.02830
  largest force 2.9 meV/Å
```

The last point's cell, and its atoms' positions in Å and forces in eV/Å, follow. The atoms are in the order 2 O, 12 F, 2 Mn and 2 Sn.

```
  volume of cell :      253.26
      direct lattice vectors                 reciprocal lattice vectors
     5.470706019  0.000708448 -0.000334112     0.182804931 -0.103253302 -0.003337088
     2.725668488  4.825679274 -0.000503930    -0.000026845  0.207239862 -0.000122944
     0.178361170  0.005714547  9.593769791     0.000006365  0.000007290  0.104234190

 POSITION                                       TOTAL-FORCE (eV/Angst)
 -----------------------------------------------------------------------------------
      4.02565      0.47246      2.48074        -0.001232      0.000377      0.000805
      3.44302      0.43385      1.42285        -0.000925      0.000084      0.000075
      2.19369      1.42456      5.82393         0.000269     -0.000215     -0.000365
      5.36827      2.84632      2.95030        -0.000066      0.000434     -0.000429
      7.06691      3.69367      8.05567        -0.001649      0.000013      0.001666
      2.61138      3.02581      3.64758         0.001653     -0.001134      0.000093
      6.03946      3.67451      5.50663         0.001354      0.001502     -0.002019
      1.39671      0.52338      3.28417        -0.001022      0.000170     -0.000899
      2.71373      1.15262      8.41480         0.000954      0.002397      0.000035
      0.60586      0.49360      0.62824        -0.000672     -0.001509     -0.001791
      2.09088      2.81763      1.00909        -0.000479     -0.000809      0.001275
      5.46163      1.43679      7.69677         0.000452      0.000371      0.000046
      4.84432      2.99090      0.30498        -0.000143     -0.000719      0.000625
      4.93889      1.13250      5.10849         0.000171      0.000988      0.001528
      3.72883      3.73532      1.97077         0.001436      0.001129     -0.001444
      3.82766      0.46775      6.76750        -0.000493     -0.002117      0.000157
      6.61781      2.10968      9.14456         0.000139     -0.000062      0.000880
      6.49786      2.11131      4.39113         0.000253     -0.000899     -0.000237
 -----------------------------------------------------------------------------------
    total drift:                                0.003227      0.000718     -0.004676
```

This is the unstrained structure of polymorph S3. Reduced by its symmetry, with the conventional cell in Å and degrees and one atom of each site, it is:

```
P1; a 5.471, b 5.542, c 9.595, α 89.5, β 88.9, γ 60.5
Mn 0.289 0.774 0.205
Mn 0.629 0.096 0.705
Sn 0.961 0.436 0.953
Sn 0.955 0.437 0.458
O 0.679 0.097 0.259
O 0.580 0.090 0.148
F 0.234 0.294 0.607
F 0.678 0.589 0.308
F 0.884 0.764 0.840
F 0.153 0.627 0.380
F 0.706 0.761 0.574
F 0.190 0.108 0.342
F 0.349 0.238 0.877
F 0.058 0.102 0.065
F 0.088 0.584 0.105
F 0.824 0.297 0.802
F 0.576 0.620 0.032
F 0.769 0.234 0.533
Mn has 6 F at 2.10–2.14 Å; Sn has 6 F at 1.97–1.98 Å; O–O contacts of 1.21 Å.
```

Tensors and directions refer to the frame that has x along a and y in the plane of a and b. In it the conventional cell's vectors, in Å, are:

```
a = 5.4707 0.0007 -0.0003
b = 2.7257 4.8257 -0.0005
c = 0.1784 0.0057 9.5938
```

### The strained cells

Hooke's law in Voigt's notation is σ = C ε, where the indices 1 to 6 stand for xx, yy, zz, yz, xz and xy, and a shear is the engineering strain, twice the tensor's entry. The symmetry of this cell leaves 21 independent constants. Each strain gives six stresses, and 6 strains fix them all. Each is taken with both signs, and half the difference of the two stresses is used, which cancels the stress at rest and the term of second order. In each run the first point has the atoms carried along by the strain, and the later ones relax them at a fixed cell. The last geometry is calculated again, from its own orbitals, since the stress settles later than the energy. The forces' change between such repeats is their noise, and can take them a little over the limit.

Strain 1 is ε₁ = 1%.

```
point 1
DAV:  27    -0.170144286798E+03   -0.25507E-06   -0.27146E-07 11176   0.127E-02
   1 F= -.17014429E+03 E0= -.17014429E+03  d E =-.485487E-15  mag=    12.0000
  in kB     -22.08671   -11.91690   -15.43123    -0.00626    -0.03501     0.14222
  largest force 209.2 meV/Å
point 2
DAV:  14    -0.170152310116E+03   -0.67834E-06   -0.19167E-06 13604   0.287E-02
   1 F= -.17015231E+03 E0= -.17015231E+03  d E =-.922553E-23  mag=    12.0000
  in kB     -10.44551    -7.27018    -6.13137     0.03161     0.17422     0.25992
  largest force 23.0 meV/Å
point 3
DAV:  12    -0.170152643504E+03   -0.78508E-07   -0.60205E-07 11540   0.202E-02
   1 F= -.17015264E+03 E0= -.17015264E+03  d E =-.806836E-12  mag=    12.0000
  in kB     -11.62439    -8.34692    -7.39467    -0.11754     0.02503     0.35166
  largest force 8.6 meV/Å
point 4
DAV:  11    -0.170152594797E+03   -0.14994E-06   -0.98259E-07 12620   0.246E-02
   1 F= -.17015259E+03 E0= -.17015259E+03  d E =-.971757E-12  mag=    12.0000
  in kB     -11.85681    -8.23390    -7.55999    -0.02461     0.26916     0.33609
  largest force 7.1 meV/Å
point 5
DAV:  16    -0.170149966776E+03   -0.84339E-06   -0.10225E-06 11640   0.194E-02
   1 F= -.17014997E+03 E0= -.17014997E+03  d E =-.161194E-15  mag=    12.0000
  in kB     -13.28322    -8.22123    -8.66015     0.30279     1.25944     0.23093
  largest force 34.3 meV/Å
point 6
DAV:  14    -0.170152466284E+03   -0.14579E-06   -0.27377E-06 13720   0.253E-02
   1 F= -.17015247E+03 E0= -.17015247E+03  d E =-.106505E-10  mag=    12.0000
  in kB     -11.50386    -7.68320    -7.12668     0.06633     0.34093     0.30782
  largest force 3.3 meV/Å
point 7
DAV:  14    -0.170152581922E+03    0.11059E-07   -0.18318E-07  9848   0.924E-03
   1 F= -.17015258E+03 E0= -.17015258E+03  d E =-.813650E-75  mag=    12.0000
  in kB     -11.77134    -8.00964    -7.41811    -0.00311     0.30481     0.32607
  largest force 3.4 meV/Å
point 8
DAV:  14    -0.170152592365E+03   -0.16469E-07   -0.19156E-07  8472   0.985E-03
   1 F= -.17015259E+03 E0= -.17015259E+03  d E =-.478419E-74  mag=    12.0000
  in kB     -11.76590    -7.99269    -7.40398    -0.00539     0.27052     0.32236
  largest force 8.1 meV/Å
point 9
DAV:  14    -0.170152561172E+03   -0.67630E-08   -0.18134E-07  9332   0.896E-03
   1 F= -.17015256E+03 E0= -.17015256E+03  d E =-.237601E-73  mag=    12.0000
  in kB     -11.95852    -7.83975    -7.44239     0.04581     0.15515     0.30910
  largest force 19.2 meV/Å
point 10
DAV:  14    -0.170152613592E+03    0.11507E-07   -0.14923E-07  8788   0.934E-03
   1 F= -.17015261E+03 E0= -.17015261E+03  d E =-.483080E-73  mag=    12.0000
  in kB     -11.73716    -7.94459    -7.33983     0.01894     0.24120     0.32122
  largest force 5.1 meV/Å
point 11
DAV:  14    -0.170152627035E+03    0.14119E-07   -0.15879E-07  8868   0.924E-03
   1 F= -.17015263E+03 E0= -.17015263E+03  d E =-.482781E-73  mag=    12.0000
  in kB     -11.64288    -7.95245    -7.28215     0.02476     0.11802     0.34717
  largest force 7.2 meV/Å
point 12
DAV:  14    -0.170152635545E+03    0.23792E-08   -0.10319E-07  8352   0.771E-03
   1 F= -.17015264E+03 E0= -.17015264E+03  d E =-.886989E-73  mag=    12.0000
  in kB     -11.76595    -7.99554    -7.38006    -0.02385     0.16853     0.34200
  largest force 6.9 meV/Å
point 13
DAV:  14    -0.170152643515E+03   -0.42008E-07   -0.26799E-07  8252   0.106E-02
   1 F= -.17015264E+03 E0= -.17015264E+03  d E =-.947102E-73  mag=    12.0000
  in kB     -11.76987    -8.06069    -7.42400    -0.02827     0.17073     0.34212
  largest force 7.4 meV/Å
point 14
DAV:  14    -0.170152491004E+03   -0.25713E-07   -0.31714E-07 10196   0.135E-02
   1 F= -.17015249E+03 E0= -.17015249E+03  d E =-.133213E-72  mag=    12.0000
  in kB     -12.20773    -8.81876    -8.10824    -0.07345     0.18975     0.37094
  largest force 11.3 meV/Å
point 15
DAV:  14    -0.170152655289E+03   -0.11731E-06   -0.52521E-07 10156   0.163E-02
   1 F= -.17015266E+03 E0= -.17015266E+03  d E =-.181034E-72  mag=    12.0000
  in kB     -11.84857    -8.21669    -7.54787    -0.03297     0.16345     0.35242
  largest force 6.2 meV/Å
point 16
DAV:  14    -0.170152627442E+03    0.52620E-07   -0.15734E-07  9476   0.778E-03
   1 F= -.17015263E+03 E0= -.17015263E+03  d E =-.651329E-72  mag=    12.0000
  in kB     -11.94665    -8.42229    -7.69848    -0.05617     0.16749     0.36919
  largest force 7.2 meV/Å
point 17
DAV:  14    -0.170152669331E+03   -0.66611E-08   -0.14285E-07  8668   0.884E-03
   1 F= -.17015267E+03 E0= -.17015267E+03  d E =-.697342E-72  mag=    12.0000
  in kB     -11.94559    -8.28568    -7.62425    -0.08966     0.14183     0.37937
  largest force 4.8 meV/Å
point 18
DAV:  14    -0.170152669419E+03   -0.42310E-08   -0.20774E-08  8156   0.316E-03
   1 F= -.17015267E+03 E0= -.17015267E+03  d E =-.697992E-72  mag=    12.0000
  in kB     -11.94242    -8.28267    -7.61957    -0.08970     0.14195     0.37969
  largest force 3.6 meV/Å
```

The last point's cell, positions and forces are:

```
  volume of cell :      255.79
      direct lattice vectors                 reciprocal lattice vectors
     5.525413100  0.000708400 -0.000334100     0.180994979 -0.103253302 -0.003337089
     2.752925200  4.825679300 -0.000503900    -0.000026577  0.207239860 -0.000122943
     0.180144800  0.005714500  9.593769800     0.000006302  0.000007289  0.104234190

 POSITION                                       TOTAL-FORCE (eV/Angst)
 -----------------------------------------------------------------------------------
      4.06012      0.47955      2.47751        -0.000971      0.000880     -0.001645
      3.48215      0.43217      1.41714         0.000749     -0.000741      0.001142
      2.21662      1.40921      5.80761         0.001867      0.000342     -0.000497
      5.42162      2.85460      2.96235        -0.001196     -0.000648      0.000972
      7.09740      3.70360      8.06576         0.000583     -0.000906      0.001128
      2.62941      3.01269      3.63312         0.000113      0.000425     -0.000165
      6.13899      3.68188      5.50292         0.000472     -0.000888     -0.000969
      1.39348      0.52015      3.27705        -0.001599     -0.001681      0.000571
      2.72930      1.17563      8.40016        -0.001630      0.000029      0.000132
      0.62976      0.48325      0.62825        -0.000397      0.000976     -0.000530
      2.11291      2.81903      1.00158        -0.000062     -0.001327     -0.001157
      5.51468      1.42600      7.71150        -0.000657      0.000331      0.000625
      4.90123      2.97184      0.32490         0.000421     -0.000418      0.000303
      5.00044      1.15245      5.12162         0.000984     -0.000946     -0.000666
      3.76608      3.71993      1.97182        -0.000850     -0.000553      0.001184
      3.86609      0.48309      6.76789         0.001878      0.002866      0.001174
      6.68057      2.10740      9.14955        -0.000088      0.001328     -0.001428
      6.56647      2.11018      4.38745         0.000385      0.000929     -0.000173
 -----------------------------------------------------------------------------------
    total drift:                                0.002288     -0.002591      0.000917
```

Strain 1 reversed is ε₁ = −1%.

```
point 1
DAV:  29    -0.170144071137E+03    0.32660E-06   -0.91689E-07 13312   0.164E-02
   1 F= -.17014407E+03 E0= -.17014407E+03  d E =-.312114E-34  mag=    12.0000
  in kB      11.05617     0.45891     4.43880     0.00928     0.05382    -0.16474
  largest force 210.6 meV/Å
point 2
DAV:  13    -0.170151640967E+03   -0.34786E-06   -0.44824E-06 17200   0.262E-02
   1 F= -.17015164E+03 E0= -.17015164E+03  d E =-.116114E-15  mag=    12.0000
  in kB      -1.43142    -4.72597    -5.85228    -0.03303     0.00391    -0.64248
  largest force 25.6 meV/Å
point 3
DAV:  12    -0.170152432348E+03    0.23113E-06   -0.98456E-07 11880   0.195E-02
   1 F= -.17015243E+03 E0= -.17015243E+03  d E =-.247255E-15  mag=    12.0000
  in kB       0.33299    -2.66977    -3.29205    -0.04702     0.02242    -0.51536
  largest force 15.2 meV/Å
point 4
DAV:   9    -0.170152459524E+03   -0.40823E-06   -0.11816E-06 12624   0.223E-02
   1 F= -.17015246E+03 E0= -.17015246E+03  d E =-.112085E-15  mag=    12.0000
  in kB       0.04014    -3.35775    -3.86905    -0.01867     0.01052    -0.48682
  largest force 6.2 meV/Å
point 5
DAV:  14    -0.170152447149E+03    0.40756E-07   -0.16255E-07  9480   0.844E-03
   1 F= -.17015245E+03 E0= -.17015245E+03  d E =-.151296E-15  mag=    12.0000
  in kB       0.14253    -3.26656    -3.85179    -0.04499     0.02215    -0.54018
  largest force 6.9 meV/Å
point 6
DAV:  14    -0.170152481084E+03   -0.13857E-07   -0.14246E-07  9052   0.823E-03
   1 F= -.17015248E+03 E0= -.17015248E+03  d E =-.382478E-14  mag=    12.0000
  in kB       0.22811    -3.13490    -3.60289    -0.02123     0.02064    -0.51039
  largest force 6.2 meV/Å
point 7
DAV:  14    -0.170152472703E+03    0.20409E-07   -0.11245E-07  8880   0.737E-03
   1 F= -.17015247E+03 E0= -.17015247E+03  d E =-.333892E-14  mag=    12.0000
  in kB       0.23799    -3.07177    -3.63270    -0.05543    -0.00007    -0.49162
  largest force 5.6 meV/Å
point 8
DAV:  14    -0.170152473854E+03   -0.46930E-08   -0.17783E-07  8932   0.106E-02
   1 F= -.17015247E+03 E0= -.17015247E+03  d E =-.624142E-14  mag=    12.0000
  in kB       0.12862    -3.28980    -3.80649    -0.02292     0.02069    -0.53921
  largest force 5.7 meV/Å
point 9
DAV:  14    -0.170152484742E+03   -0.51841E-08   -0.10447E-07  8424   0.738E-03
   1 F= -.17015248E+03 E0= -.17015248E+03  d E =-.145530E-13  mag=    12.0000
  in kB       0.23129    -3.12586    -3.63172    -0.04687     0.01528    -0.49534
  largest force 3.6 meV/Å
point 10
DAV:  14    -0.170152484779E+03   -0.82146E-08   -0.16513E-08  8264   0.426E-03
   1 F= -.17015248E+03 E0= -.17015248E+03  d E =-.205474E-13  mag=    12.0000
  in kB       0.22560    -3.13226    -3.63755    -0.04615     0.01526    -0.49474
  largest force 1.6 meV/Å
```

The last point's cell, positions and forces are:

```
  volume of cell :      250.72
      direct lattice vectors                 reciprocal lattice vectors
     5.415998900  0.000708400 -0.000334100     0.184651446 -0.103253302 -0.003337089
     2.698411800  4.825679300 -0.000503900    -0.000027114  0.207239860 -0.000122943
     0.176577600  0.005714500  9.593769800     0.000006429  0.000007289  0.104234190

 POSITION                                       TOTAL-FORCE (eV/Angst)
 -----------------------------------------------------------------------------------
      3.99068      0.47124      2.47944        -0.000572     -0.000538     -0.000016
      3.40308      0.43247      1.42455        -0.000197     -0.000856      0.000724
      2.16704      1.43116      5.83884         0.000701      0.001284      0.000181
      5.31893      2.84446      2.93947        -0.000746     -0.001214     -0.000032
      7.02726      3.68799      8.05266         0.001355      0.000237      0.000334
      2.59780      3.03550      3.66475        -0.000555      0.000106     -0.000685
      5.94860      3.66857      5.51018        -0.000532      0.000459     -0.000267
      1.39554      0.52835      3.28773        -0.000165     -0.000387      0.000528
      2.70258      1.14059      8.42754         0.000421      0.000203      0.000614
      0.58613      0.49660      0.62191        -0.001413      0.000430     -0.000655
      2.06532      2.81379      1.02126        -0.000080     -0.001106      0.000519
      5.41098      1.44601      7.68173         0.001062      0.000515     -0.000852
      4.78390      3.00040      0.28913         0.000437      0.001139     -0.000661
      4.87384      1.12040      5.09520         0.000461     -0.000688      0.000033
      3.69122      3.74921      1.97064        -0.000103      0.000170     -0.000119
      3.79019      0.45257      6.76732         0.000067      0.000426      0.000329
      6.55464      2.11078      9.14132        -0.000123     -0.000214     -0.000057
      6.43013      2.11256      4.39453        -0.000019      0.000035      0.000081
 -----------------------------------------------------------------------------------
    total drift:                                0.005655      0.001716     -0.007581
```

Strain 2 is ε₂ = 1%.

```
point 1
DAV:  26    -0.170144867885E+03   -0.43660E-06   -0.25663E-06 15368   0.204E-02
   1 F= -.17014487E+03 E0= -.17014487E+03  d E =-.298192E-76  mag=    12.0000
  in kB     -11.98509   -21.35365   -13.78324    -0.02671     0.06208     0.70094
  largest force 163.2 meV/Å
point 2
DAV:  15    -0.170151933743E+03    0.29722E-08   -0.97081E-07 12384   0.329E-02
   1 F= -.17015193E+03 E0= -.17015193E+03  d E =-.876002E-15  mag=    12.0000
  in kB      -7.83045   -11.78405    -7.01921    -0.01605     0.14842     0.15794
  largest force 17.1 meV/Å
point 3
DAV:  13    -0.170151823328E+03    0.35894E-06   -0.17214E-06 14016   0.191E-02
   1 F= -.17015182E+03 E0= -.17015182E+03  d E =-.137600E-19  mag=    12.0000
  in kB      -8.36829   -12.44029    -7.67025    -0.02316     0.02708    -0.01312
  largest force 11.8 meV/Å
point 4
DAV:  12    -0.170152057540E+03    0.50622E-07   -0.11614E-06 11924   0.217E-02
   1 F= -.17015206E+03 E0= -.17015206E+03  d E =-.147984E-18  mag=    12.0000
  in kB      -8.31976   -12.45677    -7.73612    -0.00314     0.11360     0.07271
  largest force 4.5 meV/Å
point 5
DAV:  14    -0.170152035537E+03   -0.15567E-06   -0.29579E-07 10132   0.117E-02
   1 F= -.17015204E+03 E0= -.17015204E+03  d E =-.192548E-15  mag=    12.0000
  in kB      -8.21987   -12.59896    -7.66717    -0.04550     0.06397     0.09576
  largest force 5.7 meV/Å
point 6
DAV:  14    -0.170152073105E+03    0.10568E-07   -0.13391E-07  8948   0.743E-03
   1 F= -.17015207E+03 E0= -.17015207E+03  d E =-.800344E-14  mag=    12.0000
  in kB      -8.32539   -12.57602    -7.77065    -0.03356     0.09159     0.07454
  largest force 5.7 meV/Å
point 7
DAV:  14    -0.170152063519E+03   -0.35987E-07   -0.13259E-07  8564   0.884E-03
   1 F= -.17015206E+03 E0= -.17015206E+03  d E =-.324668E-12  mag=    12.0000
  in kB      -8.36928   -12.61751    -7.80394    -0.06181     0.08674     0.09392
  largest force 5.9 meV/Å
point 8
DAV:  14    -0.170152056937E+03   -0.41437E-08   -0.10613E-07  8636   0.752E-03
   1 F= -.17015206E+03 E0= -.17015206E+03  d E =-.405706E-11  mag=    12.0000
  in kB      -8.30661   -12.60619    -7.75174    -0.02544     0.06267     0.07296
  largest force 3.6 meV/Å
point 9
DAV:  14    -0.170152077430E+03   -0.61846E-09   -0.11902E-07  8872   0.802E-03
   1 F= -.17015208E+03 E0= -.17015208E+03  d E =-.117123E-75  mag=    12.0000
  in kB      -8.32789   -12.61358    -7.79449    -0.06950     0.12693     0.06765
  largest force 3.7 meV/Å
point 10
DAV:  14    -0.170152066562E+03   -0.49171E-07   -0.15122E-07  8516   0.992E-03
   1 F= -.17015207E+03 E0= -.17015207E+03  d E =-.360349E-74  mag=    12.0000
  in kB      -8.37487   -12.59254    -7.81044    -0.04627     0.04418     0.09332
  largest force 5.8 meV/Å
point 11
DAV:  14    -0.170152063944E+03   -0.14006E-07   -0.16699E-07  8912   0.919E-03
   1 F= -.17015206E+03 E0= -.17015206E+03  d E =-.196511E-72  mag=    12.0000
  in kB      -8.33156   -12.57830    -7.76423    -0.03702     0.18963     0.06289
  largest force 9.7 meV/Å
point 12
DAV:  14    -0.170152072663E+03    0.34393E-07   -0.12781E-07  9316   0.863E-03
   1 F= -.17015207E+03 E0= -.17015207E+03  d E =-.385642E-72  mag=    12.0000
  in kB      -8.27217   -12.55881    -7.73185    -0.09503     0.05280     0.04281
  largest force 3.0 meV/Å
point 13
DAV:  14    -0.170152072648E+03   -0.21464E-09   -0.18601E-08  8320   0.334E-03
   1 F= -.17015207E+03 E0= -.17015207E+03  d E =-.130314E-71  mag=    12.0000
  in kB      -8.28453   -12.57164    -7.74310    -0.09386     0.05344     0.04345
  largest force 2.2 meV/Å
```

The last point's cell, positions and forces are:

```
  volume of cell :      255.79
      direct lattice vectors                 reciprocal lattice vectors
     5.470706000  0.000715500 -0.000334100     0.182804931 -0.102230992 -0.003337090
     2.725668500  4.873936100 -0.000503900    -0.000026844  0.205187980 -0.000122942
     0.178361200  0.005771600  9.593769800     0.000006365  0.000007217  0.104234190

 POSITION                                       TOTAL-FORCE (eV/Angst)
 -----------------------------------------------------------------------------------
      4.02540      0.47500      2.47856         0.001032      0.001852     -0.000656
      3.44242      0.43464      1.42081        -0.000177     -0.000691     -0.000030
      2.19366      1.41601      5.80902        -0.000420     -0.002076     -0.000098
      5.36491      2.88378      2.95925        -0.000160      0.000795      0.000259
      7.02478      3.73156      8.06620         0.000926     -0.001018     -0.000110
      2.61539      3.03825      3.63646         0.000085      0.000327     -0.000332
      6.07994      3.70720      5.50331        -0.000139     -0.000320      0.000782
      1.37556      0.53565      3.27991        -0.000484      0.000045     -0.000447
      2.72009      1.19944      8.40282        -0.000081     -0.000432      0.001176
      0.62772      0.50102      0.62540        -0.000844      0.000816      0.000056
      2.09251      2.85171      1.00462         0.000280      0.000011     -0.000037
      5.46294      1.43344      7.70857         0.000031     -0.000626      0.000670
      4.83972      2.99853      0.32053         0.000891      0.000818     -0.000940
      4.93483      1.17160      5.11792        -0.000784      0.000675      0.000176
      3.72843      3.78168      1.97088        -0.000055      0.000322     -0.000425
      3.82847      0.46692      6.76763        -0.000582     -0.001296      0.000929
      6.61570      2.13023      9.14873         0.000251      0.000585      0.000076
      6.50008      2.13142      4.38758         0.000230      0.000214     -0.001049
 -----------------------------------------------------------------------------------
    total drift:                                0.003382      0.006297     -0.003878
```

Strain 2 reversed is ε₂ = −1%.

```
point 1
DAV:  28    -0.170144500744E+03    0.77768E-06   -0.99201E-07 13152   0.164E-02
   1 F= -.17014450E+03 E0= -.17014450E+03  d E =-.578053E-38  mag=    11.9997
  in kB       0.40409    10.24435     2.77428     0.04053    -0.04498    -0.72284
  largest force 173.5 meV/Å
point 2
DAV:  19    -0.170148145860E+03    0.12417E-06   -0.42689E-07 10100   0.135E-02
   1 F= -.17014815E+03 E0= -.17014815E+03  d E =-.606013E-92  mag=    12.0000
  in kB     -10.67778    -5.86109   -10.73711    -0.21036    -0.03491    -0.14095
  largest force 306.7 meV/Å
point 3
DAV:  18    -0.170130748976E+03    0.51400E-06   -0.84764E-07 10456   0.209E-02
   1 F= -.17013075E+03 E0= -.17013075E+03  d E =-.478950E-12  mag=    12.0000
  in kB      -6.62317    -7.98176   -10.41258     0.34595     0.36236    -0.07759
  largest force 226.7 meV/Å
point 4
DAV:  15    -0.170150255333E+03    0.37103E-06   -0.16643E-06 13072   0.216E-02
   1 F= -.17015026E+03 E0= -.17015026E+03  d E =-.327258E-17  mag=    12.0000
  in kB      -1.85640     4.87276    -0.88729    -0.07181    -0.02183    -0.32404
  largest force 69.7 meV/Å
point 5
DAV:  14    -0.170151409189E+03   -0.15047E-07   -0.32013E-07 10020   0.130E-02
   1 F= -.17015141E+03 E0= -.17015141E+03  d E =-.209394E-15  mag=    12.0000
  in kB      -2.72524     1.02843    -3.17304    -0.03364     0.09031     0.05007
  largest force 19.2 meV/Å
point 6
DAV:  14    -0.170151371793E+03   -0.27943E-07   -0.36169E-07  9532   0.118E-02
   1 F= -.17015137E+03 E0= -.17015137E+03  d E =-.126779E-15  mag=    12.0000
  in kB      -3.14702     1.07494    -3.58552     0.01673     0.10961    -0.18981
  largest force 11.9 meV/Å
point 7
DAV:  14    -0.170151428230E+03    0.54246E-07   -0.15025E-07  9792   0.817E-03
   1 F= -.17015143E+03 E0= -.17015143E+03  d E =-.668022E-15  mag=    12.0000
  in kB      -2.95944     1.83776    -3.08550    -0.06241     0.04676    -0.17061
  largest force 15.1 meV/Å
point 8
DAV:  14    -0.170151464265E+03   -0.34357E-07   -0.12702E-07  9516   0.791E-03
   1 F= -.17015146E+03 E0= -.17015146E+03  d E =-.919526E-14  mag=    12.0000
  in kB      -2.73780     1.53045    -2.96509     0.02601     0.12020    -0.16136
  largest force 9.7 meV/Å
point 9
DAV:  14    -0.170151470475E+03    0.64611E-08   -0.14769E-07  9200   0.880E-03
   1 F= -.17015147E+03 E0= -.17015147E+03  d E =-.684432E-14  mag=    12.0000
  in kB      -2.93856     1.32212    -3.22972    -0.05730     0.01875    -0.09903
  largest force 8.1 meV/Å
point 10
DAV:  14    -0.170151469692E+03    0.34597E-08   -0.16010E-07  8984   0.924E-03
   1 F= -.17015147E+03 E0= -.17015147E+03  d E =-.173758E-13  mag=    12.0000
  in kB      -2.96675     1.62059    -3.13059    -0.00509     0.16097    -0.12982
  largest force 9.8 meV/Å
point 11
DAV:  14    -0.170151448262E+03   -0.57014E-07   -0.32776E-07 10208   0.114E-02
   1 F= -.17015145E+03 E0= -.17015145E+03  d E =-.242586E-13  mag=    12.0000
  in kB      -2.80777     1.84631    -2.87341     0.01392    -0.08868    -0.24199
  largest force 15.1 meV/Å
point 12
DAV:  14    -0.170151493672E+03    0.64756E-08   -0.11256E-07  9872   0.782E-03
   1 F= -.17015149E+03 E0= -.17015149E+03  d E =-.507626E-13  mag=    12.0000
  in kB      -2.88180     1.36864    -3.13726    -0.06966     0.09038    -0.12474
  largest force 6.5 meV/Å
point 13
DAV:  14    -0.170151496947E+03   -0.40964E-08   -0.11129E-07  9012   0.727E-03
   1 F= -.17015150E+03 E0= -.17015150E+03  d E =-.482412E-13  mag=    12.0000
  in kB      -3.00198     1.43484    -3.20558     0.01318     0.01388    -0.07795
  largest force 7.8 meV/Å
point 14
DAV:  14    -0.170151501792E+03    0.39363E-08   -0.11540E-07  8648   0.755E-03
   1 F= -.17015150E+03 E0= -.17015150E+03  d E =-.688815E-13  mag=    12.0000
  in kB      -2.94755     1.58960    -3.08542    -0.04361     0.04156    -0.18233
  largest force 7.6 meV/Å
point 15
DAV:  14    -0.170151513892E+03   -0.93969E-08   -0.11041E-07  8244   0.791E-03
   1 F= -.17015151E+03 E0= -.17015151E+03  d E =-.938708E-13  mag=    12.0000
  in kB      -2.99303     1.37453    -3.20111    -0.02199     0.03781    -0.10793
  largest force 3.3 meV/Å
point 16
DAV:  14    -0.170151513960E+03   -0.30632E-08   -0.19291E-08  7968   0.299E-03
   1 F= -.17015151E+03 E0= -.17015151E+03  d E =-.104610E-12  mag=    12.0000
  in kB      -2.98081     1.38649    -3.19043    -0.02226     0.03775    -0.10728
  largest force 2.8 meV/Å
```

The last point's cell, positions and forces are:

```
  volume of cell :      250.72
      direct lattice vectors                 reciprocal lattice vectors
     5.470706000  0.000701300 -0.000334100     0.182804930 -0.104296265 -0.003337089
     2.725668500  4.777422500 -0.000503900    -0.000026842  0.209333192 -0.000122944
     0.178361200  0.005657400  9.593769800     0.000006365  0.000007363  0.104234190

 POSITION                                       TOTAL-FORCE (eV/Angst)
 -----------------------------------------------------------------------------------
      4.02561      0.46986      2.48095        -0.000121     -0.000623      0.000747
      3.44370      0.43208      1.42271        -0.000275     -0.000324      0.000003
      2.18814      1.42340      5.83797         0.000929      0.001951      0.000221
      5.37679      2.81272      2.94036        -0.000748     -0.000849     -0.000264
      7.09229      3.66355      8.05382         0.002685     -0.000027      0.000327
      2.61530      3.00243      3.65864        -0.000414      0.001591      0.000597
      6.01419      3.64564      5.50618        -0.002008     -0.000629      0.000714
      1.41208      0.50869      3.28754         0.001422      0.000899      0.000220
      2.71429      1.12483      8.42471        -0.000803     -0.001897      0.000671
      0.59067      0.47939      0.62535        -0.002178     -0.000420     -0.001754
      2.08331      2.78414      1.01817        -0.000206     -0.001819      0.001004
      5.46542      1.43613      7.68414         0.000217      0.002055     -0.001618
      4.84164      2.96977      0.29416         0.000209      0.000946     -0.000606
      4.93795      1.10550      5.09918         0.001136     -0.002058      0.000140
      3.72862      3.68640      1.97113         0.000051      0.001630     -0.000427
      3.82703      0.47298      6.76748         0.000212     -0.000481      0.000038
      6.61833      2.08916      9.14249        -0.000134     -0.000055     -0.000229
      6.49721      2.09057      4.39322         0.000027      0.000109      0.000216
 -----------------------------------------------------------------------------------
    total drift:                               -0.002722      0.003460     -0.002768
```

Strain 3 is ε₃ = 1%.

```
point 1
DAV:  26    -0.170141713331E+03   -0.78491E-06   -0.19312E-06 14272   0.198E-02
   1 F= -.17014171E+03 E0= -.17014171E+03  d E =-.103914E-24  mag=    11.9999
  in kB     -15.55565   -13.94622   -25.19897    -0.07539    -0.20076    -4.28119
  largest force 676.3 meV/Å
point 2
DAV:  14    -0.170151926110E+03   -0.68787E-06   -0.21914E-06 13952   0.203E-02
   1 F= -.17015193E+03 E0= -.17015193E+03  d E =-.393223E-21  mag=    12.0000
  in kB      -6.88514    -7.23982   -11.87479    -0.13989     0.05073    -0.70073
  largest force 70.0 meV/Å
point 3
DAV:   9    -0.170152034348E+03   -0.37347E-06   -0.27014E-06 15820   0.325E-02
   1 F= -.17015203E+03 E0= -.17015203E+03  d E =-.170227E-19  mag=    12.0000
  in kB      -7.55307    -7.96892   -12.44505    -0.02493     0.02125    -0.50926
  largest force 25.5 meV/Å
point 4
DAV:   9    -0.170152081151E+03   -0.46230E-06   -0.10742E-06 12576   0.352E-02
   1 F= -.17015208E+03 E0= -.17015208E+03  d E =-.248849E-19  mag=    12.0000
  in kB      -7.75437    -8.01110   -12.68137    -0.08431     0.17027    -0.52098
  largest force 14.8 meV/Å
point 5
DAV:  14    -0.170152107050E+03   -0.32884E-07   -0.12988E-07 10088   0.917E-03
   1 F= -.17015211E+03 E0= -.17015211E+03  d E =-.552618E-17  mag=    12.0000
  in kB      -7.58925    -7.79484   -12.48041    -0.10768    -0.02370    -0.58571
  largest force 11.4 meV/Å
point 6
DAV:  14    -0.170152123451E+03   -0.38668E-07   -0.15121E-07  9736   0.847E-03
   1 F= -.17015212E+03 E0= -.17015212E+03  d E =-.569915E-17  mag=    12.0000
  in kB      -7.54208    -7.80310   -12.44061    -0.08790     0.14744    -0.55726
  largest force 6.0 meV/Å
point 7
DAV:  14    -0.170152110411E+03    0.11190E-07   -0.11081E-07  9360   0.597E-03
   1 F= -.17015211E+03 E0= -.17015211E+03  d E =-.118145E-16  mag=    12.0000
  in kB      -7.60486    -7.84386   -12.50679    -0.07258     0.00818    -0.53130
  largest force 6.4 meV/Å
point 8
DAV:  14    -0.170152117383E+03   -0.11714E-08   -0.10780E-07  9712   0.703E-03
   1 F= -.17015212E+03 E0= -.17015212E+03  d E =-.973536E-15  mag=    12.0000
  in kB      -7.65526    -7.84081   -12.53339    -0.11962     0.06059    -0.55700
  largest force 7.8 meV/Å
point 9
DAV:  14    -0.170152132385E+03    0.17058E-07   -0.12939E-07  9268   0.827E-03
   1 F= -.17015213E+03 E0= -.17015213E+03  d E =-.493036E-14  mag=    12.0000
  in kB      -7.54565    -7.78648   -12.44096    -0.10218     0.07682    -0.57200
  largest force 4.8 meV/Å
point 10
DAV:  14    -0.170152115272E+03    0.11722E-07   -0.96499E-08  8688   0.651E-03
   1 F= -.17015212E+03 E0= -.17015212E+03  d E =-.247571E-12  mag=    12.0000
  in kB      -7.62867    -7.87325   -12.52618    -0.07728     0.08411    -0.52813
  largest force 4.4 meV/Å
point 11
DAV:  14    -0.170152130104E+03    0.86875E-08   -0.15111E-07  8912   0.832E-03
   1 F= -.17015213E+03 E0= -.17015213E+03  d E =-.816751E-12  mag=    12.0000
  in kB      -7.63875    -7.83324   -12.53703    -0.13319     0.06146    -0.52932
  largest force 4.1 meV/Å
point 12
DAV:  14    -0.170152124952E+03   -0.34161E-08   -0.13947E-07  8668   0.842E-03
   1 F= -.17015212E+03 E0= -.17015212E+03  d E =-.312075E-11  mag=    12.0000
  in kB      -7.59202    -7.82878   -12.48061    -0.08685     0.10083    -0.58655
  largest force 5.7 meV/Å
point 13
DAV:  14    -0.170152128814E+03   -0.26212E-07   -0.17204E-07  8572   0.997E-03
   1 F= -.17015213E+03 E0= -.17015213E+03  d E =-.262584E-11  mag=    12.0000
  in kB      -7.62491    -7.84526   -12.52457    -0.11092     0.09153    -0.53114
  largest force 3.6 meV/Å
point 14
DAV:  14    -0.170152128974E+03   -0.70686E-08   -0.26194E-08  8156   0.373E-03
   1 F= -.17015213E+03 E0= -.17015213E+03  d E =-.509493E-11  mag=    12.0000
  in kB      -7.61379    -7.83557   -12.51484    -0.11084     0.09173    -0.52880
  largest force 2.6 meV/Å
```

The last point's cell, positions and forces are:

```
  volume of cell :      255.79
      direct lattice vectors                 reciprocal lattice vectors
     5.470706000  0.000708400 -0.000337400     0.182804930 -0.103253302 -0.003304049
     2.725668500  4.825679300 -0.000508900    -0.000026843  0.207239860 -0.000121725
     0.178361200  0.005714500  9.689707500     0.000006364  0.000007289  0.103202168

 POSITION                                       TOTAL-FORCE (eV/Angst)
 -----------------------------------------------------------------------------------
      4.02547      0.47761      2.49666         0.002421      0.000638      0.000221
      3.44142      0.43301      1.43960        -0.001997     -0.000376     -0.001545
      2.20118      1.41116      5.85814        -0.000363     -0.000250     -0.000042
      5.36268      2.85625      3.00178         0.000737      0.000137     -0.000433
      7.02648      3.70041      8.14730        -0.000559      0.000690      0.000331
      2.60958      3.01055      3.66074         0.000617     -0.000119      0.000415
      6.07949      3.67720      5.55718         0.000344      0.000157     -0.000402
      1.37473      0.52328      3.31262         0.000697     -0.000338      0.000739
      2.70929      1.17469      8.47857        -0.000608     -0.000326     -0.001078
      0.62712      0.48742      0.63120         0.000312     -0.000565      0.000529
      2.09433      2.82302      1.00229         0.000607     -0.000787      0.000807
      5.45641      1.42741      7.79494        -0.001039      0.000705     -0.000098
      4.84554      2.97063      0.33485        -0.000521     -0.000063      0.000677
      4.94642      1.14805      5.17980        -0.000026      0.000440      0.000053
      3.72848      3.73230      1.99064        -0.000268      0.000327      0.000826
      3.82804      0.47154      6.83607        -0.000286     -0.000197     -0.000739
      6.61465      2.10816      9.24010         0.000093     -0.000036      0.000184
      6.50123      2.10997      4.43179        -0.000164     -0.000038     -0.000444
 -----------------------------------------------------------------------------------
    total drift:                               -0.000435     -0.003204      0.006285
```

Strain 3 reversed is ε₃ = −1%.

```
point 1
DAV:  28    -0.170141039836E+03    0.67292E-06   -0.83521E-07 12556   0.168E-02
   1 F= -.17014104E+03 E0= -.17014104E+03  d E =-.504069E-25  mag=    11.9998
  in kB       4.29308     2.56396    14.59618     0.08136     0.24198     4.74619
  largest force 718.6 meV/Å
point 2
DAV:  12    -0.170150174404E+03    0.85595E-06   -0.69007E-06 19916   0.399E-02
   1 F= -.17015017E+03 E0= -.17015017E+03  d E =-.456597E-18  mag=    12.0000
  in kB      -2.72463    -2.38301     2.55517    -0.09539     0.14837     0.91793
  largest force 92.4 meV/Å
point 3
DAV:  16    -0.170125534918E+03   -0.52380E-06   -0.24564E-06 14888   0.246E-02
   1 F= -.17012553E+03 E0= -.17012553E+03  d E =-.349281E-18  mag=    12.0000
  in kB     -15.72867   -14.65276   -13.50087    -0.48899     0.59002    -0.60623
  largest force 190.4 meV/Å
point 4
DAV:  15    -0.170148524547E+03   -0.24052E-06   -0.11494E-06 12384   0.195E-02
   1 F= -.17014852E+03 E0= -.17014852E+03  d E =-.676113E-20  mag=    12.0000
  in kB      -7.44637    -6.74136    -3.08438    -0.07362     0.05769     0.32079
  largest force 28.5 meV/Å
point 5
DAV:  14    -0.170149821364E+03   -0.72683E-07   -0.41993E-07 10708   0.154E-02
   1 F= -.17014982E+03 E0= -.17014982E+03  d E =-.351964E-16  mag=    12.0000
  in kB      -6.25782    -5.76224    -1.63028    -0.11453     0.16358     0.38683
  largest force 24.9 meV/Å
point 6
DAV:  14    -0.170150126972E+03    0.17139E-07   -0.78965E-08  9068   0.598E-03
   1 F= -.17015013E+03 E0= -.17015013E+03  d E =-.165070E-15  mag=    12.0000
  in kB      -6.02645    -5.51667    -1.41197    -0.10193     0.13776     0.32622
  largest force 18.3 meV/Å
point 7
DAV:  14    -0.170150312513E+03   -0.16349E-07   -0.12182E-07  9332   0.703E-03
   1 F= -.17015031E+03 E0= -.17015031E+03  d E =-.180567E-14  mag=    12.0000
  in kB      -5.86159    -5.35825    -1.30372    -0.09788     0.13275     0.27053
  largest force 28.3 meV/Å
point 8
DAV:  14    -0.170150559939E+03   -0.95679E-08   -0.16496E-07  9088   0.870E-03
   1 F= -.17015056E+03 E0= -.17015056E+03  d E =-.434999E-14  mag=    12.0000
  in kB      -5.43967    -4.91160    -0.83550    -0.06223     0.15352     0.31091
  largest force 32.3 meV/Å
point 9
DAV:  14    -0.170151043096E+03   -0.81196E-07   -0.45632E-07  9968   0.145E-02
   1 F= -.17015104E+03 E0= -.17015104E+03  d E =-.464164E-13  mag=    12.0000
  in kB      -4.33021    -4.05665     0.84817    -0.03066     0.08634     0.60707
  largest force 17.7 meV/Å
point 10
DAV:  14    -0.170151043324E+03   -0.65280E-07   -0.45465E-07  9916   0.128E-02
   1 F= -.17015104E+03 E0= -.17015104E+03  d E =-.195481E-13  mag=    12.0000
  in kB      -4.37059    -3.97698     0.89111    -0.01086     0.25972     0.75529
  largest force 16.7 meV/Å
point 11
DAV:  14    -0.170151056189E+03    0.17246E-06   -0.44568E-07  9936   0.150E-02
   1 F= -.17015106E+03 E0= -.17015106E+03  d E =-.115073E-13  mag=    12.0000
  in kB      -4.39949    -3.94527     0.72478    -0.09442    -0.08824     0.65696
  largest force 12.2 meV/Å
point 12
DAV:  14    -0.170151121696E+03   -0.27198E-07   -0.50229E-07  9952   0.154E-02
   1 F= -.17015112E+03 E0= -.17015112E+03  d E =-.793270E-13  mag=    12.0000
  in kB      -4.04353    -3.76826     1.08599    -0.06485     0.18638     0.46677
  largest force 14.8 meV/Å
point 13
DAV:  14    -0.170151156583E+03   -0.19594E-07   -0.15017E-07  9712   0.929E-03
   1 F= -.17015116E+03 E0= -.17015116E+03  d E =-.760780E-13  mag=    12.0000
  in kB      -3.90560    -3.61125     1.37837    -0.02822     0.03153     0.74171
  largest force 7.6 meV/Å
point 14
DAV:  14    -0.170151168376E+03   -0.44492E-08   -0.14266E-07  8600   0.892E-03
   1 F= -.17015117E+03 E0= -.17015117E+03  d E =-.400439E-13  mag=    12.0000
  in kB      -4.01951    -3.69727     1.20482    -0.10193     0.06077     0.63877
  largest force 6.0 meV/Å
point 15
DAV:  14    -0.170151173601E+03   -0.14537E-07   -0.15149E-07  8896   0.951E-03
   1 F= -.17015117E+03 E0= -.17015117E+03  d E =-.658005E-13  mag=    12.0000
  in kB      -3.94116    -3.67823     1.27104    -0.00102     0.05589     0.60078
  largest force 6.3 meV/Å
point 16
DAV:  14    -0.170151177645E+03   -0.18772E-08   -0.12952E-07  9160   0.830E-03
   1 F= -.17015118E+03 E0= -.17015118E+03  d E =-.996769E-13  mag=    12.0000
  in kB      -3.80936    -3.57836     1.43464    -0.10085     0.05790     0.69112
  largest force 6.6 meV/Å
point 17
DAV:  14    -0.170151183309E+03   -0.14054E-07   -0.15418E-07  8448   0.893E-03
   1 F= -.17015118E+03 E0= -.17015118E+03  d E =-.525554E-13  mag=    12.0000
  in kB      -3.92774    -3.62687     1.31236    -0.05378     0.04585     0.64118
  largest force 6.6 meV/Å
point 18
DAV:  14    -0.170151187551E+03   -0.71850E-08   -0.99623E-08  8260   0.754E-03
   1 F= -.17015119E+03 E0= -.17015119E+03  d E =-.648801E-13  mag=    12.0000
  in kB      -3.87857    -3.61795     1.35880    -0.07749     0.05371     0.64080
  largest force 2.4 meV/Å
point 19
DAV:  14    -0.170151187609E+03   -0.24156E-08   -0.17182E-08  7948   0.280E-03
   1 F= -.17015119E+03 E0= -.17015119E+03  d E =-.648164E-13  mag=    12.0000
  in kB      -3.88631    -3.62485     1.35239    -0.07716     0.05376     0.64066
  largest force 1.8 meV/Å
```

The last point's cell, positions and forces are:

```
  volume of cell :      250.72
      direct lattice vectors                 reciprocal lattice vectors
     5.470706000  0.000708400 -0.000330800     0.182804930 -0.103253302 -0.003370797
     2.725668500  4.825679300 -0.000498900    -0.000026843  0.207239860 -0.000124185
     0.178361200  0.005714500  9.497832100     0.000006366  0.000007290  0.105287061

 POSITION                                       TOTAL-FORCE (eV/Angst)
 -----------------------------------------------------------------------------------
      4.02412      0.47273      2.46072        -0.000789     -0.000385     -0.000721
      3.44452      0.43031      1.40151         0.000075     -0.000934      0.000936
      2.18676      1.43019      5.78572        -0.000051     -0.000435     -0.000699
      5.37393      2.84300      2.90312        -0.000421     -0.001613     -0.000592
      7.10002      3.69107      7.97117        -0.000443      0.001118      0.000642
      2.61480      3.04053      3.63636        -0.000056      0.000475     -0.000020
      6.00667      3.67105      5.45873         0.001384     -0.000005      0.000225
      1.41412      0.52751      3.24935         0.000219     -0.001272      0.001237
      2.72201      1.14148      8.34897         0.000221      0.001114     -0.000633
      0.58711      0.49266      0.61768        -0.000057      0.000405      0.000023
      2.08482      2.80891      1.02016        -0.000248     -0.000648      0.000462
      5.46887      1.44572      7.59803         0.000791     -0.000540     -0.000006
      4.84096      3.00285      0.27996        -0.000547      0.000320     -0.001116
      4.93168      1.11989      5.03806        -0.000242      0.001140      0.000172
      3.72789      3.73728      1.95160         0.000278      0.000191     -0.000487
      3.82854      0.46423      6.69998         0.000080      0.000335      0.000330
      6.62051      2.11039      9.05050        -0.000323      0.000157     -0.000216
      6.49524      2.11287      4.35049         0.000128      0.000577      0.000464
 -----------------------------------------------------------------------------------
    total drift:                                0.003178      0.001512     -0.003511
```

Strain 4 is ε₄ = 1.5%.

```
point 1
DAV:  28    -0.170143444644E+03   -0.36527E-06   -0.38923E-07 11940   0.174E-02
   1 F= -.17014344E+03 E0= -.17014344E+03  d E =-.121921E-36  mag=    11.9998
  in kB      -5.91102    -5.56988    -5.95334     1.25413   -11.72660    -0.06227
  largest force 164.0 meV/Å
point 2
DAV:  18    -0.170148526587E+03    0.35140E-06   -0.60055E-07 12296   0.161E-02
   1 F= -.17014853E+03 E0= -.17014853E+03  d E =-.436666E-13  mag=    12.0000
  in kB      -7.10945    -7.00894    -7.03645    -0.68617    -3.90632    -0.31867
  largest force 38.1 meV/Å
point 3
DAV:  18    -0.170150653348E+03   -0.14550E-06   -0.90464E-07 12072   0.261E-02
   1 F= -.17015065E+03 E0= -.17015065E+03  d E =-.271642E-88  mag=    12.0000
  in kB      -4.90711    -4.76943    -4.76210    -0.87129    -4.76249    -0.07353
  largest force 37.7 meV/Å
point 4
DAV:  12    -0.170151274610E+03   -0.23890E-06   -0.79169E-07 11900   0.201E-02
   1 F= -.17015127E+03 E0= -.17015127E+03  d E =-.288263E-89  mag=    12.0000
  in kB      -5.64277    -5.64522    -5.57833    -0.54089    -5.33189    -0.10462
  largest force 13.4 meV/Å
point 5
DAV:  14    -0.170151289687E+03    0.10892E-07   -0.12915E-07  9932   0.795E-03
   1 F= -.17015129E+03 E0= -.17015129E+03  d E =-.126534E-20  mag=    12.0000
  in kB      -6.01460    -5.94992    -5.98979    -0.44250    -5.13731    -0.13224
  largest force 16.2 meV/Å
point 6
DAV:  14    -0.170151437971E+03    0.60041E-07   -0.17494E-07  9796   0.972E-03
   1 F= -.17015144E+03 E0= -.17015144E+03  d E =-.656870E-19  mag=    12.0000
  in kB      -5.92272    -5.80448    -5.94780    -0.51228    -5.04474    -0.19436
  largest force 20.7 meV/Å
point 7
DAV:  14    -0.170151519592E+03    0.66248E-08   -0.12563E-07  9824   0.798E-03
   1 F= -.17015152E+03 E0= -.17015152E+03  d E =-.119619E-15  mag=    12.0000
  in kB      -5.72317    -5.68346    -5.69276    -0.54302    -5.13102    -0.15456
  largest force 18.6 meV/Å
point 8
DAV:  14    -0.170151643623E+03    0.43183E-07   -0.16934E-07  9960   0.893E-03
   1 F= -.17015164E+03 E0= -.17015164E+03  d E =-.483334E-14  mag=    12.0000
  in kB      -5.64968    -5.56948    -5.62605    -0.63239    -5.00670    -0.14263
  largest force 19.1 meV/Å
point 9
DAV:  14    -0.170151654062E+03   -0.18699E-08   -0.14676E-07  8932   0.799E-03
   1 F= -.17015165E+03 E0= -.17015165E+03  d E =-.570986E-13  mag=    12.0000
  in kB      -5.79114    -5.74152    -5.77589    -0.57520    -5.04461    -0.15022
  largest force 13.2 meV/Å
point 10
DAV:  14    -0.170151737251E+03   -0.24993E-08   -0.15587E-07  9928   0.832E-03
   1 F= -.17015174E+03 E0= -.17015174E+03  d E =-.499906E-12  mag=    12.0000
  in kB      -5.78871    -5.79042    -5.80946    -0.60257    -5.09735    -0.17591
  largest force 13.0 meV/Å
point 11
DAV:  14    -0.170151721348E+03    0.47767E-08   -0.14076E-07  9128   0.864E-03
   1 F= -.17015172E+03 E0= -.17015172E+03  d E =-.406644E-11  mag=    12.0000
  in kB      -5.65125    -5.64000    -5.57517    -0.59468    -4.98066    -0.09607
  largest force 6.8 meV/Å
point 12
DAV:  14    -0.170151765024E+03   -0.22774E-08   -0.12634E-07  8728   0.867E-03
   1 F= -.17015177E+03 E0= -.17015177E+03  d E =-.120870E-10  mag=    12.0000
  in kB      -5.68215    -5.66813    -5.61654    -0.61799    -4.95137    -0.11284
  largest force 3.5 meV/Å
point 13
DAV:  14    -0.170151765078E+03   -0.22628E-08   -0.21887E-08  8256   0.337E-03
   1 F= -.17015177E+03 E0= -.17015177E+03  d E =-.108244E-74  mag=    12.0000
  in kB      -5.67944    -5.66460    -5.61215    -0.61753    -4.95284    -0.11271
  largest force 4.1 meV/Å
```

The last point's cell, positions and forces are:

```
  volume of cell :      253.24
      direct lattice vectors                 reciprocal lattice vectors
     5.470706000  0.000705900 -0.000328800     0.182804931 -0.103234081 -0.002562833
     2.725668500  4.825675500  0.035688700    -0.000026843  0.207252441 -0.001677337
     0.178361200  0.077667800  9.593812700     0.000006365 -0.000774511  0.104239998

 POSITION                                       TOTAL-FORCE (eV/Angst)
 -----------------------------------------------------------------------------------
      4.01201      0.53420      2.47397        -0.001753      0.002029     -0.003143
      3.43461      0.41246      1.41953         0.000946     -0.000103      0.001278
      2.17713      1.41576      5.83343         0.000232     -0.001526     -0.001701
      5.37913      2.90243      2.97617         0.000927      0.001252      0.000769
      7.09532      3.76755      8.09343         0.000017      0.001319      0.002030
      2.62397      3.04411      3.67287        -0.000498      0.000709      0.000997
      6.08269      3.70461      5.53956         0.000302     -0.000946      0.002444
      1.37052      0.56033      3.27876         0.000097      0.000192     -0.001413
      2.70687      1.21434      8.42234         0.000291      0.000570     -0.000535
      0.58716      0.48132      0.62122         0.001146     -0.000932     -0.001005
      2.09646      2.79500      1.03537        -0.000236     -0.000479      0.001185
      5.45233      1.53364      7.70785         0.000787     -0.000695     -0.000902
      4.85202      2.99222      0.33116        -0.001574     -0.001038      0.000753
      4.92326      1.18794      5.11689         0.001174     -0.001412     -0.002076
      3.72786      3.74670      1.99793        -0.000852      0.000642      0.001105
      3.83192      0.51947      6.77769         0.000144      0.000035      0.000181
      6.61926      2.17880      9.16193        -0.000482     -0.000034     -0.000333
      6.50005      2.14133      4.40716        -0.000668      0.000418      0.000366
 -----------------------------------------------------------------------------------
    total drift:                               -0.000072     -0.002231     -0.001362
```

Strain 4 reversed is ε₄ = −1.5%.

```
point 1
DAV:  28    -0.170143380003E+03    0.38646E-06   -0.34275E-07 11988   0.180E-02
   1 F= -.17014338E+03 E0= -.17014338E+03  d E =-.715969E-45  mag=    11.9998
  in kB      -5.79622    -5.75032    -5.30825    -1.25288    11.74267     0.13515
  largest force 167.8 meV/Å
point 2
DAV:  19    -0.170147892077E+03   -0.53596E-06   -0.72835E-07 12032   0.219E-02
   1 F= -.17014789E+03 E0= -.17014789E+03  d E =-.577184E-12  mag=    12.0000
  in kB      -7.28830    -6.81324    -6.87108     0.16114     3.70696     0.01222
  largest force 41.2 meV/Å
point 3
DAV:  23    -0.170150323985E+03    0.83879E-06   -0.13651E-06 12696   0.191E-02
   1 F= -.17015032E+03 E0= -.17015032E+03  d E =-.137382E-91  mag=    12.0000
  in kB      -5.03243    -4.86813    -4.89213     0.73741     5.07732     0.04698
  largest force 36.6 meV/Å
point 4
DAV:  11    -0.170150856233E+03    0.72478E-06   -0.59727E-06 19304   0.424E-02
   1 F= -.17015086E+03 E0= -.17015086E+03  d E =-.345441E-21  mag=    12.0000
  in kB      -5.93113    -5.85771    -5.74279     0.31000     5.51931     0.02569
  largest force 8.9 meV/Å
point 5
DAV:  14    -0.170150802528E+03    0.51376E-07   -0.16235E-07 10156   0.890E-03
   1 F= -.17015080E+03 E0= -.17015080E+03  d E =-.115998E-17  mag=    12.0000
  in kB      -6.15387    -6.08545    -5.98618     0.39812     5.21883     0.01092
  largest force 11.4 meV/Å
point 6
DAV:  14    -0.170150931292E+03    0.24214E-07   -0.10881E-07  9656   0.750E-03
   1 F= -.17015093E+03 E0= -.17015093E+03  d E =-.513610E-16  mag=    12.0000
  in kB      -6.09918    -5.90987    -5.95210     0.39368     5.14378    -0.00673
  largest force 14.0 meV/Å
point 7
DAV:  14    -0.170151032135E+03    0.12664E-07   -0.20259E-07  9784   0.946E-03
   1 F= -.17015103E+03 E0= -.17015103E+03  d E =-.333081E-14  mag=    12.0000
  in kB      -5.96147    -5.81586    -5.78624     0.44693     5.31831    -0.01851
  largest force 10.6 meV/Å
point 8
DAV:  14    -0.170151072594E+03   -0.10696E-07   -0.14266E-07  9200   0.799E-03
   1 F= -.17015107E+03 E0= -.17015107E+03  d E =-.226809E-12  mag=    12.0000
  in kB      -5.95087    -5.75818    -5.76564     0.40438     5.14453    -0.00287
  largest force 14.0 meV/Å
point 9
DAV:  14    -0.170151152482E+03    0.21322E-07   -0.15514E-07  9352   0.872E-03
   1 F= -.17015115E+03 E0= -.17015115E+03  d E =-.121296E-11  mag=    12.0000
  in kB      -5.99708    -5.79814    -5.86297     0.46056     5.15110    -0.03883
  largest force 14.1 meV/Å
point 10
DAV:  14    -0.170151125378E+03   -0.23138E-08   -0.19511E-07  9648   0.943E-03
   1 F= -.17015113E+03 E0= -.17015113E+03  d E =-.159895E-75  mag=    12.0000
  in kB      -5.92759    -5.82051    -5.77555     0.34339     5.23645     0.01526
  largest force 13.2 meV/Å
point 11
DAV:  14    -0.170151184465E+03   -0.19318E-07   -0.14037E-07  9292   0.786E-03
   1 F= -.17015118E+03 E0= -.17015118E+03  d E =-.669819E-74  mag=    12.0000
  in kB      -5.80315    -5.68206    -5.59355     0.42041     5.14316     0.00902
  largest force 6.9 meV/Å
point 12
DAV:  14    -0.170151215274E+03    0.10841E-08   -0.15532E-07  9476   0.882E-03
   1 F= -.17015122E+03 E0= -.17015122E+03  d E =-.173104E-73  mag=    12.0000
  in kB      -5.96249    -5.76969    -5.78873     0.40445     5.12686     0.00661
  largest force 12.5 meV/Å
point 13
DAV:  14    -0.170151217936E+03   -0.22555E-08   -0.17204E-07  8400   0.977E-03
   1 F= -.17015122E+03 E0= -.17015122E+03  d E =-.159878E-72  mag=    12.0000
  in kB      -5.92644    -5.79984    -5.75517     0.41692     5.13564    -0.01098
  largest force 8.5 meV/Å
point 14
DAV:  14    -0.170151261017E+03   -0.17058E-07   -0.98086E-08  8676   0.679E-03
   1 F= -.17015126E+03 E0= -.17015126E+03  d E =-.495762E-72  mag=    12.0000
  in kB      -5.85987    -5.74575    -5.66958     0.42211     5.10272     0.00095
  largest force 7.7 meV/Å
point 15
DAV:  14    -0.170151267164E+03   -0.13060E-07   -0.90977E-08  8584   0.737E-03
   1 F= -.17015127E+03 E0= -.17015127E+03  d E =-.198408E-72  mag=    12.0000
  in kB      -5.91778    -5.80507    -5.67796     0.45715     5.11082     0.02541
  largest force 11.3 meV/Å
point 16
DAV:  14    -0.170151292768E+03   -0.77889E-08   -0.91579E-08  8516   0.641E-03
   1 F= -.17015129E+03 E0= -.17015129E+03  d E =-.220554E-72  mag=    12.0000
  in kB      -5.95100    -5.81461    -5.73146     0.48529     5.08987     0.01652
  largest force 7.9 meV/Å
point 17
DAV:  14    -0.170151345332E+03   -0.25357E-08   -0.14819E-07  8796   0.852E-03
   1 F= -.17015135E+03 E0= -.17015135E+03  d E =-.286372E-72  mag=    12.0000
  in kB      -5.93745    -5.81136    -5.72520     0.54298     5.07035    -0.00233
  largest force 5.5 meV/Å
point 18
DAV:  14    -0.170151345399E+03    0.51223E-08   -0.25560E-08  8244   0.307E-03
   1 F= -.17015135E+03 E0= -.17015135E+03  d E =-.336045E-72  mag=    12.0000
  in kB      -5.93084    -5.80467    -5.71760     0.54209     5.07145    -0.00236
  largest force 5.7 meV/Å
```

The last point's cell, positions and forces are:

```
  volume of cell :      253.24
      direct lattice vectors                 reciprocal lattice vectors
     5.470706000  0.000710900 -0.000339400     0.182804930 -0.103284139 -0.004111721
     2.725668500  4.825683100 -0.036696500    -0.000026843  0.207250595  0.001431437
     0.178361200 -0.066238800  9.593726900     0.000006364  0.000789090  0.104240109

 POSITION                                       TOTAL-FORCE (eV/Angst)
 -----------------------------------------------------------------------------------
      4.03591      0.41671      2.48571         0.002754     -0.000508      0.004924
      3.45463      0.46038      1.42733        -0.002018      0.002169     -0.003192
      2.20278      1.42135      5.81403        -0.000534     -0.000723     -0.000025
      5.36177      2.79370      2.92378         0.000720     -0.000102     -0.001005
      7.02814      3.62260      8.02289        -0.000340      0.000154     -0.001027
      2.60456      2.99872      3.62296         0.000187     -0.000983      0.000148
      6.00870      3.64727      5.46962         0.000304     -0.000563     -0.000188
      1.41654      0.48429      3.28877         0.000978     -0.000964     -0.000284
      2.72806      1.10473      8.40732        -0.000334     -0.000641      0.000009
      0.62808      0.50061      0.63122         0.001056      0.000800      0.000745
      2.08047      2.84044      0.98592         0.000722      0.001144     -0.000265
      5.47677      1.33227      7.68577        -0.001079      0.000064      0.001211
      4.83310      2.98240      0.27957         0.000586      0.001161      0.000297
      4.94751      1.09055      5.10063        -0.000746      0.000395      0.000586
      3.72982      3.71914      1.94334         0.000235     -0.000729     -0.001954
      3.82332      0.41871      6.75774        -0.001975     -0.000202      0.000294
      6.61584      2.03915      9.12843        -0.000296      0.000627      0.000051
      6.49655      2.08006      4.37410        -0.000218     -0.001097     -0.000327
 -----------------------------------------------------------------------------------
    total drift:                                0.000583     -0.000047     -0.006948
```

Strain 5 is ε₅ = 1.5%.

```
point 1
DAV:  29    -0.170141180766E+03    0.45447E-06   -0.79881E-07 12524   0.277E-02
   1 F= -.17014118E+03 E0= -.17014118E+03  d E =-.217759E-35  mag=    11.9999
  in kB      -5.43463    -4.71419   -12.20957    -0.05997    -0.08116   -13.70820
  largest force 576.1 meV/Å
point 2
DAV:  15    -0.170148679894E+03   -0.19327E-06   -0.45951E-07 10904   0.172E-02
   1 F= -.17014868E+03 E0= -.17014868E+03  d E =-.697645E-15  mag=    12.0000
  in kB      -5.19549    -5.64308    -7.04029    -0.16132    -0.09497    -7.28975
  largest force 49.4 meV/Å
point 3
DAV:   9    -0.170148866976E+03   -0.36442E-06   -0.55703E-07 11780   0.208E-02
   1 F= -.17014887E+03 E0= -.17014887E+03  d E =-.200717E-91  mag=    12.0000
  in kB      -5.28751    -5.71753    -6.52831    -0.15193     0.00556    -6.93922
  largest force 13.9 meV/Å
point 4
DAV:   9    -0.170148887403E+03   -0.50471E-06   -0.45481E-07 11436   0.191E-02
   1 F= -.17014889E+03 E0= -.17014889E+03  d E =-.589032E-18  mag=    12.0000
  in kB      -5.30780    -5.58371    -6.53988    -0.09920    -0.06232    -7.00214
  largest force 11.1 meV/Å
point 5
DAV:  14    -0.170148869116E+03    0.17622E-07   -0.16587E-07  9780   0.837E-03
   1 F= -.17014887E+03 E0= -.17014887E+03  d E =-.115375E-14  mag=    12.0000
  in kB      -5.25258    -5.66429    -6.66439    -0.15868     0.05438    -7.13409
  largest force 6.6 meV/Å
point 6
DAV:  14    -0.170148917138E+03    0.20213E-07   -0.17848E-07 10080   0.890E-03
   1 F= -.17014892E+03 E0= -.17014892E+03  d E =-.992171E-15  mag=    12.0000
  in kB      -5.09345    -5.58939    -6.53836    -0.13690    -0.03831    -7.23648
  largest force 7.1 meV/Å
point 7
DAV:  14    -0.170148913500E+03   -0.13744E-07   -0.15136E-07  9640   0.948E-03
   1 F= -.17014891E+03 E0= -.17014891E+03  d E =-.277754E-14  mag=    12.0000
  in kB      -5.21096    -5.58507    -6.52100    -0.09517     0.07563    -7.09764
  largest force 6.5 meV/Å
point 8
DAV:  14    -0.170148903691E+03    0.14021E-07   -0.14031E-07  9552   0.789E-03
   1 F= -.17014890E+03 E0= -.17014890E+03  d E =-.564830E-14  mag=    12.0000
  in kB      -5.21711    -5.61078    -6.52849    -0.20423    -0.06225    -7.11577
  largest force 5.9 meV/Å
point 9
DAV:  14    -0.170148922320E+03    0.39581E-08   -0.10300E-07  9872   0.808E-03
   1 F= -.17014892E+03 E0= -.17014892E+03  d E =-.110668E-13  mag=    12.0000
  in kB      -5.11433    -5.59130    -6.53444    -0.12131     0.08660    -7.27293
  largest force 4.7 meV/Å
point 10
DAV:  14    -0.170148923106E+03   -0.16524E-07   -0.12013E-07  8776   0.839E-03
   1 F= -.17014892E+03 E0= -.17014892E+03  d E =-.147974E-13  mag=    12.0000
  in kB      -5.18663    -5.62413    -6.54696    -0.13200     0.00558    -7.14944
  largest force 5.6 meV/Å
point 11
DAV:  14    -0.170148936587E+03   -0.50932E-10   -0.11584E-07  8868   0.807E-03
   1 F= -.17014894E+03 E0= -.17014894E+03  d E =-.180412E-13  mag=    12.0000
  in kB      -5.13662    -5.52229    -6.46591    -0.16036     0.07262    -7.18167
  largest force 4.8 meV/Å
point 12
DAV:  14    -0.170148918585E+03   -0.74870E-08   -0.82529E-08  9244   0.614E-03
   1 F= -.17014892E+03 E0= -.17014892E+03  d E =-.514098E-13  mag=    12.0000
  in kB      -5.19160    -5.66391    -6.56089    -0.10878     0.04389    -7.23340
  largest force 5.0 meV/Å
point 13
DAV:  14    -0.170148929909E+03   -0.17972E-07   -0.15178E-07  8744   0.903E-03
   1 F= -.17014893E+03 E0= -.17014893E+03  d E =-.381450E-13  mag=    12.0000
  in kB      -5.16766    -5.60935    -6.56524    -0.14372     0.03933    -7.18341
  largest force 4.9 meV/Å
point 14
DAV:  14    -0.170148929992E+03   -0.30304E-08   -0.22506E-08  8288   0.368E-03
   1 F= -.17014893E+03 E0= -.17014893E+03  d E =-.560794E-13  mag=    12.0000
  in kB      -5.15927    -5.60290    -6.55840    -0.14330     0.03998    -7.18128
  largest force 3.0 meV/Å
```

The last point's cell, positions and forces are:

```
  volume of cell :      253.24
      direct lattice vectors                 reciprocal lattice vectors
     5.470703500  0.000708400  0.040696200     0.182840243 -0.103253301 -0.004708392
     2.725664700  4.825679300  0.019938600    -0.000025922  0.207239860 -0.000122748
     0.250314500  0.005714500  9.595107500    -0.000775435  0.000007290  0.104240006

 POSITION                                       TOTAL-FORCE (eV/Angst)
 -----------------------------------------------------------------------------------
      4.03791      0.48554      2.50554         0.000417     -0.000274     -0.002488
      3.45923      0.43995      1.44574        -0.001000     -0.001278      0.002572
      2.23053      1.41171      5.82526         0.000111      0.000964     -0.000457
      5.39108      2.85597      3.00823        -0.000031     -0.000866     -0.000307
      7.13656      3.68835      8.09815        -0.000159      0.000149      0.000331
      2.63713      3.03422      3.66470         0.000470      0.001146     -0.000466
      6.07002      3.66425      5.57012         0.000109      0.000948     -0.000814
      1.41707      0.53035      3.28262        -0.000029      0.000243     -0.000113
      2.78767      1.15217      8.43153        -0.000202     -0.001286     -0.000215
      0.61591      0.49389      0.63724        -0.000811     -0.000275     -0.000092
      2.09542      2.82246      1.01292         0.000970     -0.001295      0.000761
      5.52821      1.42781      7.75005         0.000021      0.000091      0.000378
      4.84643      2.99299      0.34873        -0.000612      0.000349     -0.000351
      4.96956      1.12455      5.14708         0.000497      0.000358      0.000606
      3.74300      3.73511      1.99972        -0.000273      0.000888      0.000361
      3.87923      0.46337      6.79633         0.000111      0.000225      0.000002
      6.68967      2.10907      9.19327         0.000730     -0.000150      0.000526
      6.52750      2.11093      4.44200        -0.000320      0.000063     -0.000235
 -----------------------------------------------------------------------------------
    total drift:                                0.000362      0.000611     -0.002001
```

Strain 5 reversed is ε₅ = −1.5%.

```
point 1
DAV:  29    -0.170140775538E+03    0.10058E-06   -0.34200E-07 11164   0.120E-02
   1 F= -.17014078E+03 E0= -.17014078E+03  d E =-.833169E-21  mag=    11.9999
  in kB      -5.89417    -6.88210     1.29484     0.06149     0.11069    13.93341
  largest force 612.4 meV/Å
point 2
DAV:  14    -0.170148275097E+03   -0.39127E-06   -0.19163E-06 13372   0.185E-02
   1 F= -.17014828E+03 E0= -.17014828E+03  d E =-.267457E-20  mag=    12.0000
  in kB      -6.78477    -6.40451    -4.66751     0.01011     0.09924     6.99679
  largest force 69.7 meV/Å
point 3
DAV:  13    -0.170148751991E+03   -0.35303E-07   -0.54705E-07 11892   0.188E-02
   1 F= -.17014875E+03 E0= -.17014875E+03  d E =-.256205E-11  mag=    12.0000
  in kB      -6.27871    -5.54706    -4.87040    -0.20755     0.27295     6.84693
  largest force 30.0 meV/Å
point 4
DAV:   9    -0.170148822466E+03    0.21821E-06   -0.93588E-07 13008   0.234E-02
   1 F= -.17014882E+03 E0= -.17014882E+03  d E =-.481419E-11  mag=    12.0000
  in kB      -6.40781    -5.68366    -4.77652    -0.06763     0.11729     7.11236
  largest force 13.3 meV/Å
point 5
DAV:  14    -0.170148859947E+03    0.47388E-07   -0.14480E-07 10040   0.846E-03
   1 F= -.17014886E+03 E0= -.17014886E+03  d E =-.118072E-10  mag=    12.0000
  in kB      -6.44676    -5.86146    -4.61793    -0.05220     0.31971     7.18408
  largest force 14.0 meV/Å
point 6
DAV:  14    -0.170148881086E+03    0.18117E-07   -0.11473E-07  9696   0.850E-03
   1 F= -.17014888E+03 E0= -.17014888E+03  d E =-.917631E-75  mag=    12.0000
  in kB      -6.40888    -5.76150    -4.70651    -0.10529     0.07955     7.06596
  largest force 6.6 meV/Å
point 7
DAV:  14    -0.170148879932E+03    0.18455E-07   -0.12534E-07  9024   0.774E-03
   1 F= -.17014888E+03 E0= -.17014888E+03  d E =-.275111E-72  mag=    12.0000
  in kB      -6.43461    -5.76943    -4.75797    -0.08079     0.22053     7.03846
  largest force 5.6 meV/Å
point 8
DAV:  14    -0.170148886432E+03    0.11449E-07   -0.13995E-07  8840   0.865E-03
   1 F= -.17014889E+03 E0= -.17014889E+03  d E =-.100589E-70  mag=    12.0000
  in kB      -6.46035    -5.85725    -4.73234    -0.05289     0.14088     7.06294
  largest force 5.9 meV/Å
point 9
DAV:  14    -0.170148885619E+03   -0.17695E-07   -0.13528E-07  8492   0.861E-03
   1 F= -.17014889E+03 E0= -.17014889E+03  d E =-.368568E-69  mag=    12.0000
  in kB      -6.45707    -5.81116    -4.76224    -0.07967     0.16274     7.07824
  largest force 5.1 meV/Å
point 10
DAV:  14    -0.170148885726E+03   -0.31359E-08   -0.21747E-08  8268   0.344E-03
   1 F= -.17014889E+03 E0= -.17014889E+03  d E =-.741081E-66  mag=    12.0000
  in kB      -6.44536    -5.80209    -4.75288    -0.07846     0.16185     7.07958
  largest force 3.5 meV/Å
```

The last point's cell, positions and forces are:

```
  volume of cell :      253.24
      direct lattice vectors                 reciprocal lattice vectors
     5.470708500  0.000708400 -0.041364400     0.182790184 -0.103253303 -0.001966162
     2.725672300  4.825679300 -0.020946400    -0.000027767  0.207239860 -0.000123151
     0.106407900  0.005714500  9.592432100     0.000788166  0.000007289  0.104240101

 POSITION                                       TOTAL-FORCE (eV/Angst)
 -----------------------------------------------------------------------------------
      4.01143      0.46658      2.45167        -0.001255     -0.000224     -0.000609
      3.42841      0.42561      1.39400        -0.000044     -0.001400      0.001295
      2.15316      1.42697      5.82051         0.000795      0.001901     -0.000528
      5.34824      2.84333      2.89444        -0.000635     -0.000900      0.000576
      6.99336      3.70403      8.02182        -0.000403      0.000498     -0.000394
      2.58813      3.01695      3.63530         0.001036     -0.000883     -0.000551
      6.01511      3.68227      5.44726         0.000205      0.001236     -0.000537
      1.37311      0.51939      3.27929        -0.000510     -0.000384      0.000975
      2.64448      1.16329      8.39811         0.000347      0.000509     -0.000026
      0.59764      0.48646      0.61229        -0.000888     -0.000340     -0.000488
      2.08173      2.80883      1.01194         0.000024     -0.000489     -0.000132
      5.39862      1.44738      7.64118         0.000732      0.000966     -0.000648
      4.83916      2.98178      0.26322        -0.000671     -0.000065      0.000258
      4.90505      1.14415      5.06695         0.002332     -0.002373     -0.001210
      3.71354      3.73479      1.94218        -0.000968      0.001965      0.001778
      3.77751      0.47030      6.73951        -0.000264      0.000385      0.000028
      6.54565      2.10960      9.09749         0.000110     -0.000255     -0.000194
      6.46867      2.11097      4.33999         0.000056     -0.000149      0.000408
 -----------------------------------------------------------------------------------
    total drift:                                0.002649     -0.000981     -0.005639
```

Strain 6 is ε₆ = 1.5%.

```
point 1
DAV:  28    -0.170146962330E+03   -0.26649E-06   -0.39356E-07 11968   0.172E-02
   1 F= -.17014696E+03 E0= -.17014696E+03  d E =-.344696E-55  mag=    11.9998
  in kB      -5.78465    -5.87959    -5.77632    -8.75095     1.26552    -0.04003
  largest force 138.5 meV/Å
point 2
DAV:  13    -0.170154573277E+03   -0.31115E-06   -0.53894E-06 17820   0.314E-02
   1 F= -.17015457E+03 E0= -.17015457E+03  d E =-.535052E-25  mag=    12.0000
  in kB      -5.93358    -5.91717    -6.03448    -2.20194    -0.07689    -0.18404
  largest force 19.6 meV/Å
point 3
DAV:  13    -0.170154353842E+03   -0.26165E-06   -0.88274E-07 12068   0.216E-02
   1 F= -.17015435E+03 E0= -.17015435E+03  d E =-.747143E-22  mag=    12.0000
  in kB      -5.65981    -5.54687    -5.33945    -2.35469    -0.79658     0.03953
  largest force 11.9 meV/Å
point 4
DAV:  12    -0.170154799251E+03   -0.68809E-06   -0.16934E-06 12956   0.281E-02
   1 F= -.17015480E+03 E0= -.17015480E+03  d E =-.356345E-91  mag=    12.0000
  in kB      -5.93083    -5.74731    -5.74528    -2.35355    -0.28926    -0.02254
  largest force 9.2 meV/Å
point 5
DAV:  14    -0.170154950006E+03   -0.51878E-08   -0.25476E-07 10296   0.978E-03
   1 F= -.17015495E+03 E0= -.17015495E+03  d E =-.808068E-22  mag=    12.0000
  in kB      -5.81771    -5.57113    -5.48007    -2.21256    -0.53393     0.06366
  largest force 10.8 meV/Å
point 6
DAV:  14    -0.170154980139E+03   -0.18757E-07   -0.14172E-07 10080   0.915E-03
   1 F= -.17015498E+03 E0= -.17015498E+03  d E =-.669909E-21  mag=    12.0000
  in kB      -5.80872    -5.55198    -5.55669    -2.28122    -0.31537     0.05099
  largest force 6.7 meV/Å
point 7
DAV:  14    -0.170155079565E+03    0.45657E-07   -0.15619E-07  9756   0.736E-03
   1 F= -.17015508E+03 E0= -.17015508E+03  d E =-.163024E-18  mag=    12.0000
  in kB      -5.95050    -5.84478    -5.87215    -2.23721    -0.43706    -0.02385
  largest force 8.6 meV/Å
point 8
DAV:  14    -0.170155229987E+03   -0.11612E-07   -0.18731E-07 10064   0.879E-03
   1 F= -.17015523E+03 E0= -.17015523E+03  d E =-.920318E-17  mag=    12.0000
  in kB      -5.90426    -5.78125    -5.83696    -2.18784    -0.38453    -0.02301
  largest force 21.3 meV/Å
point 9
DAV:  14    -0.170155303064E+03    0.10859E-07   -0.21902E-07 10112   0.109E-02
   1 F= -.17015530E+03 E0= -.17015530E+03  d E =-.563638E-14  mag=    12.0000
  in kB      -5.79193    -5.51488    -5.71844    -2.23013    -0.62218    -0.09649
  largest force 28.3 meV/Å
point 10
DAV:  14    -0.170155386583E+03    0.21246E-07   -0.12389E-07  9888   0.792E-03
   1 F= -.17015539E+03 E0= -.17015539E+03  d E =-.932879E-13  mag=    12.0000
  in kB      -5.96129    -5.74546    -5.84957    -2.17094    -0.60062    -0.04799
  largest force 17.7 meV/Å
point 11
DAV:  14    -0.170155698181E+03    0.82233E-07   -0.34863E-07 10288   0.120E-02
   1 F= -.17015570E+03 E0= -.17015570E+03  d E =-.684282E-12  mag=    12.0000
  in kB      -6.05857    -5.82795    -6.10613    -2.01179    -0.74529    -0.11474
  largest force 46.9 meV/Å
point 12
DAV:  14    -0.170155660408E+03    0.50641E-08   -0.13012E-07  9572   0.785E-03
   1 F= -.17015566E+03 E0= -.17015566E+03  d E =-.135795E-11  mag=    12.0000
  in kB      -5.88320    -5.81407    -5.72887    -2.04234    -0.71314     0.02644
  largest force 9.2 meV/Å
point 13
DAV:  14    -0.170155767130E+03    0.16254E-07   -0.18610E-07  9976   0.897E-03
   1 F= -.17015577E+03 E0= -.17015577E+03  d E =-.282472E-11  mag=    12.0000
  in kB      -5.76356    -5.82977    -5.46039    -2.00269    -0.77796     0.13640
  largest force 44.4 meV/Å
point 14
DAV:  14    -0.170155778081E+03    0.23621E-07   -0.11470E-07  9632   0.744E-03
   1 F= -.17015578E+03 E0= -.17015578E+03  d E =-.460610E-11  mag=    12.0000
  in kB      -5.96564    -5.79081    -5.83640    -1.98403    -0.76231     0.07054
  largest force 8.3 meV/Å
point 15
DAV:  14    -0.170155819796E+03   -0.12005E-07   -0.16233E-07  9016   0.936E-03
   1 F= -.17015582E+03 E0= -.17015582E+03  d E =-.123059E-10  mag=    12.0000
  in kB      -5.95593    -5.80306    -5.88359    -1.94379    -0.77236    -0.03345
  largest force 17.9 meV/Å
point 16
DAV:  14    -0.170155915919E+03   -0.54970E-08   -0.15878E-07  9328   0.858E-03
   1 F= -.17015592E+03 E0= -.17015592E+03  d E =-.106481E-10  mag=    12.0000
  in kB      -5.86734    -5.77720    -5.67169    -1.89172    -0.78710     0.10433
  largest force 14.1 meV/Å
point 17
DAV:  14    -0.170155934881E+03    0.26921E-09   -0.95193E-08  8536   0.697E-03
   1 F= -.17015593E+03 E0= -.17015593E+03  d E =-.173843E-75  mag=    12.0000
  in kB      -5.92519    -5.78866    -5.82215    -1.88427    -0.80112     0.00882
  largest force 9.6 meV/Å
point 18
DAV:  14    -0.170155153922E+03    0.16966E-06   -0.37344E-07 10352   0.133E-02
   1 F= -.17015515E+03 E0= -.17015515E+03  d E =-.909926E-71  mag=    12.0000
  in kB      -6.63164    -5.98853    -7.66954    -1.61785    -0.88973    -1.11047
  largest force 268.5 meV/Å
point 19
DAV:  14    -0.170155934700E+03   -0.61576E-07   -0.29947E-07 10332   0.112E-02
   1 F= -.17015593E+03 E0= -.17015593E+03  d E =-.322781E-75  mag=    12.0000
  in kB      -5.88454    -5.73713    -5.77760    -1.89057    -0.80211     0.00489
  largest force 10.8 meV/Å
point 20
DAV:  14    -0.170155934980E+03   -0.32996E-08   -0.36978E-08  8804   0.427E-03
   1 F= -.17015593E+03 E0= -.17015593E+03  d E =-.422121E-75  mag=    12.0000
  in kB      -5.92034    -5.77884    -5.81440    -1.88637    -0.80069     0.00653
  largest force 9.8 meV/Å
```

The last point's cell, positions and forces are:

```
  volume of cell :      253.24
      direct lattice vectors                 reciprocal lattice vectors
     5.470711300  0.041738700 -0.000334100     0.183589658 -0.104630225 -0.003337090
     2.761861100  4.846121800 -0.000503900    -0.001581231  0.207251720 -0.000122943
     0.178404100  0.007052200  9.593769800     0.000006310  0.000007242  0.104234190

 POSITION                                       TOTAL-FORCE (eV/Angst)
 -----------------------------------------------------------------------------------
      4.02929      0.46231      2.52926        -0.003321     -0.001327     -0.005683
      3.44614      0.49941      1.47149         0.004616      0.002486      0.008215
      2.19430      1.45311      5.84051        -0.001268      0.001058      0.001496
      5.39574      2.85480      2.91595         0.001087     -0.001830     -0.001533
      7.09770      3.71632      8.01079         0.000029     -0.000711     -0.002785
      2.64077      2.99009      3.62121         0.001109     -0.002745     -0.002263
      6.08016      3.75305      5.45763         0.000975      0.001483     -0.002275
      1.39351      0.48927      3.32405        -0.000957     -0.002558      0.002352
      2.72084      1.13897      8.42806        -0.001080     -0.002225      0.001976
      0.60640      0.54109      0.66849         0.000385      0.002017      0.002199
      2.11553      2.86604      0.97677         0.000777      0.003426     -0.002498
      5.46563      1.45934      7.71496        -0.000849     -0.001636      0.001097
      4.86982      3.07706      0.27904         0.000548      0.001296     -0.001143
      4.94158      1.21465      5.12281        -0.000585      0.000885      0.001281
      3.74936      3.76230      1.96396         0.000055     -0.000137     -0.000505
      3.83784      0.49702      6.76143        -0.000775      0.000758      0.000370
      6.63309      2.16375      9.13846        -0.000385      0.000495      0.000084
      6.51394      2.15511      4.38333        -0.000362     -0.000735     -0.000386
 -----------------------------------------------------------------------------------
    total drift:                                0.003337     -0.000839     -0.008231
```

Strain 6 reversed is ε₆ = −1.5%.

```
point 1
DAV:  29    -0.170146851479E+03   -0.34010E-06   -0.36346E-07 12000   0.181E-02
   1 F= -.17014685E+03 E0= -.17014685E+03  d E =-.915307E-56  mag=    11.9999
  in kB      -5.77097    -5.79739    -5.53313     8.76357    -1.24866     0.08158
  largest force 139.4 meV/Å
point 2
DAV:  11    -0.170154172928E+03   -0.32967E-06   -0.28744E-06 14876   0.353E-02
   1 F= -.17015417E+03 E0= -.17015417E+03  d E =-.290152E-49  mag=    12.0000
  in kB      -5.68415    -5.62494    -5.69113     2.60161     0.72559    -0.08598
  largest force 19.7 meV/Å
point 3
DAV:  13    -0.170154383390E+03    0.46894E-08   -0.77500E-07 12136   0.234E-02
   1 F= -.17015438E+03 E0= -.17015438E+03  d E =-.712185E-42  mag=    12.0000
  in kB      -5.89409    -5.63154    -5.81801     1.38618     0.77884    -0.03087
  largest force 34.3 meV/Å
point 4
DAV:  11    -0.170155026067E+03   -0.56581E-06   -0.56267E-07 11792   0.195E-02
   1 F= -.17015503E+03 E0= -.17015503E+03  d E =-.479566E-18  mag=    12.0000
  in kB      -5.71478    -5.61256    -5.53055     1.91006     0.75122    -0.01321
  largest force 12.0 meV/Å
point 5
DAV:  14    -0.170155125603E+03   -0.16911E-06   -0.31630E-07 11180   0.119E-02
   1 F= -.17015513E+03 E0= -.17015513E+03  d E =-.787076E-20  mag=    12.0000
  in kB      -5.94025    -5.96823    -5.72902     2.21085     0.54248     0.07926
  largest force 9.7 meV/Å
point 6
DAV:  14    -0.170155363639E+03    0.65917E-07   -0.26777E-07 10048   0.122E-02
   1 F= -.17015536E+03 E0= -.17015536E+03  d E =-.514370E-14  mag=    12.0000
  in kB      -5.90148    -5.93341    -5.77186     2.12588     0.46824     0.09202
  largest force 12.4 meV/Å
point 7
DAV:  14    -0.170155597670E+03    0.17750E-07   -0.19854E-07 10092   0.988E-03
   1 F= -.17015560E+03 E0= -.17015560E+03  d E =-.907028E-11  mag=    12.0000
  in kB      -5.91352    -5.88895    -5.79842     1.96747     0.66689     0.04171
  largest force 18.0 meV/Å
point 8
DAV:  14    -0.170155715623E+03    0.32636E-07   -0.19622E-07 10204   0.943E-03
   1 F= -.17015572E+03 E0= -.17015572E+03  d E =-.248159E-71  mag=    12.0000
  in kB      -5.89861    -5.74250    -5.82094     1.97081     0.56164     0.00856
  largest force 37.7 meV/Å
point 9
DAV:  14    -0.170155958323E+03    0.87646E-07   -0.22138E-07 10256   0.102E-02
   1 F= -.17015596E+03 E0= -.17015596E+03  d E =-.208978E-72  mag=    12.0000
  in kB      -5.98729    -5.88471    -6.11701     1.87174     0.79228    -0.09959
  largest force 57.7 meV/Å
point 10
DAV:  14    -0.170156138260E+03    0.25648E-07   -0.14709E-07  9876   0.838E-03
   1 F= -.17015614E+03 E0= -.17015614E+03  d E =-.323677E-71  mag=    12.0000
  in kB      -5.80921    -5.84385    -5.79897     1.83154     0.72311     0.05925
  largest force 27.4 meV/Å
point 11
DAV:  14    -0.170156316494E+03    0.10183E-07   -0.20304E-07  9912   0.933E-03
   1 F= -.17015632E+03 E0= -.17015632E+03  d E =-.592936E-71  mag=    12.0000
  in kB      -5.77460    -5.88217    -5.68950     1.79768     0.82510     0.14331
  largest force 6.9 meV/Å
point 12
DAV:  14    -0.170156221189E+03    0.16164E-07   -0.16883E-07  9548   0.900E-03
   1 F= -.17015622E+03 E0= -.17015622E+03  d E =-.117955E-71  mag=    12.0000
  in kB      -5.74745    -5.85035    -5.53063     1.86030     0.90752     0.21707
  largest force 28.7 meV/Å
point 13
DAV:  14    -0.170156332254E+03    0.14072E-07   -0.14699E-07  9816   0.822E-03
   1 F= -.17015633E+03 E0= -.17015633E+03  d E =-.768802E-71  mag=    12.0000
  in kB      -5.78014    -5.82703    -5.69716     1.78080     0.89123     0.12074
  largest force 6.0 meV/Å
point 14
DAV:  14    -0.170156332246E+03    0.22483E-08   -0.19203E-08  8340   0.270E-03
   1 F= -.17015633E+03 E0= -.17015633E+03  d E =-.975001E-71  mag=    12.0000
  in kB      -5.77904    -5.82698    -5.69503     1.78024     0.88926     0.12159
  largest force 6.3 meV/Å
```

The last point's cell, positions and forces are:

```
  volume of cell :      253.24
      direct lattice vectors                 reciprocal lattice vectors
     5.470700700 -0.040321900 -0.000334100     0.182040770 -0.101887995 -0.003337088
     2.689475900  4.805236800 -0.000503900     0.001527542  0.207251316 -0.000122943
     0.178318300  0.004376800  9.593769800     0.000006420  0.000007337  0.104234190

 POSITION                                       TOTAL-FORCE (eV/Angst)
 -----------------------------------------------------------------------------------
      4.02080      0.48895      2.42498        -0.003013     -0.000014     -0.005537
      3.43887      0.36798      1.37297         0.002084      0.000734      0.004231
      2.18853      1.37926      5.80140        -0.000763     -0.001830     -0.000187
      5.34349      2.84481      2.98773         0.000727      0.003365      0.001968
      7.01641      3.67707      8.10982        -0.001732      0.001529      0.001566
      2.58739      3.05126      3.67297         0.000251      0.001448      0.000621
      6.01885      3.59635      5.55449        -0.000616     -0.000759      0.001957
      1.38935      0.55699      3.23989        -0.000823      0.000978     -0.003021
      2.71500      1.18955      8.39844         0.001575      0.000830     -0.001192
      0.61562      0.44024      0.58372        -0.000437     -0.002844     -0.002325
      2.06084      2.77209      1.04474         0.001997     -0.002823      0.000604
      5.46379      1.40497      7.68116        -0.000480      0.002254     -0.000582
      4.81355      2.89132      0.33682        -0.000310     -0.001933      0.001723
      4.93052      1.06444      5.09561         0.000034      0.000825     -0.001125
      3.70777      3.70504      1.97809        -0.000054     -0.001226      0.000125
      3.81832      0.44072      6.77460         0.000463      0.000295      0.000130
      6.60138      2.05486      9.15389         0.000385     -0.000625      0.000838
      6.48303      2.06573      4.39688         0.000713     -0.000205      0.000206
 -----------------------------------------------------------------------------------
    total drift:                                0.001673      0.000893      0.003095
```

### From the stresses to their changes

With a finite basis, VASP's normal stresses carry an offset, which its energies don't, and which falls as one over the volume. It can be read from any strain that changes the volume, provided that both its cells settled and stayed in the same state. Between the two signs, Simpson's rule gives the work per volume as (σ₊ + 4σ₀ + σ₋)·ε/3, and the excess of that over the rise in energy per volume, divided by the change in relative volume, is the offset.

| strain | work (MPa) | rise in energy (MPa) | change in relative volume | offset (GPa) |
| --- | --- | --- | --- | --- |
| 1 | 11.86 | -0.12 | 0.020 | 0.599 |
| 2 | 11.66 | -0.35 | 0.020 | 0.601 |
| 3 | 11.46 | -0.60 | 0.020 | 0.603 |

Their median, 0.601 GPa, times the unstrained volume over the cell's own, is taken off every normal stress from here on. The values span 0.004 GPa. That leaves the unstrained cell with a stress of -0.004 -0.006 -0.020 -0.001 -0.003 0.000 GPa.

Strain 1. Less the offset, the relaxed stress is 0.600 0.234 0.167 -0.014 -0.038 0.009 GPa, and the opposite strain's -0.629 -0.293 -0.243 -0.002 0.049 0.005. Half their difference is 0.614 0.264 0.205 -0.006 -0.044 0.002 GPa. From the first points, with the atoms clamped, it is 1.663 0.625 1.000 0.004 -0.015 0.001 GPa. The atoms relaxed away from where the strain put them. Taking half the difference between the two signs, the root mean square and the largest shift of each element are, in mÅ: O 6.7 and 7.0; F 23.5 and 37.0; Mn 15.0 and 15.3; Sn 5.2 and 5.5.

Strain 2. Less the offset, the relaxed stress is 0.234 0.663 0.180 -0.005 -0.004 0.009 GPa, and the opposite strain's -0.309 -0.745 -0.288 -0.004 0.011 0.002. Half their difference is 0.271 0.704 0.234 -0.001 -0.008 0.004 GPa. From the first points, with the atoms clamped, it is 0.625 1.586 0.834 -0.005 -0.071 0.003 GPa. The atoms relaxed away from where the strain put them. Taking half the difference between the two signs, the root mean square and the largest shift of each element are, in mÅ: O 2.9 and 3.3; F 23.0 and 34.4; Mn 9.1 and 10.3; Sn 3.3 and 3.4.

Strain 3. Less the offset, the relaxed stress is 0.167 0.189 0.657 -0.009 0.053 0.011 GPa, and the opposite strain's -0.218 -0.244 -0.742 -0.005 -0.064 0.008. Half their difference is 0.192 0.217 0.699 -0.002 0.058 0.002 GPa. From the first points, with the atoms clamped, it is 0.998 0.832 1.996 0.022 0.451 0.008 GPa. The atoms relaxed away from where the strain put them. Taking half the difference between the two signs, the root mean square and the largest shift of each element are, in mÅ: O 6.3 and 7.3; F 27.0 and 37.8; Mn 3.1 and 3.7; Sn 4.6 and 4.7.

Strain 4. Less the offset, the relaxed stress is -0.033 -0.034 -0.039 0.495 0.011 0.062 GPa, and the opposite strain's -0.007 -0.020 -0.029 -0.507 0.000 -0.054. Half their difference is -0.013 -0.007 -0.005 0.501 0.006 0.058 GPa. From the first points, with the atoms clamped, it is 0.006 -0.009 0.032 1.173 0.010 -0.125 GPa. The atoms relaxed away from where the strain put them. Taking half the difference between the two signs, the root mean square and the largest shift of each element are, in mÅ: O 40.0 and 42.9; F 31.0 and 48.2; Mn 5.6 and 7.8; Sn 2.7 and 3.0.

Strain 5. Less the offset, the relaxed stress is -0.085 -0.040 0.055 -0.004 0.718 0.014 GPa, and the opposite strain's 0.044 -0.020 -0.125 -0.016 -0.708 0.008. Half their difference is -0.064 -0.010 0.090 0.006 0.713 0.003 GPa. From the first points, with the atoms clamped, it is -0.023 -0.108 0.675 0.010 1.382 0.006 GPa. The atoms relaxed away from where the strain put them. Taking half the difference between the two signs, the root mean square and the largest shift of each element are, in mÅ: O 10.1 and 11.4; F 15.3 and 23.1; Mn 2.5 and 3.5; Sn 4.0 and 4.2.

Strain 6. Less the offset, the relaxed stress is -0.009 -0.023 -0.019 0.080 -0.001 0.189 GPa, and the opposite strain's -0.023 -0.018 -0.031 -0.089 -0.012 -0.178. Half their difference is 0.007 -0.002 0.006 0.084 0.006 0.183 GPa. From the first points, with the atoms clamped, it is 0.001 0.004 0.012 -0.126 0.006 0.876 GPa. The atoms relaxed away from where the strain put them. Taking half the difference between the two signs, the root mean square and the largest shift of each element are, in mÅ: O 65.7 and 67.9; F 51.9 and 63.7; Mn 9.6 and 10.1; Sn 8.5 and 9.1.

### Checks

The energies give a second estimate of each strain's stiffness, ε·Cε/|ε|², which owes nothing to the stresses. It can be much noisier, since the number of plane waves changes in steps with the cell, and so is only a check against gross errors. The sag is the work done on a cell, by the trapezoid rule, less its rise in energy, as a mean over the two signs. It is near zero if the response is linear, and large if the atoms or electrons fell into another state.

| strain | stiffness from the stresses (GPa) | from the energies (GPa) | mean sag (meV/atom) | largest shift of an atom (mÅ) | largest stress that the fit misses (GPa) |
| --- | --- | --- | --- | --- | --- |
| 1 | 61.4 | 61.4 | 0.000 | 42.6 | 0.006 |
| 2 | 70.4 | 71.4 | -0.004 | 43.4 | 0.009 |
| 3 | 69.9 | 73.1 | -0.014 | 42.5 | 0.009 |
| 4 | 33.4 | 33.1 | 0.004 | 55.0 | 0.013 |
| 5 | 47.5 | 47.9 | -0.004 | 25.4 | 0.001 |
| 6 | 12.2 | 7.3 | 0.049 | 72.7 | 0.013 |

To test the k-mesh, strain 1's relaxed cells were calculated again on a 7×7×4 mesh, without relaxing further. Less the offset, the stress came out, in GPa, as:

```
strain 1          0.6006 0.2360 0.1680 -0.0144 -0.0379 0.0091
strain 1 reversed -0.6316 -0.2967 -0.2462 -0.0015 0.0493 0.0046
```

Divided by the strain's smallest component, 1%, the change in half their difference moves a constant by at most 0.28 GPa.

To test the strain's size, strain 6 was repeated at half of it.

For ε₆ = 0.75%, the points were:

```
point 1
DAV:  28    -0.170154707015E+03   -0.82167E-06   -0.39717E-07 11996   0.181E-02
   1 F= -.17015471E+03 E0= -.17015471E+03  d E =-.491938E-50  mag=    11.9998
  in kB      -5.92698    -5.94900    -5.82628    -4.37266     0.63777     0.00479
  largest force 68.8 meV/Å
point 2
DAV:  13    -0.170156621154E+03   -0.28871E-06   -0.76457E-07 11064   0.258E-02
   1 F= -.17015662E+03 E0= -.17015662E+03  d E =-.239310E-15  mag=    12.0000
  in kB      -5.86974    -5.75957    -5.76091    -1.12374    -0.02451    -0.09801
  largest force 10.2 meV/Å
point 3
DAV:  11    -0.170156437279E+03    0.37655E-06   -0.78111E-06 21428   0.579E-02
   1 F= -.17015644E+03 E0= -.17015644E+03  d E =-.455339E-13  mag=    12.0000
  in kB      -5.94183    -5.88430    -5.70336    -1.18759    -0.41750     0.05239
  largest force 9.1 meV/Å
point 4
DAV:  11    -0.170156663341E+03   -0.45424E-07   -0.72591E-07 12120   0.301E-02
   1 F= -.17015666E+03 E0= -.17015666E+03  d E =-.407943E-12  mag=    12.0000
  in kB      -5.92986    -5.81701    -5.75529    -1.26920    -0.11657    -0.03116
  largest force 5.8 meV/Å
point 5
DAV:  14    -0.170156698646E+03   -0.20511E-07   -0.15425E-07  9492   0.841E-03
   1 F= -.17015670E+03 E0= -.17015670E+03  d E =-.972940E-11  mag=    12.0000
  in kB      -5.88030    -5.71777    -5.63311    -1.18152    -0.17171     0.01246
  largest force 6.6 meV/Å
point 6
DAV:  14    -0.170156687064E+03   -0.24924E-07   -0.10773E-07  8796   0.714E-03
   1 F= -.17015669E+03 E0= -.17015669E+03  d E =-.701409E-22  mag=    12.0000
  in kB      -5.86404    -5.66782    -5.64747    -1.17109    -0.15109    -0.02086
  largest force 4.9 meV/Å
point 7
DAV:  14    -0.170156688293E+03    0.19776E-07   -0.10741E-07  9032   0.782E-03
   1 F= -.17015669E+03 E0= -.17015669E+03  d E =-.312655E-18  mag=    12.0000
  in kB      -5.94126    -5.87678    -5.79358    -1.14343    -0.20669    -0.04548
  largest force 6.3 meV/Å
point 8
DAV:  14    -0.170156727047E+03   -0.21275E-07   -0.16169E-07  9112   0.841E-03
   1 F= -.17015673E+03 E0= -.17015673E+03  d E =-.480433E-15  mag=    12.0000
  in kB      -5.84463    -5.74432    -5.66819    -1.21671    -0.16148     0.00374
  largest force 6.8 meV/Å
point 9
DAV:  14    -0.170156719294E+03    0.66575E-09   -0.14174E-07  9240   0.781E-03
   1 F= -.17015672E+03 E0= -.17015672E+03  d E =-.592529E-12  mag=    12.0000
  in kB      -5.84839    -5.75119    -5.67679    -1.20143    -0.30487    -0.05409
  largest force 7.3 meV/Å
point 10
DAV:  14    -0.170156706760E+03    0.16371E-07   -0.20715E-07  9748   0.105E-02
   1 F= -.17015671E+03 E0= -.17015671E+03  d E =-.190037E-11  mag=    12.0000
  in kB      -5.95289    -5.90035    -5.79021    -1.12748    -0.12617    -0.04021
  largest force 10.3 meV/Å
point 11
DAV:  14    -0.170156749968E+03   -0.16626E-08   -0.11747E-07  9452   0.747E-03
   1 F= -.17015675E+03 E0= -.17015675E+03  d E =-.103905E-11  mag=    12.0000
  in kB      -5.87540    -5.77990    -5.71799    -1.14713    -0.26680     0.00933
  largest force 4.6 meV/Å
point 12
DAV:  14    -0.170156768623E+03   -0.11725E-07   -0.14972E-07  8640   0.885E-03
   1 F= -.17015677E+03 E0= -.17015677E+03  d E =-.164775E-11  mag=    12.0000
  in kB      -5.85152    -5.75878    -5.67900    -1.18764    -0.24640    -0.04699
  largest force 3.8 meV/Å
point 13
DAV:  14    -0.170156768679E+03   -0.35070E-08   -0.26445E-08  8200   0.328E-03
   1 F= -.17015677E+03 E0= -.17015677E+03  d E =-.181725E-11  mag=    12.0000
  in kB      -5.85168    -5.75651    -5.67658    -1.18701    -0.24564    -0.04799
  largest force 3.2 meV/Å
```

For ε₆ = −0.75%, the points were:

```
point 1
DAV:  27    -0.170154705605E+03   -0.86558E-06   -0.64238E-07 12104   0.177E-02
   1 F= -.17015471E+03 E0= -.17015471E+03  d E =-.193684E-48  mag=    11.9996
  in kB      -5.89227    -5.88763    -5.69483     4.37792    -0.61646     0.06329
  largest force 70.1 meV/Å
point 2
DAV:  11    -0.170156695839E+03   -0.52934E-06   -0.82640E-07 11696   0.249E-02
   1 F= -.17015670E+03 E0= -.17015670E+03  d E =-.345340E-17  mag=    12.0000
  in kB      -5.85870    -5.77685    -5.73626     1.23897     0.30800    -0.02474
  largest force 6.6 meV/Å
point 3
DAV:  14    -0.170156561755E+03   -0.43310E-06   -0.50390E-07 11300   0.189E-02
   1 F= -.17015656E+03 E0= -.17015656E+03  d E =-.825274E-23  mag=    12.0000
  in kB      -5.75132    -5.67150    -5.68813    -0.00146     0.53650    -0.03260
  largest force 18.9 meV/Å
point 4
DAV:  13    -0.170156811488E+03   -0.62304E-06   -0.94185E-07 12128   0.191E-02
   1 F= -.17015681E+03 E0= -.17015681E+03  d E =-.407664E-19  mag=    12.0000
  in kB      -5.82881    -5.73082    -5.65654     0.96110     0.35835    -0.00595
  largest force 5.7 meV/Å
point 5
DAV:  14    -0.170156866947E+03    0.47850E-07   -0.19819E-07  9892   0.964E-03
   1 F= -.17015687E+03 E0= -.17015687E+03  d E =-.131329E-16  mag=    12.0000
  in kB      -5.87942    -5.83335    -5.72162     0.84992     0.25458     0.02891
  largest force 8.6 meV/Å
point 6
DAV:  14    -0.170156897029E+03   -0.19914E-07   -0.10224E-07  9592   0.833E-03
   1 F= -.17015690E+03 E0= -.17015690E+03  d E =-.146643E-15  mag=    12.0000
  in kB      -5.80569    -5.74282    -5.67039     0.93699     0.40585    -0.00815
  largest force 6.0 meV/Å
point 7
DAV:  14    -0.170156951241E+03   -0.11416E-07   -0.11324E-07  8872   0.715E-03
   1 F= -.17015695E+03 E0= -.17015695E+03  d E =-.573279E-15  mag=    12.0000
  in kB      -5.78678    -5.71885    -5.63331     0.93417     0.36158    -0.01303
  largest force 5.6 meV/Å
point 8
DAV:  14    -0.170156988592E+03    0.42201E-07   -0.18636E-07  9848   0.926E-03
   1 F= -.17015699E+03 E0= -.17015699E+03  d E =-.341432E-14  mag=    12.0000
  in kB      -5.84750    -5.78745    -5.71559     0.89813     0.58477    -0.01547
  largest force 9.5 meV/Å
point 9
DAV:  14    -0.170157002962E+03   -0.49113E-09   -0.11112E-07  9072   0.714E-03
   1 F= -.17015700E+03 E0= -.17015700E+03  d E =-.263576E-13  mag=    12.0000
  in kB      -5.82472    -5.74163    -5.69996     0.93294     0.46051     0.00724
  largest force 6.8 meV/Å
point 10
DAV:  14    -0.170157085231E+03   -0.20591E-08   -0.16461E-07  9620   0.891E-03
   1 F= -.17015709E+03 E0= -.17015709E+03  d E =-.387909E-12  mag=    12.0000
  in kB      -5.78236    -5.76313    -5.70192     0.88025     0.54424    -0.04011
  largest force 10.4 meV/Å
point 11
DAV:  14    -0.170157052172E+03    0.18088E-07   -0.10809E-07  9120   0.773E-03
   1 F= -.17015705E+03 E0= -.17015705E+03  d E =-.139189E-11  mag=    12.0000
  in kB      -5.79573    -5.75163    -5.64567     0.89731     0.53766     0.02529
  largest force 6.8 meV/Å
point 12
DAV:  14    -0.170157099001E+03   -0.60754E-08   -0.15743E-07  8876   0.859E-03
   1 F= -.17015710E+03 E0= -.17015710E+03  d E =-.223184E-11  mag=    12.0000
  in kB      -5.82516    -5.75211    -5.71054     0.88657     0.53531     0.03664
  largest force 7.2 meV/Å
point 13
DAV:  14    -0.170157094592E+03   -0.16837E-07   -0.14290E-07  9000   0.838E-03
   1 F= -.17015709E+03 E0= -.17015709E+03  d E =-.471283E-11  mag=    12.0000
  in kB      -5.78004    -5.82122    -5.64252     0.88373     0.53921    -0.02746
  largest force 7.0 meV/Å
point 14
DAV:  14    -0.170157121362E+03   -0.65338E-08   -0.14027E-07  9016   0.847E-03
   1 F= -.17015712E+03 E0= -.17015712E+03  d E =-.561233E-11  mag=    12.0000
  in kB      -5.78918    -5.76955    -5.64375     0.86427     0.54695     0.03457
  largest force 4.9 meV/Å
point 15
DAV:  14    -0.170157121413E+03   -0.17499E-08   -0.23340E-08  8288   0.334E-03
   1 F= -.17015712E+03 E0= -.17015712E+03  d E =-.651797E-11  mag=    12.0000
  in kB      -5.78570    -5.76813    -5.64115     0.86456     0.54699     0.03603
  largest force 3.6 meV/Å
```

Less the offset, the relaxed stress is -0.015 -0.025 -0.033 0.025 0.005 0.119 GPa, and the opposite strain's -0.022 -0.024 -0.036 -0.055 -0.004 -0.086. Half their difference is 0.003 -0.001 0.002 0.040 0.004 0.103 GPa. Doubled, that is 0.007 -0.001 0.004 0.079 0.008 0.205 GPa, against the whole strain's 0.007 -0.002 0.006 0.084 0.006 0.183. The difference has a part of 0.0005 GPa that is common to the three normal stresses, and at most 0.0218 GPa besides. The first is read as noise in the pressure, which any strain would have, and over a normal strain of 1% it is 0.05 GPa in a constant. The second holds noise as well as any curvature, and over the whole strain's smallest component, 1.5%, it is 1.46 GPa.

### The tensor

A least-squares fit of a tensor with the crystal's symmetry to all these stresses has 15 to spare. It leaves at most 1.33 GPa unexplained in a constant, and a standard deviation of 0.55 GPa. With the atoms relaxed it is, in GPa:

```
    61.4     26.7     19.9     -0.8     -4.3      0.4
    26.7     70.4     22.5     -0.3     -0.7      0.0
    19.9     22.5     69.9     -0.3      6.0      0.3
    -0.8     -0.3     -0.3     33.4      0.4      4.7
    -4.3     -0.7      6.0      0.4     47.5      0.3
     0.4      0.0      0.3      4.7      0.3     12.2
```

With the atoms clamped it is:

```
   166.3     62.5     99.9      0.4     -1.5      0.1
    62.5    158.6     83.3     -0.6     -7.2      0.3
    99.9     83.3    199.6      2.2     45.1      0.8
     0.4     -0.6      2.2     78.2      0.6     -8.4
    -1.5     -7.2     45.1      0.6     92.1      0.4
     0.1      0.3      0.8     -8.4      0.4     58.4
```

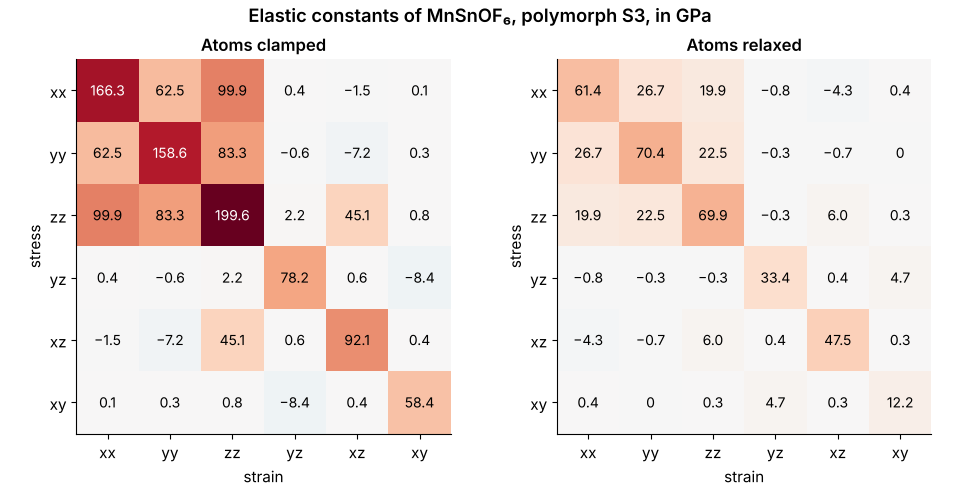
The elastic constants of polymorph S3 in GPa, with the atoms carried along by the strain (left) and after they relax (right). The atoms' own relaxation lowers the six diagonal constants by 48 to 79%.

The error bar of a constant is taken as the root of the summed squares of the fit's scatter, the change with the mesh and the change with the size of the strain, which is √(0.55² + 0.28² + 1.46²) = 1.58 GPa. A constant with an index of 1, 2 or 3 also has the noise in the pressure, which makes √(1.58² + 0.05²) = 1.58 GPa. It covers those alone, as far as the runs here test them. It leaves out the cutoff, the Fourier grids, the limit on forces, the stress left in the unstrained cell, the functional's error and the effect of temperature.

A crystal is mechanically stable if every strain costs energy, which needs all six eigenvalues to be positive in Kelvin's form, where each shear's row and column is multiplied by √2. They are 22.4, 38.4, 47.6, 68.8, 97.3 and 113.7 GPa. It is mechanically stable, since the tensor's least eigenvalue is 22.4 GPa, for a strain in the proportions ε₄ = −0.21, ε₆ = 1. This tests uniform strains only. The atoms relax within each strained cell's own size and symmetry, so an unstable vibration need not show.

A strain moves atoms by up to 0.07 Å, and one pair of cells lies 0.05 meV per atom below what a linear response would give, so the softer constants may depend on the strain's size.

In 1 of the 15 cells the relaxation stopped above the limit on forces, at up to 10 meV/Å.

For 1 of the 6 strains the energies don't confirm the stiffness from the stresses, and differ from it by up to 5 GPa.

### A polycrystal's moduli

The compliance is the tensor's inverse. In 1/TPa it is:

```
   20.56    -6.53    -3.93     0.46     2.26    -0.79
   -6.53    17.95    -3.94    -0.05     0.16     0.33
   -3.93    -3.94    16.90     0.09    -2.53    -0.30
    0.46    -0.05     0.09    31.69    -0.15   -12.33
    2.26     0.16    -2.53    -0.15    21.57    -0.48
   -0.79     0.33    -0.30   -12.33    -0.48    86.66
```

Voigt's bound gives every grain the same strain. With A = C₁₁ + C₂₂ + C₃₃ = 201.8, B = C₁₂ + C₁₃ + C₂₃ = 69.1 and D = C₄₄ + C₅₅ + C₆₆ = 93.2 GPa, the bulk modulus is (A + 2B)/9 = 37.8 GPa and the shear modulus (A − B + 3D)/15 = 27.5 GPa. Reuss's bound gives every grain the same stress. The same sums of the compliance are A′ = 55.40, B′ = -14.39 and D′ = 139.91 per TPa, so the bulk modulus is 1/(A′ + 2B′) = 37.6 GPa and the shear modulus 15/(4A′ − 4B′ + 3D′) = 21.5 GPa.

Hill's means of the two bounds are K = 37.7 GPa and G = 24.5 GPa. Young's modulus is then 9KG/(3K + G) = 60.3 GPa, and Poisson's ratio (3K − 2G)/(6K + 2G) = 0.233. The universal index of anisotropy comes from the ratios of the bounds, as 5 × 27.478/21.462 + 37.779/37.568 − 6 = 1.41, where an isotropic solid has 0.

Pugh's ratio K/G is 1.54. The larger it is, the more easily the crystal shears for its resistance to compression.

### How it depends on direction

Written with four indices, C_ijkl is the entry of Voigt's matrix, and S_ijkl is that of the compliance above, halved for each of its two pairs of indices that is a shear. Along a unit vector n, Young's modulus is 1/(S_ijkl n_i n_j n_k n_l), and the linear compressibility, by which a pressure shortens that direction, is S_ijkk n_i n_j. The shear modulus and Poisson's ratio also depend on a second direction at right angles, so the table has their ranges. The squares of the three sound speeds are the eigenvalues of C_ijkl n_j n_l over the density. The directions are those of the conventional cell.

| direction | Young's modulus (GPa) | linear compressibility (1/TPa) | shear modulus (GPa) | Poisson's ratio | sound speeds (km/s) |
| --- | --- | --- | --- | --- | --- |
| [1 0 0] | 48.6 | 10.10 | 11.5 to 46.4 | 0.19 to 0.32 | 1.75, 3.41, 3.97 |
| [0 1 0] | 39.9 | 7.79 | 16.5 to 35.1 | 0.15 to 0.54 | 2.07, 3.05, 4.00 |
| [0 0 1] | 59.5 | 9.03 | 32.0 to 45.6 | 0.22 to 0.24 | 2.90, 3.37, 4.26 |
| [1 1 0] | 38.2 | 9.09 | 16.3 to 42.8 | 0.13 to 0.52 | 2.09, 3.34, 3.84 |
| [1 −1 0] | 40.0 | 8.45 | 16.0 to 34.9 | 0.14 to 0.52 | 2.05, 3.02, 3.99 |
| [1 0 1] | 82.2 | 9.26 | 22.8 to 28.5 | -0.14 to 0.37 | 2.44, 2.84, 4.83 |
| [1 0 −1] | 68.0 | 9.33 | 18.2 to 29.2 | 0.05 to 0.31 | 2.48, 2.83, 4.54 |
| [0 1 1] | 75.7 | 8.89 | 22.0 to 29.4 | 0.03 to 0.30 | 2.49, 2.94, 4.65 |
| [0 1 −1] | 60.1 | 8.55 | 21.2 to 34.1 | -0.05 to 0.54 | 2.48, 3.21, 4.34 |
| [1 1 1] | 76.5 | 9.16 | 19.6 to 24.6 | -0.21 to 0.51 | 2.29, 2.69, 4.79 |
| [1 1 −1] | 60.9 | 8.97 | 16.8 to 24.7 | -0.17 to 0.62 | 2.21, 2.65, 4.57 |
| [1 −1 1] | 75.4 | 8.69 | 21.7 to 29.1 | 0.02 to 0.33 | 2.48, 2.95, 4.65 |
| [1 −1 −1] | 59.3 | 9.09 | 21.5 to 34.5 | -0.06 to 0.52 | 2.49, 3.23, 4.29 |

Over all directions, given as Cartesian unit vectors, Young's modulus runs from 34.9 GPa along (0.73, -0.68, -0.08) to 83.7 GPa along (0.58, 0.05, 0.81), and the linear compressibility runs from 7.39 per TPa along (0.13, 0.98, -0.15) to 10.16 per TPa along (0.99, -0.15, -0.08). The shear modulus runs from 11.2 to 48.5 GPa, and Poisson's ratio from -0.23 to 0.69. For some directions of pull it widens sideways, with a negative Poisson's ratio.

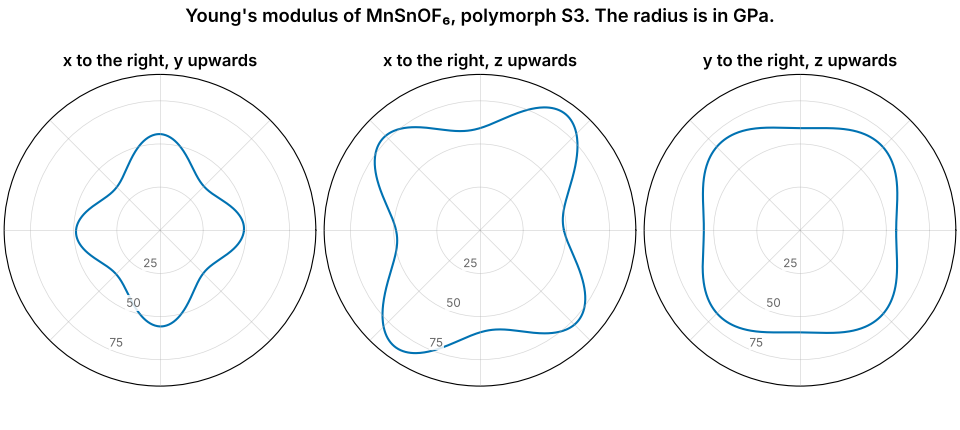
Young's modulus of polymorph S3 along each direction in the three Cartesian planes. An isotropic solid would give three equal circles. Over all directions, in these planes or not, it runs from 34.9 to 83.7 GPa.

### Sound and the Debye temperature

With the standard atomic masses, the cell's 607.27 u in 253.26 Å³ make a density ρ of 3.982 g/cm³. In a polycrystal the longitudinal speed is √((K + 4G/3)/ρ) = 4.202 km/s and the transverse √(G/ρ) = 2.479 km/s. With these as v_l and v_t, Debye's mean speed is v = [(2/v_t³ + 1/v_l³)/3]^(−1/3) = 2.747 km/s. Averaging the single crystal's own 1/v³ over directions gives 2.691 km/s instead. With 18 atoms in the cell, Debye's wave number is k_D = (6π² N/V)^(1/3) = 1.6146 per Å, and the Debye temperature is ħ k_D v/k_B = 339 K. It governs the lattice's heat capacity at low temperatures, and ignores the optical branches.

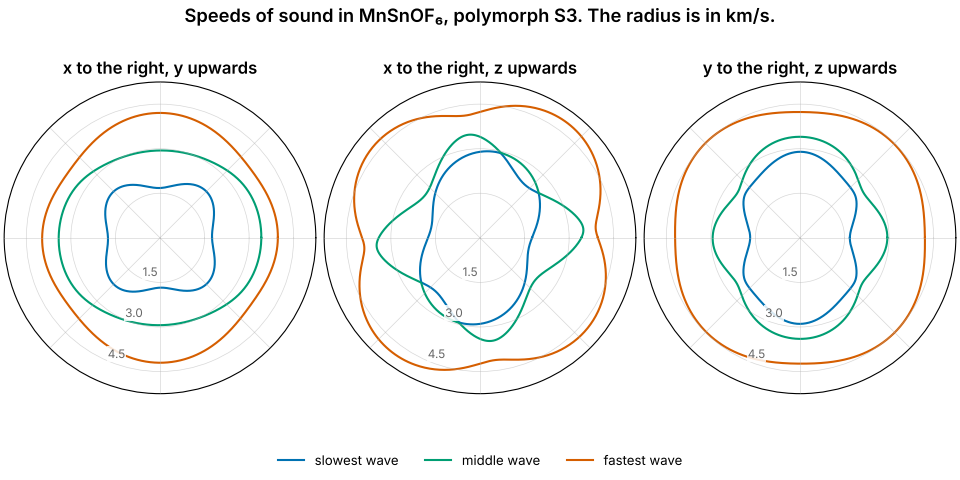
The phase speeds of the three sound waves of polymorph S3 along each direction in the three Cartesian planes. In these planes the slowest falls to 1.68 km/s, and the fastest reaches 4.86 km/s.

For error bars, the working above was repeated on 1,000 tensors. In each, every independent constant was shifted by a Gaussian draw with a standard deviation of 1.58 GPa. The noise in the pressure, 0.05 GPa, was drawn once for all the constants whose indices are both at most 3, and separately for each that has one such index. Half the range that holds the middle 68% of the results gives K = 37.7 ± 0.7 GPa, G = 24.5 ± 0.9 GPa, a Young's modulus of 60.3 ± 1.8 GPa, a Poisson's ratio of 0.233 ± 0.009, a longitudinal speed of 4.20 ± 0.04 km/s, a transverse speed of 2.48 ± 0.05 km/s and a Debye temperature of 339 ± 6 K. These leave out the uncertainty of Hill's mean itself, which the bounds put within ±0.1 GPa for K and ±3.0 GPa for G.

### Films

A film that is held to a substrate has an equal strain e in its plane and no stress on its faces. Its energy per volume is M e², where M is the plane's biaxial modulus, and its strain along the normal is proportional to e. The tensor gives these for the low-index planes:

| plane | biaxial modulus (GPa) | normal strain over e | energy at a misfit of 2% (meV/atom) |
| --- | --- | --- | --- |
| (1 0 0) | 63.2 | -0.92 | 2.2 |
| (0 1 0) | 68.3 | -0.70 | 2.4 |
| (0 0 1) | 79.0 | -0.62 | 2.8 |
| (1 1 0) | 62.3 | -0.91 | 2.2 |
| (1 0 1) | 77.7 | -0.66 | 2.7 |
| (1 0 −1) | 79.4 | -0.63 | 2.8 |
| (1 −1 0) | 61.1 | -0.89 | 2.1 |
| (0 1 1) | 77.5 | -0.57 | 2.7 |
| (0 1 −1) | 75.5 | -0.58 | 2.7 |
| (1 1 1) | 78.1 | -0.64 | 2.7 |
| (1 1 −1) | 77.1 | -0.63 | 2.7 |
| (1 −1 1) | 67.9 | -0.76 | 2.4 |
| (1 −1 −1) | 64.8 | -0.83 | 2.3 |

### How far to trust it

These are the constants of a perfect crystal at 0 K without vibrations. Warming usually softens a crystal, and pores soften a polycrystal much more. No error bar here covers the functional's own error. The cell has no centre of inversion, so a strain may polarise it. These constants are at zero electric field, and the sound speeds leave out the stiffening that such a polarisation would bring.

Further known sources of error: the size of the finite steps or strains.

## Compression and biaxial strain of MnSnOF6, polymorph S3

The elastic constants hold for small strains. These calculations go further, to see how the crystal stiffens under pressure, which of its bonds give way, and what it would cost to hold it to a substrate. They also follow its gap.

### The set-up

The settings and the unstrained structure are those of the elastic constants: VASP with plane waves up to 600 eV and r²SCAN+rVV10 with a Hubbard U of 1.7 eV on Mn's d shell (fitted to HSE06's moment), in a cell of 18 atoms with a 5×5×3 k-mesh. There is no spin–orbit coupling. The spins are parallel, since no other order had been established for this structure in a cell of this size. Normal stresses first have the finite basis's offset taken off, which the strained cells put at 0.601 GPa, with tension positive, times the unstrained volume over the cell's own. The unstrained cell keeps a stress of -0.004 -0.006 -0.020 -0.001 -0.003 0.000 GPa, with tension positive and in the order xx, yy, zz, yz, xz, xy. All pressures, stresses and energies here are counted from the unstrained cell's. A gap is the least over the k-mesh and the two k-points at which an earlier k-mesh had its band edges, so an edge that moved elsewhere, or to another k-point that was equivalent before the strain, would be missed. That earlier run had no U, so the true gap may be smaller even at rest. The k-points are in the calculated cell's reciprocal vectors. A relaxation starts from a guess in the open learned potential PET-OMat, as far as that stays near the start, and DFT takes it to forces under 10 meV/Å, or 20 after eight points. One that doesn't get there may end by repeating its best geometry. For each point the listings have VASP's last cycle, its energy in eV and its stress, and then the largest force. The stress is in kbar, in the order xx, yy, zz, xy, yz, zx, and is positive in compression, so a tenth of the mean of the first three is a pressure in GPa. The unstrained cell's last point was:

```
DAV:  14    -0.170157432549E+03   -0.33142E-08   -0.24301E-08  8036   0.370E-03
   1 F= -.17015743E+03 E0= -.17015743E+03  d E =-.517744E-13  mag=    12.0000
  in kB      -5.96583    -5.94642    -5.80476     0.00051     0.00997     0.02830
```

The levels, in eV, are:

```
on the mesh  k = 0.0000 0.0000 0.0000  spin 1  highest filled 0.4626  lowest empty 3.5274
on the mesh  k = 0.4000 0.0000 0.0000  spin 2  highest filled -2.2454  lowest empty 3.0071
at an edge   k = 0.0000 0.0000 0.0000  spin 1  highest filled 0.4625  lowest empty 3.5274
at an edge   k = -0.5000 0.0000 0.0000  spin 1  highest filled 0.4469  lowest empty 5.0025
at an edge   k = 0.0000 0.0000 0.0000  spin 2  highest filled -2.1657  lowest empty 3.1069
at an edge   k = -0.5000 0.0000 0.0000  spin 2  highest filled -2.2484  lowest empty 2.9957
```

The gap is 2.9957 − 0.4626 = 2.5331 eV.

### Under pressure

At each pressure the cell and the atoms relax to the least enthalpy, E + PV. The cell keeps its atoms and whatever symmetry it has, so a transition that needs a larger or less symmetric one would not show. Space groups are those found within 0.01 Å.

At a target of -1.50 GPa the points were:

```
point 1
DAV:  28    -0.170157432492E+03   -0.61709E-06   -0.38562E-07 11912   0.186E-02
   1 F= -.17015743E+03 E0= -.17015743E+03  d E =-.135769E-31  mag=    11.9999
  in kB      -6.00222    -5.98768    -5.83467     0.00102     0.01126     0.03482
  largest force 2.4 meV/Å
point 2
DAV:  17    -0.170111118718E+03    0.93736E-07   -0.22074E-06 14320   0.202E-02
   1 F= -.17011112E+03 E0= -.17011112E+03  d E =-.237002E-70  mag=    12.0000
  in kB     -19.54435   -20.93495   -19.37890    -0.05095     0.18182     0.14898
  largest force 56.4 meV/Å
point 3
DAV:  13    -0.170104040933E+03   -0.74405E-06   -0.54796E-07 12736   0.166E-02
   1 F= -.17010404E+03 E0= -.17010404E+03  d E =-.416065E-68  mag=    12.0000
  in kB     -21.30745   -21.32332   -20.93101    -0.02239     0.18393     0.23737
  largest force 19.6 meV/Å
point 4
DAV:  13    -0.170097330204E+03   -0.36679E-06   -0.56641E-07 12272   0.164E-02
   1 F= -.17009733E+03 E0= -.17009733E+03  d E =-.522749E-60  mag=    12.0000
  in kB     -21.61931   -21.49357   -21.44390     0.02964     0.05841     0.08375
  largest force 10.0 meV/Å
point 5
DAV:  10    -0.170097533163E+03   -0.27592E-06   -0.93012E-07 11792   0.237E-02
   1 F= -.17009753E+03 E0= -.17009753E+03  d E =-.148078E-56  mag=    12.0000
  in kB     -20.92140   -20.85680   -20.82923     0.02043     0.02363    -0.02381
  largest force 7.6 meV/Å
point 6
DAV:  11    -0.170102281982E+03   -0.46534E-06   -0.70609E-07 11876   0.193E-02
   1 F= -.17010228E+03 E0= -.17010228E+03  d E =-.934473E-56  mag=    12.0000
  in kB     -20.22562   -20.21735   -20.10132    -0.01291    -0.04943    -0.07975
  largest force 8.0 meV/Å
```

The last point's cell, positions and forces are:

```
  volume of cell :      264.80
      direct lattice vectors                 reciprocal lattice vectors
     5.563365303  0.001028450 -0.002696374     0.179764641 -0.102019837 -0.003172297
     2.772109058  4.884608347  0.000076649    -0.000037944  0.204746241 -0.000194686
     0.177248648  0.009299135  9.745098553     0.000049739 -0.000029838  0.102614813

 POSITION                                       TOTAL-FORCE (eV/Angst)
 -----------------------------------------------------------------------------------
      4.08911      0.48157      2.50708        -0.002394      0.003383     -0.005535
      3.50135      0.43953      1.45136         0.004569     -0.000124      0.003664
      2.25236      1.37194      5.82519         0.002417     -0.000537     -0.001648
      5.43744      2.91668      3.06657         0.001388      0.001569      0.004106
      6.99638      3.76100      8.21188        -0.000544      0.006575     -0.001445
      2.63538      2.98648      3.61389         0.001249      0.000188     -0.000529
      6.33259      3.73273      5.57067        -0.001630     -0.000363      0.000528
      1.31972      0.52632      3.32548         0.000591     -0.001975     -0.000670
      2.71822      1.27231      8.46513         0.005054      0.000175     -0.001657
      0.71132      0.49277      0.64137         0.001030     -0.006283      0.000622
      2.14822      2.88300      0.95700        -0.002130     -0.001405     -0.003500
      5.52369      1.40131      7.90225        -0.001272     -0.002147      0.001129
      4.94905      2.95140      0.40419        -0.003815     -0.001804      0.002419
      5.05595      1.24581      5.26688        -0.003337     -0.000565      0.001911
      3.79254      3.76633      2.00142        -0.000923     -0.004018      0.002284
      3.88931      0.49797      6.87393        -0.000982     -0.000847     -0.001155
      6.71222      2.13589      9.30119        -0.002988      0.003276      0.004543
      6.62022      2.13325      4.44425         0.003717      0.004901     -0.005068
 -----------------------------------------------------------------------------------
    total drift:                                0.003493     -0.003101      0.002624
```

The levels, in eV, are:

```
on the mesh  k = 0.4000 0.4000 0.0000  spin 1  highest filled -0.0240  lowest empty 4.3668
on the mesh  k = 0.4000 0.4000 0.0000  spin 2  highest filled -2.4616  lowest empty 2.6937
at an edge   k = 0.0000 0.0000 0.0000  spin 1  highest filled -0.0275  lowest empty 3.0834
at an edge   k = -0.5000 0.0000 0.0000  spin 1  highest filled -0.0255  lowest empty 4.5722
at an edge   k = 0.0000 0.0000 0.0000  spin 2  highest filled -2.4282  lowest empty 2.7734
at an edge   k = -0.5000 0.0000 0.0000  spin 2  highest filled -2.4830  lowest empty 2.6850
```

The gap is 2.6850 − (-0.0240) = 2.7090 eV.

At a target of 1.50 GPa the points were:

```
point 1
DAV:  36    -0.169727150342E+03    0.11255E-05   -0.13516E-05 13212   0.617E-02
   1 F= -.16972715E+03 E0= -.16972715E+03  d E =-.577949E-20  mag=    11.9999
  in kB      -1.76355    13.18652    17.34991     0.22876     0.57748   -11.46529
  largest force 2446.5 meV/Å
point 2
DAV:  12    -0.169922828382E+03   -0.28405E-06   -0.41324E-06 19648   0.222E-02
   1 F= -.16992283E+03 E0= -.16992283E+03  d E =-.856391E-16  mag=    12.0000
  in kB      -2.99924     8.79691     7.61361     1.68889     1.35198    -8.35229
  largest force 2117.7 meV/Å
point 3
DAV:  16    -0.169671981057E+03   -0.63125E-06   -0.77459E-07 12144   0.200E-02
   1 F= -.16967198E+03 E0= -.16967198E+03  d E =-.512039E-14  mag=    12.0000
  in kB      39.80132     1.67582    19.72525    -6.54852    -5.60245    32.51959
  largest force 7886.9 meV/Å
point 4
DAV:  15    -0.169985225817E+03    0.45692E-06   -0.10812E-06 12184   0.236E-02
   1 F= -.16998523E+03 E0= -.16998523E+03  d E =-.389919E-72  mag=    12.0000
  in kB       2.13119     7.95528     8.07443     1.04386     0.74210    -3.12347
  largest force 1141.9 meV/Å
point 5
DAV:  11    -0.170036052901E+03    0.24748E-06   -0.23140E-06 17596   0.233E-02
   1 F= -.17003605E+03 E0= -.17003605E+03  d E =-.451069E-15  mag=    12.0000
  in kB       4.20187     8.22434     7.23734     0.79237     0.63186    -1.50739
  largest force 772.9 meV/Å
point 6
DAV:  13    -0.170088373387E+03   -0.30105E-06   -0.52215E-06 20444   0.346E-02
   1 F= -.17008837E+03 E0= -.17008837E+03  d E =-.101296E-12  mag=    12.0000
  in kB       4.45213     8.11163     4.90443     0.93764     0.76274    -2.79578
  largest force 734.9 meV/Å
point 7
DAV:  13    -0.170106826285E+03   -0.35320E-06   -0.15999E-06 15192   0.232E-02
   1 F= -.17010683E+03 E0= -.17010683E+03  d E =-.521188E-26  mag=    12.0000
  in kB      10.83030     9.45459    17.20358    -0.63739    -1.82831     4.40772
  largest force 1375.0 meV/Å
point 8
DAV:  13    -0.170042325662E+03    0.57419E-06   -0.15703E-06 16900   0.234E-02
   1 F= -.17004233E+03 E0= -.17004233E+03  d E =-.127602E-18  mag=    12.0000
  in kB      10.00840    10.62058    -6.99196     0.02849     0.26177    -9.98540
  largest force 2863.2 meV/Å
point 9
DAV:  14    -0.170115197854E+03   -0.13744E-06   -0.12182E-06 14508   0.172E-02
   1 F= -.17011520E+03 E0= -.17011520E+03  d E =-.236195E-11  mag=    12.0000
  in kB       7.07443     8.63722     8.79319     0.23897     0.31160    -0.15136
  largest force 78.3 meV/Å
point 10
DAV:  10    -0.170114867496E+03   -0.69808E-06   -0.55679E-06 20864   0.269E-02
   1 F= -.17011487E+03 E0= -.17011487E+03  d E =-.303207E-21  mag=    12.0000
  in kB       8.00460     8.74454     8.62195     0.17383    -0.03730    -0.35592
  largest force 115.0 meV/Å
point 11
DAV:  11    -0.170114825201E+03   -0.13159E-06   -0.29278E-06 17852   0.298E-02
   1 F= -.17011483E+03 E0= -.17011483E+03  d E =-.134429E-17  mag=    12.0000
  in kB      10.06919     9.34135     8.78895    -0.10889     0.38350    -0.64973
  largest force 243.2 meV/Å
point 12
DAV:  11    -0.170116220658E+03   -0.48229E-06   -0.13745E-06 14204   0.180E-02
   1 F= -.17011622E+03 E0= -.17011622E+03  d E =-.982722E-20  mag=    12.0000
  in kB       8.90180     8.88156     8.89890    -0.10946     0.15600    -0.14127
  largest force 59.8 meV/Å
point 13
DAV:  11    -0.170117838799E+03    0.20239E-06   -0.87327E-06 21168   0.353E-02
   1 F= -.17011784E+03 E0= -.17011784E+03  d E =-.454270E-18  mag=    12.0000
  in kB       9.12909     9.01568     9.40289    -0.00985     0.07369     0.28580
  largest force 26.9 meV/Å
point 14
DAV:  11    -0.170118506749E+03   -0.31169E-06   -0.11563E-06 14420   0.218E-02
   1 F= -.17011851E+03 E0= -.17011851E+03  d E =-.106106E-17  mag=    12.0000
  in kB       8.34176     8.45850     8.35328     0.03114    -0.00155     0.07229
  largest force 32.6 meV/Å
point 15
DAV:  10    -0.170115165469E+03   -0.92110E-07   -0.36515E-06 18308   0.311E-02
   1 F= -.17011517E+03 E0= -.17011517E+03  d E =-.490770E-19  mag=    12.0000
  in kB       8.18854     8.44243     7.86036    -0.11829     0.07541    -0.31063
  largest force 90.0 meV/Å
point 16
DAV:  13    -0.170110997796E+03    0.16009E-06   -0.71229E-07 11512   0.257E-02
   1 F= -.17011100E+03 E0= -.17011100E+03  d E =-.459566E-19  mag=    12.0000
  in kB       8.35719     8.78971     7.75701    -0.06441     0.07023    -0.64656
  largest force 167.4 meV/Å
point 17
DAV:  12    -0.170113984242E+03   -0.36886E-06   -0.69704E-07 11972   0.159E-02
   1 F= -.17011398E+03 E0= -.17011398E+03  d E =-.288845E-19  mag=    12.0000
  in kB       9.10265     9.13378     9.62342    -0.02538     0.02838     0.20565
  largest force 61.6 meV/Å
point 18
DAV:   9    -0.170115143670E+03    0.73384E-06   -0.25075E-06 16640   0.286E-02
   1 F= -.17011514E+03 E0= -.17011514E+03  d E =-.200917E-18  mag=    12.0000
  in kB       8.87290     9.02024     9.03239     0.02006     0.00559    -0.06435
  largest force 32.0 meV/Å
point 19
DAV:  10    -0.170116359536E+03   -0.42404E-06   -0.11939E-06 11176   0.237E-02
   1 F= -.17011636E+03 E0= -.17011636E+03  d E =-.171986E-18  mag=    12.0000
  in kB       8.88658     8.92692     8.82873     0.06917     0.03055    -0.13492
  largest force 44.2 meV/Å
point 20
DAV:   8    -0.170116003101E+03   -0.82869E-06   -0.20925E-06 14844   0.252E-02
   1 F= -.17011600E+03 E0= -.17011600E+03  d E =-.759296E-19  mag=    12.0000
  in kB       8.69880     8.73300     8.83930    -0.03042     0.00900    -0.01379
  largest force 3.0 meV/Å
```

The last point's cell, positions and forces are:

```
  volume of cell :      244.11
      direct lattice vectors                 reciprocal lattice vectors
     5.392222384  0.013229616 -0.001987438     0.185708224 -0.104821840 -0.003377519
     2.697541703  4.779239528 -0.003849900    -0.000514074  0.209528459 -0.000011076
     0.173037089  0.000925952  9.485468120     0.000038702  0.000063079  0.105423710

 POSITION                                       TOTAL-FORCE (eV/Angst)
 -----------------------------------------------------------------------------------
      3.97989      0.42196      2.49601         0.000045      0.002248      0.000992
      3.39018      0.47934      1.44377        -0.000293     -0.001514     -0.002572
      2.14242      1.46443      5.82682         0.001673      0.000053     -0.001930
      5.31591      2.77083      2.84365        -0.000094      0.001218      0.002486
      7.09318      3.64007      7.90946        -0.001821      0.000957      0.001014
      2.60492      2.99961      3.64379        -0.001278      0.001445      0.000520
      5.84679      3.65558      5.42105         0.000269     -0.000171      0.001212
      1.43457      0.48339      3.29197        -0.001222      0.001650     -0.001311
      2.69087      1.06075      8.37311         0.002316      0.001514     -0.001145
      0.53769      0.52708      0.63947         0.000921     -0.001920     -0.001432
      2.05769      2.80617      1.01144        -0.000508     -0.002565     -0.001184
      5.38231      1.46410      7.56191        -0.000186      0.001014      0.001298
      4.77346      3.05656      0.22013        -0.000999     -0.002427      0.000403
      4.83923      1.08967      5.01066         0.002034     -0.000382      0.002034
      3.68758      3.71568      1.93851         0.000563     -0.000841      0.000105
      3.76609      0.44918      6.68525        -0.000385      0.000389     -0.000307
      6.53302      2.10882      9.01886        -0.001378     -0.001766     -0.000142
      6.39851      2.09854      4.34509         0.000344      0.001099     -0.000039
 -----------------------------------------------------------------------------------
    total drift:                                0.002620      0.000972     -0.007378
```

The levels, in eV, are:

```
on the mesh  k = 0.0000 0.0000 0.0000  spin 1  highest filled 0.8863  lowest empty 3.9017
on the mesh  k = 0.4000 0.4000 0.0000  spin 2  highest filled -2.0252  lowest empty 3.2696
at an edge   k = 0.0000 0.0000 0.0000  spin 1  highest filled 0.8863  lowest empty 3.9017
at an edge   k = -0.5000 0.0000 0.0000  spin 1  highest filled 0.8549  lowest empty 5.3744
at an edge   k = 0.0000 0.0000 0.0000  spin 2  highest filled -1.9127  lowest empty 3.3853
at an edge   k = -0.5000 0.0000 0.0000  spin 2  highest filled -1.9964  lowest empty 3.2600
```

The gap is 3.2600 − 0.8863 = 2.3737 eV.

At a target of 3.00 GPa the points were:

```
point 1
DAV:  26    -0.169419564734E+03   -0.72152E-06   -0.12328E-05 15004   0.141E-01
   1 F= -.16941956E+03 E0= -.16941956E+03  d E =-.203555E-53  mag=    12.0011
  in kB      25.96568    27.07644    27.31024     0.37728    -0.39703    -1.99504
  largest force 1210.1 meV/Å
point 2
DAV:  13    -0.169643534909E+03    0.11174E-06   -0.52058E-06 20024   0.360E-02
   1 F= -.16964353E+03 E0= -.16964353E+03  d E =-.572070E-40  mag=    12.0000
  in kB      13.38202    24.56396    21.55524     0.94262     0.89634    -1.50998
  largest force 2163.7 meV/Å
point 3
DAV:  15    -0.169816228692E+03    0.44864E-06   -0.81897E-07 12144   0.273E-02
   1 F= -.16981623E+03 E0= -.16981623E+03  d E =-.387054E-41  mag=    12.0000
  in kB      13.77680    19.41580    18.71254    -0.18942     0.36394     1.86840
  largest force 1205.0 meV/Å
point 4
DAV:  14    -0.169889590557E+03    0.43019E-06   -0.37588E-06 16832   0.265E-02
   1 F= -.16988959E+03 E0= -.16988959E+03  d E =-.112187E-57  mag=    12.0000
  in kB       0.24391    19.43666    11.22364     3.49295     2.41105    -9.77181
  largest force 3293.8 meV/Å
point 5
DAV:  12    -0.169915292334E+03    0.25571E-06   -0.81316E-06 21372   0.456E-02
   1 F= -.16991529E+03 E0= -.16991529E+03  d E =-.163785E-41  mag=    12.0000
  in kB      22.35053    24.99746    36.36415    -0.90264    -3.57868     8.05730
  largest force 2610.7 meV/Å
point 6
DAV:  15    -0.169972209524E+03    0.43635E-06   -0.67511E-07 12288   0.187E-02
   1 F= -.16997221E+03 E0= -.16997221E+03  d E =-.998727E-21  mag=    12.0000
  in kB      17.08143    24.20607    24.20593     1.73876     0.15754     0.83085
  largest force 744.3 meV/Å
point 7
DAV:  11    -0.169990339021E+03    0.48868E-06   -0.67552E-06 21600   0.361E-02
   1 F= -.16999034E+03 E0= -.16999034E+03  d E =-.972338E-18  mag=    12.0000
  in kB      18.52676    25.22930    25.77122     2.01185     0.25522     0.36052
  largest force 362.9 meV/Å
point 8
DAV:  12    -0.169999548466E+03   -0.12575E-06   -0.34611E-06 18944   0.325E-02
   1 F= -.16999955E+03 E0= -.16999955E+03  d E =-.249496E-18  mag=    12.0000
  in kB      20.21833    25.51268    20.07845     1.37167     0.84919    -4.10430
  largest force 1123.4 meV/Å
point 9
DAV:  13    -0.169990250788E+03   -0.38888E-06   -0.34895E-06 16144   0.237E-02
   1 F= -.16999025E+03 E0= -.16999025E+03  d E =-.122161E-16  mag=    12.0000
  in kB      24.72196    23.35969    24.71639    -0.86643    -0.51852     1.13474
  largest force 255.9 meV/Å
point 10
DAV:  12    -0.169991243728E+03   -0.54179E-06   -0.19776E-06 15564   0.207E-02
   1 F= -.16999124E+03 E0= -.16999124E+03  d E =-.686041E-16  mag=    12.0000
  in kB      25.32831    23.62300    22.52996     0.54572     1.23259    -1.61882
  largest force 430.6 meV/Å
point 11
DAV:  13    -0.169994496504E+03    0.50256E-06   -0.67055E-07 11516   0.228E-02
   1 F= -.16999450E+03 E0= -.16999450E+03  d E =-.181600E-15  mag=    12.0000
  in kB      24.19023    23.88948    23.43400    -0.06162    -0.04754    -0.24929
  largest force 112.6 meV/Å
point 12
DAV:  11    -0.170005046349E+03    0.67463E-07   -0.91532E-07 12956   0.222E-02
   1 F= -.17000505E+03 E0= -.17000505E+03  d E =-.141513E-14  mag=    12.0000
  in kB      23.76845    23.56855    22.76228     0.47101     0.30459    -1.15890
  largest force 225.2 meV/Å
point 13
DAV:  13    -0.170009586889E+03    0.17029E-06   -0.44516E-07 10344   0.177E-02
   1 F= -.17000959E+03 E0= -.17000959E+03  d E =-.230458E-15  mag=    12.0000
  in kB      23.23156    23.24459    22.78853     0.62898     0.34399    -1.16549
  largest force 231.2 meV/Å
point 14
DAV:  11    -0.170012838433E+03   -0.56951E-06   -0.77407E-07 11480   0.220E-02
   1 F= -.17001284E+03 E0= -.17001284E+03  d E =-.512490E-14  mag=    12.0000
  in kB      23.23928    23.40408    23.88471     0.27566     0.19561    -0.36966
  largest force 69.2 meV/Å
point 15
DAV:  13    -0.170012457384E+03   -0.15248E-06   -0.48259E-06 19236   0.262E-02
   1 F= -.17001246E+03 E0= -.17001246E+03  d E =-.104685E-10  mag=    12.0000
  in kB      22.22663    22.98161    22.43669    -0.09594    -0.26439     0.11337
  largest force 106.2 meV/Å
point 16
DAV:  13    -0.170012200436E+03    0.49826E-07   -0.23394E-06 14596   0.270E-02
   1 F= -.17001220E+03 E0= -.17001220E+03  d E =-.396378E-12  mag=    12.0000
  in kB      23.67318    23.64632    24.32244     0.01103     0.06139     0.10583
  largest force 54.8 meV/Å
point 17
DAV:  10    -0.170011362004E+03   -0.79341E-07   -0.24634E-06 17192   0.282E-02
   1 F= -.17001136E+03 E0= -.17001136E+03  d E =-.812489E-11  mag=    12.0000
  in kB      23.32403    23.59647    23.03181    -0.05884     0.02569    -0.17841
  largest force 76.3 meV/Å
point 18
DAV:  10    -0.170011154040E+03   -0.73130E-06   -0.21484E-06 14184   0.273E-02
   1 F= -.17001115E+03 E0= -.17001115E+03  d E =-.133957E-92  mag=    12.0000
  in kB      23.55399    23.72521    24.10785     0.12900    -0.04389     0.30717
  largest force 65.2 meV/Å
point 19
DAV:   9    -0.170010644585E+03    0.58678E-06   -0.46053E-06 19164   0.311E-02
   1 F= -.17001064E+03 E0= -.17001064E+03  d E =-.218645E-91  mag=    12.0000
  in kB      23.55618    23.81460    23.75222     0.10683     0.20908     0.20600
  largest force 11.3 meV/Å
```

The last point's cell, positions and forces are:

```
  volume of cell :      236.54
      direct lattice vectors                 reciprocal lattice vectors
     5.318546426  0.007897400 -0.009061681     0.188172867 -0.105713063 -0.003170422
     2.656186623  4.728319797 -0.007228513    -0.000314327  0.211668171 -0.000014609
     0.159099560  0.000885947  9.413436199     0.000180900  0.000060776  0.106228071

 POSITION                                       TOTAL-FORCE (eV/Angst)
 -----------------------------------------------------------------------------------
      3.92993      0.41138      2.46462         0.003874      0.004134     -0.006296
      3.33250      0.45491      1.41678         0.001181     -0.001014      0.003487
      2.10911      1.48735      5.82088        -0.003443      0.006854     -0.005794
      5.24295      2.72556      2.79198         0.002790     -0.007141      0.004410
      7.07182      3.60172      7.84359        -0.003348      0.002265     -0.002191
      2.57555      3.00669      3.65792        -0.002236     -0.003579      0.002134
      5.66670      3.60519      5.38900         0.003369     -0.001097     -0.000432
      1.45396      0.48359      3.27567         0.004765      0.005263      0.000022
      2.65785      1.00897      8.33147         0.006906     -0.001169      0.003016
      0.48456      0.50959      0.60333        -0.000431     -0.006656      0.009166
      2.01684      2.74768      1.03875        -0.008249      0.005830     -0.001093
      5.29683      1.49598      7.44963        -0.001718     -0.003040     -0.006565
      4.69003      3.04188      0.17909        -0.003117      0.003097     -0.005555
      4.75512      1.01914      4.93649         0.001438     -0.001732      0.000110
      3.63108      3.69052      1.91974        -0.000702     -0.002343      0.005636
      3.70730      0.42250      6.63118        -0.005497     -0.000677     -0.000639
      6.43724      2.08605      8.93079         0.001155      0.001935      0.004526
      6.29771      2.07759      4.31769         0.003263     -0.000931     -0.003943
 -----------------------------------------------------------------------------------
    total drift:                               -0.002512     -0.000746     -0.005769
```

The levels, in eV, are:

```
on the mesh  k = 0.0000 0.0000 0.0000  spin 1  highest filled 1.2700  lowest empty 4.2293
on the mesh  k = 0.4000 0.4000 0.0000  spin 2  highest filled -1.7734  lowest empty 3.4908
at an edge   k = 0.0000 0.0000 0.0000  spin 1  highest filled 1.2700  lowest empty 4.2293
at an edge   k = -0.5000 0.0000 0.0000  spin 1  highest filled 1.2240  lowest empty 5.7089
at an edge   k = 0.0000 0.0000 0.0000  spin 2  highest filled -1.6575  lowest empty 3.6206
at an edge   k = -0.5000 0.0000 0.0000  spin 2  highest filled -1.7685  lowest empty 3.4807
```

The gap is 3.4807 − 1.2700 = 2.2107 eV.

At a target of 5.00 GPa the points were:

```
point 1
DAV:  71    -0.168976832809E+03    0.73522E-06   -0.12640E-06 14485   0.113E-02
   1 F= -.16897683E+03 E0= -.16897683E+03  d E =-.162024E-92  mag=    10.0000
  in kB      14.53458    30.33969    40.34181     5.35423     3.55160    -0.82674
  largest force 2242.5 meV/Å
point 2
DAV:  61    -0.169135031829E+03    0.44180E-06   -0.23190E-07  8178   0.836E-03
   1 F= -.16913503E+03 E0= -.16913503E+03  d E =-.893020E-22  mag=    10.0000
  in kB      23.08738    39.19552    41.52342     1.27902     4.72571    -1.86756
  largest force 1967.4 meV/Å
point 3
DAV:  50    -0.168973910420E+03   -0.46030E-06   -0.24279E-07  9909   0.893E-03
   1 F= -.16897391E+03 E0= -.16897391E+03  d E =-.231534E-56  mag=    10.0000
  in kB      77.32230    57.45251    61.23529   -16.21778    -4.69401    21.95992
  largest force 5855.0 meV/Å
point 4
DAV:  45    -0.169188959700E+03   -0.68398E-06   -0.14781E-06 15069   0.116E-02
   1 F= -.16918896E+03 E0= -.16918896E+03  d E =-.325611E-28  mag=    10.0000
  in kB      32.17267    40.45432    45.06817    -1.87594     3.15819     1.66794
  largest force 927.3 meV/Å
point 5
DAV:  86    -0.169244348606E+03   -0.28682E-06   -0.19254E-07  8348   0.702E-03
   1 F= -.16924435E+03 E0= -.16924435E+03  d E =-.515307E-24  mag=    10.0000
  in kB      35.57270    41.84319    46.04530    -3.23560     2.56289     3.25699
  largest force 474.7 meV/Å
point 6
DAV:  49    -0.169295917576E+03    0.55667E-06   -0.18998E-07  8250   0.662E-03
   1 F= -.16929592E+03 E0= -.16929592E+03  d E =-.110356E-29  mag=    10.0000
  in kB      31.22467    41.95328    40.05909    -0.86376     3.64498    -1.94376
  largest force 1112.2 meV/Å
point 7
DAV:  74    -0.169317268580E+03   -0.89687E-07   -0.48608E-07 11861   0.916E-03
   1 F= -.16931727E+03 E0= -.16931727E+03  d E =-.300225E-43  mag=    10.0000
  in kB      31.06336    44.36395    36.47829     0.90274     2.42371    -3.36072
  largest force 1069.4 meV/Å
point 8
DAV:  16    -0.169225519790E+03   -0.87935E-06   -0.17578E-06 14540   0.189E-02
   1 F= -.16922552E+03 E0= -.16922552E+03  d E =-.110504E-10  mag=    10.0000
  in kB      40.63207    42.17027    42.13624     2.30709    -2.12108    -0.32715
  largest force 924.7 meV/Å
point 9
DAV:  27    -0.169204547646E+03   -0.44491E-06   -0.14486E-06 15834   0.142E-02
   1 F= -.16920455E+03 E0= -.16920455E+03  d E =-.206171E-19  mag=    10.0000
  in kB      39.25053    41.66992    33.55845    -0.59761    -0.58202    -7.10507
  largest force 1534.9 meV/Å
point 10
DAV:  44    -0.169261644559E+03    0.86086E-06   -0.28140E-07  9033   0.878E-03
   1 F= -.16926164E+03 E0= -.16926164E+03  d E =-.408038E-54  mag=    10.0000
  in kB      51.16625    46.49435    55.46759     1.12617     0.42399     9.43522
  largest force 1069.4 meV/Å
point 11
DAV:  20    -0.169236488930E+03   -0.46493E-06   -0.48368E-07 11914   0.116E-02
   1 F= -.16923649E+03 E0= -.16923649E+03  d E =-.581576E-17  mag=    10.0000
  in kB      44.28843    42.36483    43.05449     0.19550    -0.26202    -0.61621
  largest force 101.0 meV/Å
point 12
DAV:  24    -0.169278266314E+03   -0.33143E-06   -0.38712E-06 16337   0.179E-02
   1 F= -.16927827E+03 E0= -.16927827E+03  d E =-.340603E-13  mag=    10.0000
  in kB      41.70998    43.21759    41.69553     0.69327    -0.95576    -1.05394
  largest force 344.4 meV/Å
point 13
DAV:  25    -0.169285924193E+03    0.10157E-06   -0.29031E-06 16458   0.153E-02
   1 F= -.16928592E+03 E0= -.16928592E+03  d E =-.114797E-12  mag=    10.0000
  in kB      42.33642    43.76412    43.37007     1.26574     1.13099     0.19156
  largest force 109.1 meV/Å
point 14
DAV:  26    -0.169762960903E+03   -0.24537E-06   -0.49753E-07 11577   0.156E-02
   1 F= -.16976296E+03 E0= -.16976296E+03  d E =-.818018E-51  mag=     8.0000
  in kB      40.42900    45.36401    43.01209     1.75887     1.03194     0.40020
  largest force 293.6 meV/Å
point 15
DAV:  15    -0.169702392660E+03   -0.25415E-07   -0.88193E-07 12040   0.187E-02
   1 F= -.16970239E+03 E0= -.16970239E+03  d E =-.330581E-21  mag=     8.0000
  in kB      34.21397    44.28599    42.77828     0.74007     0.10332    -7.23874
  largest force 1262.1 meV/Å
point 16
DAV:  15    -0.169773094575E+03    0.50132E-06   -0.71153E-07 11044   0.196E-02
   1 F= -.16977309E+03 E0= -.16977309E+03  d E =-.340436E-14  mag=     8.0000
  in kB      43.15778    43.49568    44.47130     1.27869    -0.19900     0.73849
  largest force 157.9 meV/Å
point 17
DAV:  12    -0.169772071997E+03    0.50922E-06   -0.73984E-07 11670   0.207E-02
   1 F= -.16977207E+03 E0= -.16977207E+03  d E =-.226150E-20  mag=     8.0000
  in kB      43.48430    42.95823    43.49819     0.40604    -0.04903     0.27703
  largest force 86.2 meV/Å
point 18
DAV:  14    -0.169747362576E+03    0.57114E-06   -0.86562E-07 11319   0.234E-02
   1 F= -.16974736E+03 E0= -.16974736E+03  d E =-.123506E-68  mag=     8.0000
  in kB      43.08162    42.57037    41.47786    -0.86043     0.23428    -0.91034
  largest force 146.6 meV/Å
point 19
DAV:  11    -0.169765489699E+03   -0.93205E-08   -0.17149E-06 14216   0.314E-02
   1 F= -.16976549E+03 E0= -.16976549E+03  d E =-.446031E-67  mag=     8.0000
  in kB      43.28021    43.37483    43.43638     0.27053    -0.08209    -0.05445
  largest force 5.8 meV/Å
```

The last point's cell, positions and forces are:

```
  volume of cell :      221.19
      direct lattice vectors                 reciprocal lattice vectors
     4.956270945 -0.001534137 -0.085607609     0.201724469 -0.105622065 -0.000430307
     2.470120763  4.717790001 -0.043970889     0.000063901  0.211929279 -0.000098326
     0.022468030  0.004381061  9.457459976     0.001826279  0.000029254  0.105732283

 POSITION                                       TOTAL-FORCE (eV/Angst)
 -----------------------------------------------------------------------------------
      3.75221      0.24288      2.34093        -0.005048     -0.002271     -0.001653
      2.96182      0.24210      1.42393         0.002426     -0.003456      0.002339
      1.94128      1.65137      5.90816        -0.003884      0.000073      0.000299
      4.78672      2.63564      2.67320         0.000592     -0.001680      0.000082
      6.65097      3.60355      7.81984         0.000230      0.001179     -0.001485
      2.40278      3.07883      3.71005        -0.001456      0.003320      0.001119
      5.02708      3.59838      5.31829         0.000900      0.000578     -0.000346
      1.43503      0.52440      3.37670         0.000320      0.000726     -0.002198
      2.40794      0.93480      8.36974        -0.001305     -0.000527     -0.000155
      0.32244      0.51787      0.47252        -0.000151     -0.001455     -0.001605
      1.91569      2.63492      1.09525         0.001936     -0.003756      0.003068
      4.79362      1.64755      7.31307         0.001063      0.003030     -0.001110
      4.30058      3.06994      0.05512         0.004070      0.000221     -0.002351
      4.32680      0.92638      4.85419         0.000152      0.000755     -0.000920
      3.35327      3.87629      1.88112        -0.002689      0.003132      0.003387
      3.36483      0.33615      6.61197         0.001541     -0.001643     -0.000424
      5.89789      2.10983      8.86030         0.001875     -0.000028     -0.002284
      5.78808      2.10823      4.27738        -0.000573      0.001801      0.004238
 -----------------------------------------------------------------------------------
    total drift:                               -0.000998     -0.000727     -0.002012
```

The levels, in eV, are:

```
on the mesh  k = 0.0000 0.0000 0.0000  spin 1  highest filled 2.0336  lowest empty 3.6906
on the mesh  k = 0.0000 0.0000 0.3333  spin 1  highest filled 2.0206  lowest empty 3.6870
at an edge   k = 0.0000 0.0000 0.0000  spin 1  highest filled 2.0335  lowest empty 3.6909
at an edge   k = -0.5000 0.0000 0.0000  spin 1  highest filled 1.9627  lowest empty 3.7758
at an edge   k = 0.0000 0.0000 0.0000  spin 2  highest filled 0.8039  lowest empty 5.2422
at an edge   k = -0.5000 0.0000 0.0000  spin 2  highest filled 0.7575  lowest empty 6.3201
```

The gap is 3.6870 − 2.0336 = 1.6534 eV.

At a target of 10.00 GPa the points were:

```
point 1
DAV:  25    -0.168375688728E+03   -0.81855E-06   -0.67808E-07 11561   0.184E-02
   1 F= -.16837569E+03 E0= -.16837569E+03  d E =-.812343E-19  mag=     8.0000
  in kB      38.87146    65.99195    73.54430     7.99077    -1.01573    -4.70478
  largest force 3322.2 meV/Å
point 2
DAV:  15    -0.168679627402E+03    0.36165E-06   -0.49936E-07 11168   0.156E-02
   1 F= -.16867963E+03 E0= -.16867963E+03  d E =-.239171E-36  mag=     8.0000
  in kB      63.14177    81.45364    87.43133     2.89332    -0.69796     1.43720
  largest force 1772.7 meV/Å
point 3
DAV:  15    -0.168815468163E+03    0.70002E-07   -0.76990E-07 11608   0.214E-02
   1 F= -.16881547E+03 E0= -.16881547E+03  d E =-.485072E-26  mag=     8.0000
  in kB      56.08976    85.86813    87.42466     2.97880     1.06700    -5.38707
  largest force 3015.3 meV/Å
point 4
DAV:  14    -0.168636254216E+03    0.37207E-06   -0.16933E-06 12400   0.219E-02
   1 F= -.16863625E+03 E0= -.16863625E+03  d E =-.474569E-74  mag=     8.0000
  in kB     135.61444   118.05820   147.77439    -9.51527    -2.03473    40.82561
  largest force 5457.9 meV/Å
point 5
DAV:  13    -0.168924498544E+03    0.48483E-06   -0.13073E-06 12880   0.300E-02
   1 F= -.16892450E+03 E0= -.16892450E+03  d E =-.223045E-15  mag=     8.0000
  in kB      75.53578    87.51282    93.64543     0.90017     0.10536     4.75668
  largest force 944.1 meV/Å
point 6
DAV:  14    -0.168956501735E+03    0.47910E-06   -0.57334E-07 10992   0.155E-02
   1 F= -.16895650E+03 E0= -.16895650E+03  d E =-.691449E-17  mag=     8.0000
  in kB      80.55155    90.32229    95.91674     0.42856     0.55690     4.28044
  largest force 742.5 meV/Å
point 7
DAV:  15    -0.168967752231E+03    0.26762E-06   -0.73659E-07 10845   0.210E-02
   1 F= -.16896775E+03 E0= -.16896775E+03  d E =-.599376E-34  mag=     8.0000
  in kB      86.95066    89.82640    93.41636     0.68839     0.09745     1.19703
  largest force 234.3 meV/Å
point 8
DAV:  15    -0.168930258585E+03    0.71737E-06   -0.87549E-07 11661   0.250E-02
   1 F= -.16893026E+03 E0= -.16893026E+03  d E =-.281065E-53  mag=     8.0000
  in kB      87.44644    91.11624    86.22573    -0.31493    -2.24023    -2.63540
  largest force 970.1 meV/Å
point 9
DAV:  16    -0.168960570869E+03    0.48299E-06   -0.52879E-07 10445   0.157E-02
   1 F= -.16896057E+03 E0= -.16896057E+03  d E =-.370428E-38  mag=     8.0000
  in kB      92.79910    91.50170    96.25508     0.48059     0.47146     2.45522
  largest force 443.6 meV/Å
point 10
DAV:  13    -0.168935182686E+03    0.24945E-06   -0.10212E-06 11388   0.223E-02
   1 F= -.16893518E+03 E0= -.16893518E+03  d E =-.547694E-42  mag=     8.0000
  in kB      94.29852    93.43731    91.70715    -0.45325    -0.20221    -1.74117
  largest force 329.8 meV/Å
point 11
DAV:  12    -0.168943920094E+03   -0.45901E-06   -0.37291E-06 16889   0.268E-02
   1 F= -.16894392E+03 E0= -.16894392E+03  d E =-.246321E-40  mag=     8.0000
  in kB      91.22283    92.90291    91.05754    -0.38152    -1.11372    -1.46008
  largest force 295.2 meV/Å
point 12
DAV:  11    -0.168951520616E+03    0.81054E-07   -0.55252E-06 18677   0.527E-02
   1 F= -.16895152E+03 E0= -.16895152E+03  d E =-.623195E-42  mag=     8.0000
  in kB      93.30611    92.33624    93.00610     0.28901     0.15387     0.63863
  largest force 102.2 meV/Å
point 13
DAV:  11    -0.168950894702E+03   -0.45202E-06   -0.72586E-07 11906   0.265E-02
   1 F= -.16895089E+03 E0= -.16895089E+03  d E =-.662466E-42  mag=     8.0000
  in kB      91.98000    92.10052    92.22556     0.05395    -0.40836     0.04373
  largest force 24.4 meV/Å
point 14
DAV:  10    -0.168950295842E+03   -0.20502E-06   -0.16570E-06 13508   0.241E-02
   1 F= -.16895030E+03 E0= -.16895030E+03  d E =-.413238E-41  mag=     8.0000
  in kB      92.16593    92.47751    92.14705    -0.07665     0.02136    -0.18458
  largest force 50.5 meV/Å
point 15
DAV:   8    -0.168949404225E+03    0.13796E-06   -0.14525E-06 14559   0.246E-02
   1 F= -.16894940E+03 E0= -.16894940E+03  d E =-.254089E-41  mag=     8.0000
  in kB      92.45890    92.65467    92.63676    -0.00129    -0.08760    -0.04256
  largest force 22.2 meV/Å
point 16
DAV:  10    -0.168950042334E+03   -0.79560E-06   -0.29607E-06 15064   0.251E-02
   1 F= -.16895004E+03 E0= -.16895004E+03  d E =-.492387E-41  mag=     8.0000
  in kB      93.13610    92.80966    93.36076     0.18220     0.03769     0.05078
  largest force 39.7 meV/Å
point 17
DAV:  10    -0.168950837801E+03   -0.73417E-06   -0.15299E-06 12362   0.256E-02
   1 F= -.16895084E+03 E0= -.16895084E+03  d E =-.690999E-41  mag=     8.0000
  in kB      92.69713    92.59810    92.81296     0.03160    -0.00861     0.04774
  largest force 10.0 meV/Å
point 18
DAV:   8    -0.168952693255E+03    0.77895E-06   -0.27690E-06 14575   0.325E-02
   1 F= -.16895269E+03 E0= -.16895269E+03  d E =-.165409E-40  mag=     8.0000
  in kB      92.96762    92.72684    93.03486     0.10443     0.10368     0.13262
  largest force 24.8 meV/Å
point 19
DAV:   8    -0.168952707895E+03    0.32772E-06   -0.12676E-06 11814   0.296E-02
   1 F= -.16895271E+03 E0= -.16895271E+03  d E =-.123471E-40  mag=     8.0000
  in kB      92.59699    92.56774    92.73949     0.00317     0.03453     0.05259
  largest force 4.5 meV/Å
```

The last point's cell, positions and forces are:

```
  volume of cell :      203.10
      direct lattice vectors                 reciprocal lattice vectors
     4.658170790  0.003628454 -0.144581340     0.214818931 -0.108050720  0.001875852
     2.324462277  4.620053736 -0.073762212    -0.000170424  0.216532539 -0.000056619
    -0.081253906  0.002405377  9.443589503     0.003287546  0.000037041  0.105920216

 POSITION                                       TOTAL-FORCE (eV/Angst)
 -----------------------------------------------------------------------------------
      3.54541      0.20281      2.28985         0.000099     -0.001340      0.001121
      2.72331      0.20223      1.39252        -0.003947      0.000699     -0.002103
      1.80532      1.73181      5.94211        -0.001047     -0.001912     -0.000161
      4.44861      2.53113      2.55106         0.000462     -0.000834     -0.000533
      6.34276      3.52485      7.72784         0.000955      0.001124      0.000245
      2.26772      3.04870      3.72581        -0.000165     -0.001309      0.000983
      4.49425      3.52146      5.25008         0.000463      0.000421     -0.000831
      1.40304      0.51932      3.42405         0.002018     -0.000815      0.001264
      2.20161      0.81443      8.34646        -0.000726     -0.001132      0.001502
      4.86364      0.52166      0.25670         0.000303      0.001001     -0.001160
      1.81469      2.52854      1.12816         0.000791      0.000970     -0.000184
      4.37989      1.73129      7.18091        -0.002684      0.001254     -0.000884
      3.99477      3.04956     -0.04777        -0.000177      0.002660      0.000696
      3.98474      0.81350      4.77802        -0.000832     -0.000095      0.000425
      3.13093      3.89994      1.83837        -0.000744     -0.002755     -0.002263
      3.09204      0.25771      6.56183         0.002853      0.000025      0.000077
      5.47742      2.09006      8.75257         0.001321      0.000289      0.001730
      5.36368      2.08861      4.22575         0.001056      0.001750      0.000074
 -----------------------------------------------------------------------------------
    total drift:                               -0.002519      0.000003     -0.008083
```

The levels, in eV, are:

```
on the mesh  k = 0.0000 0.0000 0.0000  spin 1  highest filled 3.0072  lowest empty 4.2367
on the mesh  k = 0.0000 0.0000 0.3333  spin 1  highest filled 3.0026  lowest empty 4.2311
at an edge   k = 0.0000 0.0000 0.0000  spin 1  highest filled 3.0072  lowest empty 4.2367
at an edge   k = -0.5000 0.0000 0.0000  spin 1  highest filled 2.9501  lowest empty 4.3704
at an edge   k = 0.0000 0.0000 0.0000  spin 2  highest filled 1.5318  lowest empty 6.0914
at an edge   k = -0.5000 0.0000 0.0000  spin 2  highest filled 1.4476  lowest empty 7.2207
```

The gap is 4.2311 − 3.0072 = 1.2239 eV.

Together, the points are:

| pressure (GPa) | volume (Å³/atom) | energy (meV/atom) | a, b, c (Å) | space group | gap (eV) | cell's moment (μB) | largest atom's moment (μB) | Mn–F (Å) | Sn–F (Å) |
| --- | --- | --- | --- | --- | --- | --- | --- | --- | --- |
| -1.454 | 14.711 | 3.06 | 5.5634, 5.6164, 9.7467 | P1 | 2.709 | 12.00 | 4.31 | 2.1307 | 1.9774 |
| 0.000 | 14.070 | 0.00 | 5.4707, 5.5422, 9.5954 | P1 | 2.533 | 12.00 | 4.28 | 2.1161 | 1.9732 |
| 1.489 | 13.562 | 2.30 | 5.3922, 5.4880, 9.4870 | P1 | 2.374 | 12.00 | 4.26 | 2.1043 | 1.9693 |
| 3.004 | 13.141 | 8.15 | 5.3186, 5.4233, 9.4148 | P1 | 2.211 | 12.00 | 4.24 | 2.0941 | 1.9657 |
| 5.014 | 12.288 | 21.77 | 4.9570, 5.3255, 9.4575 | P1 | 1.653 | 8.00 | 4.22 | 2.0942 | 1.9627 |
| 10.002 | 11.283 | 66.93 | 4.6604, 5.1724, 9.4439 | C2 | 1.224 | 8.00 | 4.18 | 2.0824 | 1.9558 |

By 10.00 GPa the crystal's lengths have changed by -7.09% on average, and its mean bond lengths by -1.59% for Mn–F and -0.88% for Sn–F. The columns of bonds follow the same pairs of atoms at every pressure, those that at rest are within 1.2 times an atom's nearest distance and under 1 Å longer than the sum of the covalent radii, or else under 1.1 times that sum, counting only a cation's distances to anions. No kind of bond shortens nearly as much as the cell, so the volume is lost largely by bending or from the spaces between the polyhedra.

The Birch–Murnaghan equation of third order is P = (3K/2)(x⁷ − x⁵)[1 + (3/4)(K′ − 4)(x² − 1)], with x = (V₀/V)^(1/3). With V₀ held at 14.070 Å³/atom, a fit to 5 points gives K = 39.2 ± 4.4 GPa and K′ = 0.25 ± 1.36, where the error bars are the standard errors of the fit. It returns the pressures -1.729 0.000 1.443 2.667 5.110 GPa, and misses none by more than 0.337. The same equation fitted to the energies, with V₀ free, gives V₀ = 14.135 Å³/atom, K = 44.0 GPa and K′ = -5.64. A single crystal under pressure has the same stress everywhere, so K should equal Reuss's bound from the elastic tensor, which is 37.6 GPa.

The parabola through the three points nearest to zero pressure gives the gap a slope of -114.1 ± 37.7 meV/GPa. Against the logarithm of the volume the slope, which is the gap's deformation potential, is +4.16 ± 0.90 eV. The error bar is the largest change as further points join the fit.

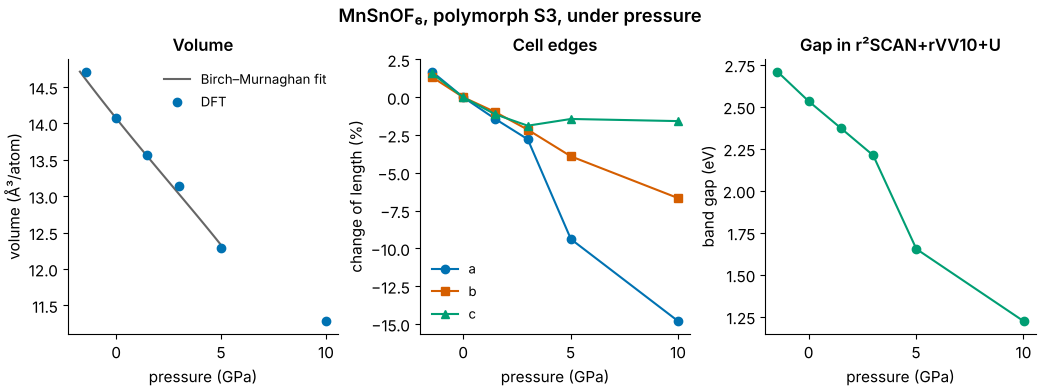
The volume of polymorph S3 against pressure (left), and the change in its cell's edges (middle) and its gap in DFT (right). That is the conventional P1 cell of these runs, whose a, b and c at rest are 5.47, 5.54 and 9.60 Å. At 10.00 GPa the volume is 19.8% smaller than at rest.

### As a strained film

The (0 0 1) planes are the lattice's most widely spaced, with the normal (0.00, 0.00, 1.00), and are the one orientation tried for a film. That plane is stretched or squeezed equally in all directions, as a substrate would hold it, with a positive misfit for a stretch, while the atoms, the thickness and the tilt of the cell's third axis relax. The cell is bulk crystal, with no surface or interface.

At a misfit of -3.0% the points were:

```
point 1
DAV:  23    -0.169812727326E+03   -0.62766E-06   -0.85802E-07 12116   0.224E-02
   1 F= -.16981273E+03 E0= -.16981273E+03  d E =-.295135E-33  mag=    12.0000
  in kB      73.45081    70.40026    58.97836     0.17495    -0.06364    -3.79590
  largest force 840.1 meV/Å
point 2
DAV:  13    -0.170020939565E+03    0.74231E-06   -0.45738E-06 16600   0.424E-02
   1 F= -.17002094E+03 E0= -.17002094E+03  d E =-.267392E-63  mag=    12.0000
  in kB      16.06390    19.34125    -5.25167    -0.26891    -0.21112    -2.82486
  largest force 135.7 meV/Å
point 3
DAV:  16    -0.170041456773E+03    0.11332E-07   -0.75801E-07 12464   0.229E-02
   1 F= -.17004146E+03 E0= -.17004146E+03  d E =-.505277E-17  mag=    12.0000
  in kB      14.13470    16.37881   -11.15334     0.10100    -0.16537     2.07941
  largest force 106.7 meV/Å
point 4
DAV:  11    -0.170048464828E+03    0.49530E-06   -0.14951E-06 14064   0.504E-02
   1 F= -.17004846E+03 E0= -.17004846E+03  d E =-.497943E-91  mag=    12.0000
  in kB      15.54187    18.03054    -6.67033     0.28865     0.35517     0.13626
  largest force 38.5 meV/Å
point 5
DAV:  14    -0.170047587456E+03   -0.25010E-06   -0.19921E-06 13948   0.211E-02
   1 F= -.17004759E+03 E0= -.17004759E+03  d E =-.610013E-11  mag=    12.0000
  in kB      15.10439    17.53807    -5.27608     0.16944    -0.15599    -0.53857
  largest force 66.0 meV/Å
point 6
DAV:  12    -0.170049702589E+03   -0.44016E-06   -0.91618E-07 12048   0.267E-02
   1 F= -.17004970E+03 E0= -.17004970E+03  d E =-.116924E-20  mag=    12.0000
  in kB      15.84490    18.46073    -6.17187     0.19449    -0.02631    -0.06558
  largest force 12.6 meV/Å
point 7
DAV:   9    -0.170049906466E+03   -0.39310E-06   -0.10369E-06 12644   0.220E-02
   1 F= -.17004991E+03 E0= -.17004991E+03  d E =-.253049E-18  mag=    12.0000
  in kB      15.27009    18.02102    -6.40399     0.17029    -0.04967    -0.03373
  largest force 16.0 meV/Å
point 8
DAV:  10    -0.170050107724E+03   -0.37334E-06   -0.54973E-06 18596   0.258E-02
   1 F= -.17005011E+03 E0= -.17005011E+03  d E =-.234626E-16  mag=    12.0000
  in kB      14.81302    17.61205    -6.41479    -0.04037    -0.05275    -0.12505
  largest force 23.3 meV/Å
point 9
DAV:   9    -0.170050232041E+03   -0.53395E-06   -0.15859E-06 12916   0.269E-02
   1 F= -.17005023E+03 E0= -.17005023E+03  d E =-.238343E-16  mag=    12.0000
  in kB      14.99643    17.65126    -6.17192     0.06705    -0.03619    -0.01863
  largest force 10.5 meV/Å
```

The last point's cell, positions and forces are:

```
  volume of cell :      243.02
      direct lattice vectors                 reciprocal lattice vectors
     5.306583718  0.000685860 -0.018050390     0.188449921 -0.106446367 -0.002643984
     2.643897891  4.680908317 -0.008826538    -0.000028102  0.213649353 -0.000143480
     0.140992000  0.006589107  9.783926712     0.000347646 -0.000003640  0.102203444

 POSITION                                       TOTAL-FORCE (eV/Angst)
 -----------------------------------------------------------------------------------
      3.92258      0.44832      2.50366        -0.002627     -0.002581      0.003774
      3.31170      0.41546      1.46240        -0.003018      0.002533     -0.000285
      2.12008      1.47597      5.98576         0.004971      0.007087      0.001651
      5.21233      2.73163      2.96575        -0.000379      0.002683      0.007041
      6.96460      3.58902      8.19034         0.004229     -0.002979     -0.001818
      2.55009      2.97366      3.74696        -0.004919     -0.001654     -0.002349
      5.70611      3.57513      5.58885        -0.000238     -0.002043     -0.000193
      1.41286      0.49227      3.37982        -0.004969      0.006000     -0.001869
      2.60564      1.01751      8.59722        -0.001252     -0.005452      0.003450
      0.51602      0.46758      0.61105        -0.000645      0.002227     -0.004996
      2.01420      2.70525      1.04108        -0.006350      0.005446      0.000364
      5.25434      1.48914      7.78401         0.003286      0.001005     -0.002969
      4.67298      2.94944      0.25782         0.001897     -0.007997     -0.003205
      4.76848      1.00451      5.17171         0.005795      0.000588      0.006292
      3.60888      3.63884      1.99917         0.004994      0.000699     -0.009210
      3.68895      0.43376      6.88966         0.002492     -0.003324      0.003391
      6.39259      2.05346      9.28860        -0.002397      0.001763      0.001151
      6.28360      2.05399      4.47293        -0.000871     -0.004001     -0.000219
 -----------------------------------------------------------------------------------
    total drift:                               -0.006490     -0.000783     -0.001847
```

The levels, in eV, are:

```
on the mesh  k = 0.0000 0.0000 0.0000  spin 1  highest filled 0.9374  lowest empty 3.9389
on the mesh  k = 0.4000 0.0000 0.0000  spin 2  highest filled -1.9384  lowest empty 3.2088
at an edge   k = 0.0000 0.0000 0.0000  spin 1  highest filled 0.9370  lowest empty 3.9389
at an edge   k = -0.5000 0.0000 0.0000  spin 1  highest filled 0.8964  lowest empty 5.4458
at an edge   k = 0.0000 0.0000 0.0000  spin 2  highest filled -1.8344  lowest empty 3.3280
at an edge   k = -0.5000 0.0000 0.0000  spin 2  highest filled -1.9428  lowest empty 3.1953
```

The gap is 3.1953 − 0.9374 = 2.2579 eV.

At a misfit of -1.5% the points were:

```
point 1
DAV:  24    -0.170074668745E+03   -0.68475E-06   -0.37980E-07 12028   0.145E-02
   1 F= -.17007467E+03 E0= -.17007467E+03  d E =-.618815E-37  mag=    12.0000
  in kB      30.81422    29.49813    23.89737     0.07672    -0.01854    -1.54490
  largest force 387.0 meV/Å
point 2
DAV:  20    -0.170112433640E+03    0.58374E-06   -0.81687E-07 11656   0.209E-02
   1 F= -.17011243E+03 E0= -.17011243E+03  d E =-.814675E-22  mag=    12.0000
  in kB       0.26526     2.09633    -8.23626    -0.19609     0.00764    -0.93880
  largest force 78.8 meV/Å
point 3
DAV:  15    -0.170122831848E+03   -0.49708E-06   -0.34201E-06 15168   0.282E-02
   1 F= -.17012283E+03 E0= -.17012283E+03  d E =-.416357E-63  mag=    12.0000
  in kB       2.58622     3.26699   -11.33544    -0.10541     0.07062     1.22061
  largest force 96.4 meV/Å
point 4
DAV:  14    -0.170129282535E+03    0.56471E-06   -0.24388E-06 14112   0.233E-02
   1 F= -.17012928E+03 E0= -.17012928E+03  d E =-.475465E-15  mag=    12.0000
  in kB       6.25075     7.25223    -5.04882     0.04719    -0.02949     0.17536
  largest force 27.6 meV/Å
point 5
DAV:  11    -0.170129514443E+03   -0.23789E-06   -0.32866E-06 16816   0.414E-02
   1 F= -.17012951E+03 E0= -.17012951E+03  d E =-.207649E-18  mag=    12.0000
  in kB       5.57145     6.79484    -4.45788    -0.05952    -0.00822    -0.41870
  largest force 23.9 meV/Å
point 6
DAV:  11    -0.170130069418E+03   -0.24625E-06   -0.11340E-06 10524   0.245E-02
   1 F= -.17013007E+03 E0= -.17013007E+03  d E =-.551324E-17  mag=    12.0000
  in kB       4.54567     5.77580    -6.12976    -0.01145     0.01557    -0.01013
  largest force 6.9 meV/Å
point 7
DAV:  11    -0.170129941282E+03   -0.31109E-06   -0.81966E-07 10724   0.192E-02
   1 F= -.17012994E+03 E0= -.17012994E+03  d E =-.194666E-16  mag=    12.0000
  in kB       4.49975     5.77824    -6.31721     0.02744    -0.04395     0.03664
  largest force 12.7 meV/Å
point 8
DAV:  10    -0.170130092002E+03    0.32672E-06   -0.96917E-07 11716   0.233E-02
   1 F= -.17013009E+03 E0= -.17013009E+03  d E =-.547022E-17  mag=    12.0000
  in kB       4.55268     5.79999    -6.10270    -0.01414     0.02188     0.02969
  largest force 6.7 meV/Å
point 9
DAV:   8    -0.170130087361E+03   -0.58983E-06   -0.10845E-06 12400   0.239E-02
   1 F= -.17013009E+03 E0= -.17013009E+03  d E =-.101036E-16  mag=    12.0000
  in kB       4.87362     6.08715    -5.71746     0.00313    -0.04775     0.05501
  largest force 6.8 meV/Å
```

The last point's cell, positions and forces are:

```
  volume of cell :      248.00
      direct lattice vectors                 reciprocal lattice vectors
     5.388644851  0.000697171 -0.009320660     0.185583781 -0.104825771 -0.003003424
     2.684783216  4.753293775 -0.005147966    -0.000027419  0.210395795 -0.000114675
     0.159691765  0.005298224  9.682554322     0.000178633  0.000010954  0.103275580

 POSITION                                       TOTAL-FORCE (eV/Angst)
 -----------------------------------------------------------------------------------
      3.97050      0.45944      2.49229         0.002868      0.003286     -0.002153
      3.37598      0.42157      1.44134         0.002962      0.004152     -0.000499
      2.15754      1.44954      5.90127        -0.001363     -0.000944      0.001225
      5.28782      2.78790      2.95459         0.003026      0.003423      0.002218
      7.01470      3.64185      8.11867         0.002997     -0.000864     -0.002186
      2.57943      3.00357      3.69510        -0.001817     -0.002867      0.004049
      5.87301      3.62570      5.54477        -0.001054     -0.003206      0.001280
      1.40404      0.50906      3.32634        -0.000110      0.003513     -0.000177
      2.66697      1.08942      8.50544        -0.002250     -0.002904     -0.000731
      0.55840      0.47765      0.61676         0.001138      0.002481      0.001512
      2.04934      2.75921      1.03056         0.000028      0.001934     -0.003299
      5.36567      1.45727      7.73161        -0.002865      0.001163     -0.001894
      4.75662      2.96856      0.27726         0.002301     -0.000145      0.000787
      4.85278      1.06953      5.13456        -0.000068     -0.001187     -0.001956
      3.66919      3.68575      1.98140        -0.002651     -0.000464      0.004257
      3.76014      0.45260      6.82471        -0.001728     -0.006280     -0.001996
      6.50631      2.08010      9.21144        -0.001087     -0.000691      0.002553
      6.39097      2.08308      4.42815        -0.000326     -0.000399     -0.002990
 -----------------------------------------------------------------------------------
    total drift:                               -0.000671     -0.008769     -0.001988
```

The levels, in eV, are:

```
on the mesh  k = 0.0000 0.0000 0.0000  spin 1  highest filled 0.7065  lowest empty 3.7409
on the mesh  k = 0.4000 0.0000 0.0000  spin 2  highest filled -2.1112  lowest empty 3.1126
at an edge   k = 0.0000 0.0000 0.0000  spin 1  highest filled 0.7065  lowest empty 3.7409
at an edge   k = -0.5000 0.0000 0.0000  spin 1  highest filled 0.6804  lowest empty 5.2300
at an edge   k = 0.0000 0.0000 0.0000  spin 2  highest filled -2.0126  lowest empty 3.2232
at an edge   k = -0.5000 0.0000 0.0000  spin 2  highest filled -2.1148  lowest empty 3.1003
```

The gap is 3.1003 − 0.7065 = 2.3938 eV.

At a misfit of +1.5% the points were:

```
point 1
DAV:  24    -0.170079736337E+03   -0.34119E-06   -0.45354E-07 12004   0.152E-02
   1 F= -.17007974E+03 E0= -.17007974E+03  d E =-.507743E-39  mag=    11.9999
  in kB     -37.69486   -36.70709   -30.97321    -0.04621     0.01903     1.08160
  largest force 326.1 meV/Å
point 2
DAV:  19    -0.170128457465E+03    0.80498E-06   -0.43183E-07 12240   0.158E-02
   1 F= -.17012846E+03 E0= -.17012846E+03  d E =-.121376E-10  mag=    12.0000
  in kB     -16.02672   -17.20966    -5.43619     0.11235     0.24563    -0.64602
  largest force 43.7 meV/Å
point 3
DAV:  11    -0.170129433244E+03    0.50521E-06   -0.35674E-06 17716   0.437E-02
   1 F= -.17012943E+03 E0= -.17012943E+03  d E =-.116454E-20  mag=    12.0000
  in kB     -16.37863   -17.27328    -5.13422    -0.04705     0.06975     0.19551
  largest force 19.7 meV/Å
point 4
DAV:  15    -0.170126344641E+03   -0.38336E-06   -0.70338E-07 11872   0.187E-02
   1 F= -.17012634E+03 E0= -.17012634E+03  d E =-.134137E-15  mag=    12.0000
  in kB     -18.01696   -19.01775    -6.23936    -0.57628    -0.09302     0.40705
  largest force 36.6 meV/Å
point 5
DAV:  12    -0.170129476009E+03   -0.25641E-06   -0.11911E-06 12260   0.317E-02
   1 F= -.17012948E+03 E0= -.17012948E+03  d E =-.128983E-11  mag=    12.0000
  in kB     -16.72903   -17.66213    -5.37960    -0.24323     0.05174     0.17545
  largest force 14.1 meV/Å
point 6
DAV:  12    -0.170128597816E+03    0.54263E-06   -0.30845E-06 16284   0.312E-02
   1 F= -.17012860E+03 E0= -.17012860E+03  d E =-.657738E-11  mag=    12.0000
  in kB     -17.64461   -18.60953    -6.47841    -0.41172    -0.14772     0.08189
  largest force 18.3 meV/Å
point 7
DAV:  12    -0.170129411393E+03   -0.37077E-06   -0.82553E-07 11616   0.234E-02
   1 F= -.17012941E+03 E0= -.17012941E+03  d E =-.509176E-11  mag=    12.0000
  in kB     -17.18113   -18.16172    -6.00221    -0.29521    -0.01340     0.05855
  largest force 7.5 meV/Å
```

The last point's cell, positions and forces are:

```
  volume of cell :      258.70
      direct lattice vectors                 reciprocal lattice vectors
     5.552767028  0.000719490  0.006670049     0.180107805 -0.101724920 -0.003522224
     2.766553925  4.898064986  0.006441471    -0.000026133  0.204177371 -0.000269126
     0.193132027  0.012563675  9.512894416    -0.000126266 -0.000066929  0.105123129

 POSITION                                       TOTAL-FORCE (eV/Angst)
 -----------------------------------------------------------------------------------
      4.08005      0.48602      2.46262        -0.001348      0.005270     -0.002419
      3.50708      0.43684      1.39955        -0.002979     -0.006564      0.001410
      2.23653      1.39736      5.74215        -0.000547     -0.001020     -0.000025
      5.44265      2.91356      2.96028         0.000426      0.001603      0.000888
      7.12007      3.76707      8.02436        -0.005141     -0.000681     -0.001474
      2.64304      3.05196      3.60479        -0.000864     -0.000014     -0.001181
      6.21461      3.72121      5.48045         0.002308      0.000790     -0.000299
      1.38185      0.54891      3.23307        -0.000805     -0.001048      0.000939
      2.75285      1.23127      8.32113         0.001237      0.002833      0.001157
      0.64737      0.49474      0.61526         0.001843     -0.000302      0.002093
      2.12640      2.85825      1.00098         0.001976      0.001496     -0.001505
      5.54925      1.45310      7.65999         0.002160     -0.006542      0.000838
      4.92931      3.00273      0.34399        -0.000000     -0.002264      0.000042
      5.03221      1.19117      5.09049         0.001534     -0.000798     -0.003310
      3.78339      3.78817      1.96184         0.001505      0.001160      0.005011
      3.89793      0.48435      6.71816        -0.002657      0.006758     -0.001722
      6.72402      2.14711      9.08536         0.000495     -0.001040      0.000877
      6.60517      2.14239      4.35790         0.000858      0.000364     -0.001319
 -----------------------------------------------------------------------------------
    total drift:                                0.004065     -0.003194      0.002665
```

The levels, in eV, are:

```
on the mesh  k = 0.0000 0.0000 0.0000  spin 1  highest filled 0.2067  lowest empty 3.3044
on the mesh  k = 0.4000 0.0000 0.0000  spin 2  highest filled -2.3678  lowest empty 2.8924
at an edge   k = 0.0000 0.0000 0.0000  spin 1  highest filled 0.2067  lowest empty 3.3044
at an edge   k = -0.5000 0.0000 0.0000  spin 1  highest filled 0.2004  lowest empty 4.7705
at an edge   k = 0.0000 0.0000 0.0000  spin 2  highest filled -2.2938  lowest empty 2.9803
at an edge   k = -0.5000 0.0000 0.0000  spin 2  highest filled -2.3710  lowest empty 2.8819
```

The gap is 2.8819 − 0.2067 = 2.6752 eV.

At a misfit of +3.0% the points were:

```
point 1
DAV:  22    -0.169859744516E+03   -0.14290E-06   -0.74799E-07 13476   0.284E-02
   1 F= -.16985974E+03 E0= -.16985974E+03  d E =-.910998E-14  mag=    12.0001
  in kB     -64.83478   -63.15623   -52.03139    -0.06608     0.00850     1.69055
  largest force 604.9 meV/Å
point 2
DAV:  15    -0.170040179047E+03    0.37767E-06   -0.26086E-06 14648   0.323E-02
   1 F= -.17004018E+03 E0= -.17004018E+03  d E =-.307856E-19  mag=    12.0000
  in kB     -25.35210   -29.06087    -4.41117     0.13112     0.22169    -2.74795
  largest force 93.7 meV/Å
point 3
DAV:  13    -0.170044654366E+03   -0.26066E-06   -0.90166E-07 12176   0.234E-02
   1 F= -.17004465E+03 E0= -.17004465E+03  d E =-.358582E-20  mag=    12.0000
  in kB     -27.88574   -29.67417    -4.87043    -0.05239     0.35562     0.82919
  largest force 35.3 meV/Å
point 4
DAV:   9    -0.170045062582E+03    0.52303E-07   -0.61763E-06 19876   0.351E-02
   1 F= -.17004506E+03 E0= -.17004506E+03  d E =-.195624E-17  mag=    12.0000
  in kB     -28.23074   -30.20928    -5.64990    -0.13172     0.11818     0.18220
  largest force 27.5 meV/Å
point 5
DAV:   8    -0.170045102888E+03   -0.22393E-06   -0.19398E-06 14080   0.270E-02
   1 F= -.17004510E+03 E0= -.17004510E+03  d E =-.885302E-16  mag=    12.0000
  in kB     -27.98191   -30.01703    -5.62199    -0.21687    -0.02330    -0.14998
  largest force 7.5 meV/Å
```

The last point's cell, positions and forces are:

```
  volume of cell :      264.28
      direct lattice vectors                 reciprocal lattice vectors
     5.634828177  0.000730819  0.015659702     0.177491395 -0.100243817 -0.003847843
     2.807439257  4.970450452  0.010235987    -0.000025432  0.201203865 -0.000238723
     0.210932114  0.011223845  9.437368659    -0.000294489 -0.000051893  0.105968383

 POSITION                                       TOTAL-FORCE (eV/Angst)
 -----------------------------------------------------------------------------------
      4.14069      0.49037      2.45094        -0.003766      0.004647     -0.004540
      3.56350      0.43697      1.39010         0.002263     -0.000217      0.003155
      2.28045      1.39464      5.67378        -0.001452     -0.003523      0.000017
      5.52663      2.96465      2.96106         0.001607      0.003088      0.002339
      7.14900      3.82140      7.97659         0.002395     -0.001241      0.004027
      2.68013      3.06138      3.55140         0.000827     -0.000295     -0.001085
      6.38636      3.78110      5.43381         0.002220     -0.000758     -0.001240
      1.37095      0.55642      3.21089        -0.001596     -0.002605     -0.002056
      2.79677      1.30335      8.23396         0.004223      0.001166     -0.000295
      0.70472      0.50736      0.62029        -0.000006     -0.001838     -0.000007
      2.16485      2.91934      0.97373        -0.003183     -0.001165     -0.002774
      5.64418      1.42998      7.63860         0.002611      0.002230      0.001627
      5.00968      3.00747      0.37817        -0.003570     -0.000512      0.000115
      5.12671      1.25830      5.08278        -0.003460     -0.000326     -0.000411
      3.84561      3.84113      1.95356        -0.001793     -0.003164     -0.000342
      3.96221      0.49993      6.66957         0.005601     -0.000123      0.003330
      6.83280      2.17569      9.02949        -0.003496      0.002809      0.000743
      6.71458      2.17320      4.32819         0.000575      0.001827     -0.002602
 -----------------------------------------------------------------------------------
    total drift:                                0.003358      0.002656      0.008433
```

The levels, in eV, are:

```
on the mesh  k = 0.4000 0.4000 0.0000  spin 1  highest filled -0.0484  lowest empty 4.3339
on the mesh  k = 0.4000 0.4000 0.0000  spin 2  highest filled -2.4261  lowest empty 2.7738
at an edge   k = 0.0000 0.0000 0.0000  spin 1  highest filled -0.0497  lowest empty 3.0802
at an edge   k = -0.5000 0.0000 0.0000  spin 1  highest filled -0.0508  lowest empty 4.5361
at an edge   k = 0.0000 0.0000 0.0000  spin 2  highest filled -2.4011  lowest empty 2.8461
at an edge   k = -0.5000 0.0000 0.0000  spin 2  highest filled -2.4568  lowest empty 2.7647
```

The gap is 2.7647 − (-0.0484) = 2.8131 eV.

The stress that the unstrained cell keeps does work on any strain, which would favour one sign. So the strain energy is the energy less V₀ σ₀:ε, where ε is the whole strain of the relaxed cell. Together, the points are:

| misfit (%) | energy (meV/atom) | strain energy (meV/atom) | from the elastic tensor (meV/atom) | mean tension in the plane (GPa) | strain along the normal (%) | space group | gap (eV) | cell's moment (μB) | largest atom's moment (μB) |
| --- | --- | --- | --- | --- | --- | --- | --- | --- | --- |
| -3.0 | 5.96 | 5.96 | 6.24 | -2.253 | 1.99 | P1 | 2.258 | 12.00 | 4.26 |
| -1.5 | 1.52 | 1.52 | 1.56 | -1.156 | 0.93 | P1 | 2.394 | 12.00 | 4.27 |
| 0.0 | 0.00 | 0.00 | 0.00 | 0.000 | 0.00 | P1 | 2.533 | 12.00 | 4.28 |
| 1.5 | 1.56 | 1.56 | 1.56 | 1.184 | -0.85 | P1 | 2.675 | 12.00 | 4.29 |
| 3.0 | 6.24 | 6.24 | 6.24 | 2.329 | -1.64 | P1 | 2.813 | 12.00 | 4.29 |

The elastic tensor gives this plane a biaxial modulus M of 79.0 GPa, an energy of M e² per volume, and a strain along the normal of -0.62 e. The strain energies depart from that as the response stops being linear.

A strain can split a band edge or change which band it is, so the gap's slope is given for each side, from the unstrained point and the nearest other. For each 1% by which the misfit rises it is +93 ± 1 meV when squeezed and +95 ± 1 meV when stretched. The error bar is the change when the further point is used instead.

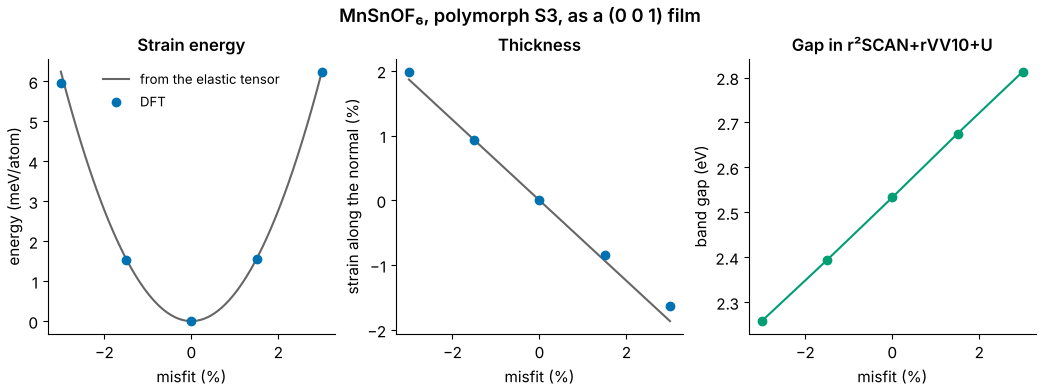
The strain energy of polymorph S3 when its (0 0 1) plane is stretched or squeezed equally in all directions (left), and its strain along the normal (middle) and its gap in DFT (right). The grey lines are what the elastic tensor predicts.

In 2 of these cells the net moment differs from the unstrained one's, by up to 4.0 μB, so they aren't all in one magnetic state.

The point at 10.00 GPa doesn't lie on one smooth curve with the others, with its atoms up to 0.52 Å from their places at rest, so it is left out of the fit.

The crystal follows the Birch–Murnaghan form poorly (K′ is 0.2, and the worst point is 0.34 GPa off), so the fitted values only summarise the points.

A compressed cell's energy is 6.8 meV per atom from the work that the fitted pressure does on it, so its atoms or electrons may have changed their state.

### How far to trust it

The error bars are those of the fits, and leave out the functional's error and the effect of temperature. These runs follow this polymorph alone, in its own cell and symmetry, so they would miss most transitions. These gaps are those of r²SCAN+rVV10+U, which are usually too small, so their changes mean more than their sizes.

Further known sources of error: the form of the fit or interpolation.

## Ideal strength of MnSnOF6, polymorph S3

The ideal strength is the highest stress that a perfect crystal bears before it gives way. A real one fails at its flaws far sooner, but the ideal strength sets the limit, and shows which bonds go first and whether shear or tension is the easier way to fail.

The settings and the unstrained structure are those of the elastic constants: VASP with plane waves up to 600 eV and r²SCAN+rVV10 with a Hubbard U of 1.7 eV on Mn's d shell (fitted to HSE06's moment), in a cell of 18 atoms with a 5×5×3 k-mesh. There is no spin–orbit coupling. The spins are parallel, since no other order had been established for this structure in a cell of this size. A load is applied in steps, each to the last one's relaxed cell. One strain is imposed, and the other five and the atoms relax until those stresses match the unstrained cell's, to forces under 10 meV/Å, or 20 after eight points. A relaxation starts from a guess in the open learned potential PET-OMat, where that stays near the start. That guess could break a bond too soon, so where the stress falls by over 3% straight after its highest, the step is done again without it. A load ends once its stress has fallen by about 2% from its highest, or after twelve steps, or at a step that doesn't settle. So only the first peak is found, which may be a slip or a change of structure rather than a fracture. The first pull is across the most widely spaced planes. The shear slides the most widely spaced planes along their shortest repeat, in one sense only. The cell keeps whatever symmetry the load leaves it, so a weaker way of failing that breaks that symmetry, or needs a larger cell, would be missed. The numbers of k-points and of points in the Fourier grids stay as they were, so along a stretch the k-mesh gets finer and the grids coarser.

For each point the listings have VASP's last cycle, its energy in eV and its stress, and then the largest force. The stress is in kbar, in the order xx, yy, zz, xy, yz, zx, and is positive in compression. In the tables it is multiplied by −0.1 and resolved on the load. It is the true stress, and the strain is the engineering one. Normal stresses first have the finite basis's offset taken off, which is 0.601 GPa, with tension positive, times the unstrained volume over the cell's own. The unstrained cell keeps a stress of -0.004 -0.006 -0.020 -0.001 -0.003 0.000 GPa, with tension positive and in the order xx, yy, zz, yz, xz, xy. Indices are the conventional cell's, and Cartesian directions refer to the frame that has x along a and y in the plane of a and b. The unstrained cell's last point was:

```
DAV:  14    -0.170157432549E+03   -0.33142E-08   -0.24301E-08  8036   0.370E-03
   1 F= -.17015743E+03 E0= -.17015743E+03  d E =-.517744E-13  mag=    12.0000
  in kB      -5.96583    -5.94642    -5.80476     0.00051     0.00997     0.02830
```

Gaps are followed on the k-mesh alone, whose points are in the calculated cell's reciprocal vectors, so the true one may be smaller.

The levels, in eV, are:

```
on the mesh  k = 0.0000 0.0000 0.0000  spin 1  highest filled 0.4626  lowest empty 3.5274
on the mesh  k = 0.4000 0.0000 0.0000  spin 2  highest filled -2.2454  lowest empty 3.0071
```

The gap is 3.0071 − 0.4626 = 2.5445 eV.

### The pull across (0 0 1)

In Cartesian axes the pull is along (0.00, 0.00, 1.00). Each step adds a strain of 3% to the last cell.

Step 1:

```
point 1
DAV:  26    -0.170021905588E+03   -0.78820E-06   -0.44466E-07 11928   0.148E-02
   1 F= -.17002191E+03 E0= -.17002191E+03  d E =-.237425E-19  mag=    12.0001
  in kB     -32.84815   -28.50921   -61.09784    -0.21895    -0.56530   -11.86224
  largest force 1896.2 meV/Å
point 2
DAV:  16    -0.170114783507E+03   -0.70800E-06   -0.57513E-07 12060   0.174E-02
   1 F= -.17011478E+03 E0= -.17011478E+03  d E =-.178164E-22  mag=    12.0000
  in kB      -5.27149    -5.67972   -22.79370     0.15911    -0.32144     0.32481
  largest force 105.3 meV/Å
point 3
DAV:  12    -0.170114893926E+03    0.68214E-06   -0.12182E-06 13152   0.237E-02
   1 F= -.17011489E+03 E0= -.17011489E+03  d E =-.181396E-71  mag=    12.0000
  in kB      -5.51648    -5.44683   -22.88483    -0.22345     0.33586    -0.10312
  largest force 55.9 meV/Å
point 4
DAV:  10    -0.170115564592E+03   -0.74887E-06   -0.80056E-06 23120   0.451E-02
   1 F= -.17011556E+03 E0= -.17011556E+03  d E =-.820109E-63  mag=    12.0000
  in kB      -5.78340    -5.76626   -23.08404     0.08250    -0.04132     0.01851
  largest force 17.3 meV/Å
point 5
DAV:  12    -0.170115585633E+03   -0.96596E-07   -0.48184E-07 10644   0.151E-02
   1 F= -.17011559E+03 E0= -.17011559E+03  d E =-.112499E-63  mag=    12.0000
  in kB      -6.03332    -5.97484   -23.51051    -0.02493     0.11990    -0.00521
  largest force 18.4 meV/Å
point 6
DAV:   9    -0.170115688617E+03    0.25742E-06   -0.14765E-06 14076   0.215E-02
   1 F= -.17011569E+03 E0= -.17011569E+03  d E =-.305626E-63  mag=    12.0000
  in kB      -5.86832    -5.83487   -23.37705    -0.00852     0.04237     0.02991
  largest force 7.9 meV/Å
```

The last point's cell, positions and forces are:

```
  volume of cell :      257.56
      direct lattice vectors                 reciprocal lattice vectors
     5.438455709  0.000036759 -0.010870027     0.183870687 -0.103932315 -0.002873102
     2.709012944  4.792762421 -0.005159424    -0.000001701  0.208648744 -0.000145462
     0.158295617  0.006890130  9.881242521     0.000202269 -0.000005388  0.101198611

 POSITION                                       TOTAL-FORCE (eV/Angst)
 -----------------------------------------------------------------------------------
      4.00693      0.47336      2.52503         0.003548     -0.002807     -0.001744
      3.41039      0.43005      1.47478         0.001382      0.000122     -0.002217
      2.19317      1.40415      5.94608         0.002778      0.003023     -0.000665
      5.31731      2.84163      3.07504        -0.003750     -0.001938      0.000737
      6.93905      3.68242      8.30424        -0.000933     -0.000482     -0.001145
      2.58631      2.97791      3.70136        -0.001238      0.002661      0.003100
      6.06359      3.65927      5.64498        -0.006255     -0.000828      0.001612
      1.34488      0.51424      3.38081         0.005219      0.001939     -0.001045
      2.66003      1.16862      8.61690         0.000675      0.000667     -0.000211
      0.63701      0.47845      0.63911         0.001172      0.001787     -0.000672
      2.08963      2.80828      0.99190        -0.001050      0.002038      0.000657
      5.38840      1.42289      7.96450         0.000088     -0.001363     -0.000989
      4.81872      2.93956      0.36090         0.000120      0.002304      0.002568
      4.92063      1.14402      5.29792         0.001113     -0.007706     -0.001133
      3.70193      3.70632      2.02404        -0.004335      0.003155      0.001626
      3.79084      0.47081      6.96428         0.000070     -0.000990     -0.000027
      6.55236      2.09385      9.41278         0.000446     -0.000794      0.000358
      6.45825      2.09477      4.50479         0.000949     -0.000789     -0.000808
 -----------------------------------------------------------------------------------
    total drift:                               -0.006849     -0.000488      0.014318
```

The levels, in eV, are:

```
on the mesh  k = 0.0000 0.0000 0.0000  spin 1  highest filled 0.2842  lowest empty 3.3597
on the mesh  k = 0.4000 0.0000 0.0000  spin 2  highest filled -2.3300  lowest empty 2.8237
```

The gap is 2.8237 − 0.2842 = 2.5395 eV.

Step 2:

```
point 1
DAV:  25    -0.169896640510E+03   -0.74971E-07   -0.22034E-06 15292   0.394E-02
   1 F= -.16989664E+03 E0= -.16989664E+03  d E =-.694823E-17  mag=    12.0000
  in kB     -32.05942   -27.88684   -76.83154    -0.25652    -0.60909   -10.83626
  largest force 1870.0 meV/Å
point 2
DAV:  14    -0.169985130407E+03   -0.82685E-06   -0.16299E-06 12776   0.200E-02
   1 F= -.16998513E+03 E0= -.16998513E+03  d E =-.939125E-15  mag=    12.0000
  in kB      -5.39901    -5.93397   -41.89597    -0.02551     0.11409     0.04329
  largest force 128.9 meV/Å
point 3
DAV:  10    -0.169985633636E+03   -0.65136E-06   -0.39703E-06 18716   0.267E-02
   1 F= -.16998563E+03 E0= -.16998563E+03  d E =-.264822E-13  mag=    12.0000
  in kB      -5.46536    -5.48869   -40.75547     0.05450     0.01444     0.12907
  largest force 58.3 meV/Å
point 4
DAV:   9    -0.169985899813E+03   -0.83630E-06   -0.39798E-06 18760   0.317E-02
   1 F= -.16998590E+03 E0= -.16998590E+03  d E =-.181781E-11  mag=    12.0000
  in kB      -5.91974    -5.78807   -41.20788     0.00943    -0.02677    -0.00753
  largest force 19.0 meV/Å
point 5
DAV:  10    -0.169985878728E+03    0.15676E-06   -0.89929E-07 12508   0.201E-02
   1 F= -.16998588E+03 E0= -.16998588E+03  d E =-.526663E-73  mag=    12.0000
  in kB      -5.85411    -5.79052   -41.39926    -0.00197     0.00016    -0.01072
  largest force 34.5 meV/Å
point 6
DAV:  10    -0.169985911824E+03   -0.76712E-06   -0.79060E-07 11708   0.204E-02
   1 F= -.16998591E+03 E0= -.16998591E+03  d E =-.984176E-68  mag=    12.0000
  in kB      -5.70201    -5.69754   -41.11473    -0.04431    -0.00058     0.06608
  largest force 7.4 meV/Å
point 7
DAV:   7    -0.169985844517E+03   -0.52823E-08   -0.68662E-06 21228   0.333E-02
   1 F= -.16998584E+03 E0= -.16998584E+03  d E =-.373477E-46  mag=    12.0000
  in kB      -5.71474    -5.73856   -41.21342    -0.09278     0.06590     0.11167
  largest force 24.2 meV/Å
point 8
DAV:   7    -0.169985869435E+03   -0.38279E-06   -0.63765E-06 20556   0.268E-02
   1 F= -.16998587E+03 E0= -.16998587E+03  d E =-.508195E-43  mag=    12.0000
  in kB      -5.78772    -5.86277   -41.32662    -0.02096     0.04837     0.11049
  largest force 14.0 meV/Å
point 9
DAV:   8    -0.169985890296E+03    0.38453E-06   -0.30556E-06 18108   0.275E-02
   1 F= -.16998589E+03 E0= -.16998589E+03  d E =-.402231E-39  mag=    12.0000
  in kB      -5.72856    -5.70239   -41.33141     0.05892     0.02037     0.01473
  largest force 6.4 meV/Å
```

The last point's cell, positions and forces are:

```
  volume of cell :      261.89
      direct lattice vectors                 reciprocal lattice vectors
     5.412979059 -0.000518107 -0.018622006     0.184722440 -0.104770645 -0.002524850
     2.695834442  4.753263154 -0.008448889     0.000019565  0.210370396 -0.000165952
     0.143655155  0.008015220 10.177465975     0.000338008 -0.000017062  0.098251528

 POSITION                                       TOTAL-FORCE (eV/Angst)
 -----------------------------------------------------------------------------------
      3.98800      0.48017      2.57731         0.005594     -0.002071     -0.001266
      3.37616      0.41727      1.53665         0.000429     -0.005727     -0.002849
      2.22390      1.39634      6.06070        -0.001281     -0.001470     -0.003216
      5.26121      2.83175      3.22102        -0.002587      0.001597     -0.000506
      6.83983      3.66029      8.55722        -0.000892      0.001339     -0.001322
      2.55093      2.94378      3.75498         0.000055      0.002233      0.002005
      6.08307      3.63376      5.79926         0.001431     -0.001591      0.001562
      1.29834      0.50892      3.48020         0.002656      0.002436      0.000587
      2.59634      1.16241      8.81930         0.001319     -0.000064      0.001121
      0.66377      0.46749      0.65426         0.000518     -0.000644     -0.001937
      2.10349      2.79212      0.96317         0.001818     -0.001094      0.000686
      5.31049      1.41289      8.25198         0.000525      0.000143      0.000866
      4.81137      2.89626      0.41601        -0.003948      0.003109      0.002262
      4.93387      1.13413      5.50298        -0.003099     -0.001669      0.000098
      3.68287      3.67299      2.07857         0.000455      0.001875     -0.001461
      3.76500      0.46956      7.16774        -0.000691     -0.000073      0.002562
      6.50141      2.07475      9.68889        -0.003103     -0.000749      0.000134
      6.43059      2.07732      4.62861         0.000802      0.002420      0.000674
 -----------------------------------------------------------------------------------
    total drift:                               -0.002976      0.002194     -0.019270
```

The levels, in eV, are:

```
on the mesh  k = 0.0000 0.0000 0.0000  spin 1  highest filled 0.0905  lowest empty 3.1792
on the mesh  k = 0.4000 0.4000 0.0000  spin 2  highest filled -2.3685  lowest empty 2.6413
```

The gap is 2.6413 − 0.0905 = 2.5508 eV.

Step 3:

```
point 1
DAV:  27    -0.169675924515E+03   -0.80842E-06   -0.10616E-06 12480   0.249E-02
   1 F= -.16967592E+03 E0= -.16967592E+03  d E =-.267149E-12  mag=    11.9997
  in kB     -31.27270   -27.24288   -93.33151    -0.33501    -0.83352    -9.74918
  largest force 1836.4 meV/Å
point 2
DAV:  19    -0.169766592366E+03   -0.61052E-06   -0.58035E-07 10464   0.167E-02
   1 F= -.16976659E+03 E0= -.16976659E+03  d E =-.900942E-44  mag=    12.0000
  in kB      -6.05328    -5.83049   -60.00652    -0.06095    -0.01591    -0.19690
  largest force 144.6 meV/Å
point 3
DAV:  13    -0.169768234124E+03   -0.85741E-06   -0.48770E-07 11668   0.180E-02
   1 F= -.16976823E+03 E0= -.16976823E+03  d E =-.116173E-38  mag=    12.0000
  in kB      -6.14154    -5.70356   -58.72061     0.01606     0.02690     0.06200
  largest force 37.2 meV/Å
point 4
DAV:  12    -0.169769939600E+03    0.55181E-06   -0.37487E-06 17348   0.234E-02
   1 F= -.16976994E+03 E0= -.16976994E+03  d E =-.279507E-31  mag=    12.0000
  in kB      -5.91361    -5.62380   -58.67543     0.00634     0.02098    -0.27247
  largest force 73.1 meV/Å
point 5
DAV:  12    -0.169770902248E+03    0.57081E-06   -0.21497E-06 14552   0.270E-02
   1 F= -.16977090E+03 E0= -.16977090E+03  d E =-.895260E-27  mag=    12.0000
  in kB      -5.98791    -5.99689   -58.51305     0.08063     0.16054    -0.03692
  largest force 21.3 meV/Å
point 6
DAV:  10    -0.169770431215E+03   -0.52467E-06   -0.14840E-06 12936   0.252E-02
   1 F= -.16977043E+03 E0= -.16977043E+03  d E =-.632349E-24  mag=    12.0000
  in kB      -5.56977    -5.59384   -58.67771    -0.02912    -0.08847    -0.21890
  largest force 96.3 meV/Å
point 7
DAV:  11    -0.169770929321E+03   -0.62788E-06   -0.97257E-07 11440   0.255E-02
   1 F= -.16977093E+03 E0= -.16977093E+03  d E =-.230605E-21  mag=    12.0000
  in kB      -5.60919    -5.60829   -58.14876     0.02753     0.04668     0.01700
  largest force 7.8 meV/Å
point 8
DAV:   8    -0.169770998351E+03   -0.88123E-07   -0.10153E-06 14176   0.192E-02
   1 F= -.16977100E+03 E0= -.16977100E+03  d E =-.722674E-20  mag=    12.0000
  in kB      -5.58486    -5.45715   -58.17484    -0.03618    -0.02474    -0.08034
  largest force 35.4 meV/Å
point 9
DAV:  10    -0.169771140759E+03   -0.41763E-06   -0.52762E-07 11104   0.160E-02
   1 F= -.16977114E+03 E0= -.16977114E+03  d E =-.617733E-18  mag=    12.0000
  in kB      -5.59598    -5.51700   -58.32686    -0.08361    -0.12504    -0.11424
  largest force 55.0 meV/Å
point 10
DAV:   9    -0.169771148731E+03   -0.30122E-06   -0.78701E-07 11484   0.222E-02
   1 F= -.16977115E+03 E0= -.16977115E+03  d E =-.189767E-16  mag=    12.0000
  in kB      -5.58418    -5.66682   -58.04369    -0.04248    -0.02062     0.12608
  largest force 19.5 meV/Å
```

The last point's cell, positions and forces are:

```
  volume of cell :      266.79
      direct lattice vectors                 reciprocal lattice vectors
     5.402943075 -0.002163257 -0.023775603     0.185032432 -0.105675559 -0.002174448
     2.689405587  4.709125186 -0.005601574     0.000083236  0.212305652 -0.000401732
     0.134487830  0.019782975 10.482676615     0.000419714 -0.000126232  0.095390337

 POSITION                                       TOTAL-FORCE (eV/Angst)
 -----------------------------------------------------------------------------------
      3.98438      0.52992      2.57606         0.009280      0.007290      0.014507
      3.35754      0.35593      1.55742        -0.011595     -0.006853     -0.014070
      2.31992      1.40943      6.14119        -0.003005      0.003681     -0.004900
      5.18219      2.83052      3.43005         0.001505      0.002040      0.003297
      6.75839      3.65220      8.84513         0.001453     -0.000650      0.001848
      2.48183      2.95771      3.79794        -0.002800      0.003382     -0.000254
      6.11724      3.59386      5.99389         0.000342     -0.001335     -0.000069
      1.26259      0.53474      3.56548        -0.001583      0.005633     -0.000052
      2.49898      1.15622      8.99623         0.002665     -0.002638     -0.001550
      0.70112      0.43265      0.65006        -0.002211     -0.002458     -0.003030
      2.14899      2.74374      0.92641        -0.000840     -0.003887      0.003254
      5.20435      1.43986      8.58704        -0.000803      0.000280     -0.002935
      4.84116      2.83353      0.52624         0.001684     -0.004922     -0.002061
      5.02096      1.08470      5.74919         0.004513      0.001012     -0.001337
      3.67241      3.64071      2.14874        -0.000426      0.001639      0.000087
      3.75574      0.47461      7.38618         0.002636     -0.001554     -0.005065
      6.46873      2.06050      9.98480        -0.001947     -0.000147      0.008523
      6.42669      2.06655      4.76869         0.001133     -0.000515      0.003806
 -----------------------------------------------------------------------------------
    total drift:                                0.007571      0.002107      0.009051
```

The levels, in eV, are:

```
on the mesh  k = 0.0000 0.0000 0.0000  spin 1  highest filled -0.1334  lowest empty 2.9680
on the mesh  k = 0.4000 0.4000 0.0000  spin 2  highest filled -2.4158  lowest empty 2.4436
```

The gap is 2.4436 − (-0.1334) = 2.5770 eV.

Step 4:

```
point 1
DAV:  25    -0.169376070665E+03    0.73801E-06   -0.23166E-06 15200   0.450E-02
   1 F= -.16937607E+03 E0= -.16937607E+03  d E =-.130979E-13  mag=    12.0002
  in kB     -30.10410   -26.60636  -107.94751    -1.07174    -1.98645    -7.89005
  largest force 1749.8 meV/Å
point 2
DAV:  18    -0.169447755838E+03   -0.76769E-06   -0.67288E-07 12500   0.177E-02
   1 F= -.16944776E+03 E0= -.16944776E+03  d E =-.474975E-27  mag=    12.0000
  in kB      -7.85202    -5.81436   -81.70645    -0.62622    -0.63373    -2.11766
  largest force 719.3 meV/Å
point 3
DAV:  13    -0.169443383087E+03    0.39589E-06   -0.10369E-06 14860   0.210E-02
   1 F= -.16944338E+03 E0= -.16944338E+03  d E =-.129906E-39  mag=    12.0000
  in kB       1.31409    -0.74987   -69.20677     0.65528     1.03339     3.58557
  largest force 1092.2 meV/Å
point 4
DAV:  12    -0.169451865376E+03   -0.43644E-06   -0.16454E-06 14816   0.236E-02
   1 F= -.16945187E+03 E0= -.16945187E+03  d E =-.313252E-28  mag=    12.0000
  in kB      -5.07043    -5.08458   -81.23044    -0.01099    -0.32297    -0.89049
  largest force 373.0 meV/Å
point 5
DAV:  15    -0.169451959006E+03   -0.63816E-06   -0.12035E-06 13652   0.194E-02
   1 F= -.16945196E+03 E0= -.16945196E+03  d E =-.140368E-20  mag=    12.0000
  in kB     -10.89775   -10.66543   -85.18872    -0.36817    -0.18098    -0.82281
  largest force 337.6 meV/Å
point 6
DAV:  17    -0.169459382339E+03    0.29340E-06   -0.58967E-07 11752   0.174E-02
   1 F= -.16945938E+03 E0= -.16945938E+03  d E =-.664370E-20  mag=    12.0000
  in kB      -6.57760    -6.24456   -79.17478     0.24883     0.43156     0.71831
  largest force 193.3 meV/Å
point 7
DAV:  16    -0.169456593524E+03   -0.55997E-06   -0.21756E-07 11304   0.102E-02
   1 F= -.16945659E+03 E0= -.16945659E+03  d E =-.400684E-22  mag=    12.0000
  in kB      -5.00091    -3.91133   -80.84315    -0.78225    -1.45255    -2.44135
  largest force 777.8 meV/Å
point 8
DAV:  12    -0.169460357520E+03    0.15881E-06   -0.13590E-06 15400   0.191E-02
   1 F= -.16946036E+03 E0= -.16946036E+03  d E =-.442756E-20  mag=    12.0000
  in kB      -4.44124    -4.89710   -77.93435     0.12404     0.09973     0.41371
  largest force 106.6 meV/Å
point 9
DAV:  12    -0.169461065501E+03    0.74177E-06   -0.72708E-07 12800   0.169E-02
   1 F= -.16946107E+03 E0= -.16946107E+03  d E =-.220707E-22  mag=    12.0000
  in kB      -5.37494    -5.30979   -79.64040    -0.20409    -0.30026    -0.81708
  largest force 267.2 meV/Å
point 10
DAV:  11    -0.169462077389E+03   -0.14148E-06   -0.21353E-06 15304   0.291E-02
   1 F= -.16946208E+03 E0= -.16946208E+03  d E =-.135836E-20  mag=    12.0000
  in kB      -6.63428    -6.18332   -80.29109    -0.11812    -0.13988    -0.52675
  largest force 186.8 meV/Å
point 11
DAV:  10    -0.169462151139E+03   -0.31950E-06   -0.22096E-06 16152   0.240E-02
   1 F= -.16946215E+03 E0= -.16946215E+03  d E =-.272993E-21  mag=    12.0000
  in kB      -5.61408    -5.57755   -79.39923    -0.00086    -0.02418     0.01530
  largest force 41.7 meV/Å
point 12
DAV:   9    -0.169462676061E+03   -0.74745E-06   -0.52269E-06 18196   0.348E-02
   1 F= -.16946268E+03 E0= -.16946268E+03  d E =-.712344E-23  mag=    12.0000
  in kB      -5.92740    -5.77148   -80.00966    -0.11640    -0.25614    -0.30684
  largest force 146.6 meV/Å
point 13
DAV:  11    -0.169463300821E+03    0.32282E-06   -0.70544E-07 11560   0.188E-02
   1 F= -.16946330E+03 E0= -.16946330E+03  d E =-.978783E-24  mag=    12.0000
  in kB      -5.39161    -5.14652   -79.44473    -0.06768    -0.25415    -0.36742
  largest force 137.0 meV/Å
point 14
DAV:  12    -0.169463840589E+03    0.76216E-07   -0.11249E-06 11576   0.164E-02
   1 F= -.16946384E+03 E0= -.16946384E+03  d E =-.147129E-24  mag=    12.0000
  in kB      -5.39972    -5.17268   -78.89317     0.05765    -0.07733    -0.04903
  largest force 21.7 meV/Å
point 15
DAV:  19    -0.169455655380E+03   -0.77866E-06   -0.63141E-07 11320   0.170E-02
   1 F= -.16945566E+03 E0= -.16945566E+03  d E =-.307562E-25  mag=    12.0000
  in kB     -11.03483    -9.43674   -84.22039    -1.12466    -2.15249    -2.32333
  largest force 744.8 meV/Å
point 16
DAV:  16    -0.169463690030E+03   -0.34656E-06   -0.99333E-07 12068   0.227E-02
   1 F= -.16946369E+03 E0= -.16946369E+03  d E =-.104015E-25  mag=    12.0000
  in kB      -5.85436    -5.82362   -78.10243     0.36183     0.47788     0.77950
  largest force 249.5 meV/Å
point 17
DAV:  14    -0.169464015905E+03   -0.82528E-06   -0.38713E-07 11344   0.148E-02
   1 F= -.16946402E+03 E0= -.16946402E+03  d E =-.108330E-24  mag=    12.0000
  in kB      -5.48394    -5.46486   -78.74076     0.08725     0.03272     0.14970
  largest force 33.1 meV/Å
point 18
DAV:  10    -0.169464185197E+03    0.10587E-07   -0.76861E-07 11528   0.185E-02
   1 F= -.16946419E+03 E0= -.16946419E+03  d E =-.151543E-25  mag=    12.0000
  in kB      -5.71219    -5.84988   -78.88658     0.07496     0.09756     0.22048
  largest force 40.9 meV/Å
```

The last point's cell, positions and forces are:

```
  volume of cell :      268.14
      direct lattice vectors                 reciprocal lattice vectors
     5.347206049  0.001636506 -0.032403199     0.187036918 -0.107308720 -0.001563866
     2.664992632  4.644994546  0.002294161    -0.000071590  0.215327043 -0.000938847
     0.117308013  0.047115014 10.797008580     0.000561337 -0.000367800  0.092613752

 POSITION                                       TOTAL-FORCE (eV/Angst)
 -----------------------------------------------------------------------------------
      3.91632      0.65937      2.60374         0.019274      0.017188      0.031709
      3.30685      0.26055      1.64017        -0.018836     -0.017432     -0.029438
      2.41981      1.48546      6.23867         0.001583     -0.002482      0.007650
      5.06166      2.81365      3.62537         0.000788      0.003192     -0.002275
      6.72556      3.62205      9.12172        -0.003620     -0.001220      0.000676
      2.38672      3.01773      3.88112         0.003038     -0.002464      0.000436
      6.02379      3.55525      6.19220        -0.000736     -0.000512     -0.001017
      1.24455      0.57695      3.66045         0.001471     -0.005423     -0.000566
      2.37250      1.07792      9.20918         0.004258      0.001556      0.001762
      0.67508      0.39356      0.64922         0.000759      0.002305     -0.004735
      2.16605      2.64336      0.91389        -0.000523      0.006342      0.000517
      5.05440      1.51108      8.88544         0.001355     -0.001127     -0.003854
      4.81514      2.79358      0.55836        -0.000661      0.000021     -0.001986
      5.08726      1.00221      5.98632        -0.007489     -0.002271      0.002036
      3.63068      3.59382      2.21928        -0.002573     -0.000282     -0.000826
      3.71650      0.48292      7.60446         0.000187     -0.002204     -0.000238
      6.38160      2.04374     10.27184         0.002170      0.002201      0.002774
      6.36827      2.06627      4.91862        -0.000444      0.002612     -0.002626
 -----------------------------------------------------------------------------------
    total drift:                               -0.005622      0.006113     -0.010930
```

The levels, in eV, are:

```
on the mesh  k = 0.0000 0.0000 0.0000  spin 1  highest filled -0.2830  lowest empty 2.8538
on the mesh  k = 0.4000 0.4000 0.0000  spin 2  highest filled -2.3633  lowest empty 2.2843
```

The gap is 2.2843 − (-0.2830) = 2.5673 eV.

The table follows the longest of each kind of bond that the unstrained crystal has, which are the contacts within 1.2 times an atom's nearest distance and under 1 Å longer than the sum of the covalent radii, or else under 1.1 times that sum, counting only a cation's distances to anions. Together, the steps are:

| strain (%) | stress (GPa) | energy (meV/atom) | volume (Å³/atom) | space group | gap on the mesh (eV) | cell's moment (μB) | largest atom's moment (μB) | longest Mn–F (Å) | longest Sn–F (Å) |
| --- | --- | --- | --- | --- | --- | --- | --- | --- | --- |
| 0.00 | -0.020 | 0.00 | 14.070 | P1 | 2.545 | 12.00 | 4.28 | 2.139 | 1.976 |
| 3.00 | 1.747 | 2.32 | 14.309 | P1 | 2.539 | 12.00 | 4.29 | 2.145 | 1.977 |
| 6.09 | 3.552 | 9.53 | 14.549 | P1 | 2.551 | 12.00 | 4.29 | 2.154 | 1.980 |
| 9.27 | 5.234 | 21.46 | 14.822 | P1 | 2.577 | 12.00 | 4.30 | 2.157 | 1.984 |
| 12.55 | 7.321 | 38.51 | 14.897 | P1 | 2.567 | 12.00 | 4.31 | 2.194 | 1.992 |

At step 4 the atoms were still moving when the relaxation stopped, with a force of 41 meV/Å, so that row is no relaxed state. In the relaxed steps the other five stresses stay within 0.010 GPa of the unstrained cell's. The first step's rise in stress over its strain is 58.9 GPa, where the elastic tensor, calculated separately, gives 59.2 for a very small one. The work of a step is the mean of stress times volume at its two ends, times its logarithmic strain, summed over the components. Up to step 3 that comes to 21.3 meV per atom, against a rise in energy of 21.5.

The stress was at its highest in the last relaxed step, and the next step did not settle, so that stress, 5.23 GPa at a strain of 9.3%, is only a lower bound on this path's strength.

### The pull along [0 1 0]

In Cartesian axes the pull is along (0.49, 0.87, 0.00). Each step adds a strain of 3% to the last cell.

Step 1:

```
point 1
DAV:  25    -0.170044273790E+03   -0.44446E-06   -0.55537E-07 12032   0.193E-02
   1 F= -.17004427E+03 E0= -.17004427E+03  d E =-.352028E-22  mag=    12.0000
  in kB     -29.55744   -43.20459   -29.28243   -13.81777     1.78990     1.34442
  largest force 468.1 meV/Å
point 2
DAV:  15    -0.170123097815E+03    0.19103E-06   -0.32822E-06 14752   0.293E-02
   1 F= -.17012310E+03 E0= -.17012310E+03  d E =-.795613E-15  mag=    12.0000
  in kB      -9.37931   -16.43968    -6.26816    -6.09038    -0.29480    -0.66162
  largest force 68.1 meV/Å
point 3
DAV:  16    -0.170126683113E+03   -0.49320E-07   -0.14444E-06 11244   0.231E-02
   1 F= -.17012668E+03 E0= -.17012668E+03  d E =-.631375E-75  mag=    12.0000
  in kB      -9.27314   -16.58434    -6.06437    -5.42802    -0.18434    -0.18433
  largest force 48.1 meV/Å
point 4
DAV:  16    -0.170113515384E+03    0.47198E-06   -0.11753E-06 12980   0.246E-02
   1 F= -.17011352E+03 E0= -.17011352E+03  d E =-.189918E-63  mag=    12.0000
  in kB     -12.53346   -20.26274   -10.97745    -4.16152     0.84911     0.48735
  largest force 148.1 meV/Å
point 5
DAV:  19    -0.170129244234E+03   -0.88100E-06   -0.39321E-07 11916   0.148E-02
   1 F= -.17012924E+03 E0= -.17012924E+03  d E =-.197735E-56  mag=    12.0000
  in kB      -9.04988   -15.41199    -5.24694    -5.69751    -0.03638     0.48452
  largest force 35.4 meV/Å
point 6
DAV:  14    -0.170131918280E+03   -0.67172E-07   -0.88278E-07 11492   0.193E-02
   1 F= -.17013192E+03 E0= -.17013192E+03  d E =-.457924E-57  mag=    12.0000
  in kB     -10.01122   -16.04692    -7.63207    -5.66186     0.16651    -0.13095
  largest force 175.1 meV/Å
point 7
DAV:  15    -0.170126868439E+03    0.42876E-06   -0.23648E-06 13636   0.275E-02
   1 F= -.17012687E+03 E0= -.17012687E+03  d E =-.136229E-63  mag=    12.0000
  in kB     -13.07753   -18.00473   -15.72811    -4.98253     1.13163    -3.59143
  largest force 1071.5 meV/Å
point 8
DAV:  15    -0.170134064693E+03    0.57479E-06   -0.13491E-06 12464   0.228E-02
   1 F= -.17013406E+03 E0= -.17013406E+03  d E =-.777306E-58  mag=    12.0000
  in kB      -8.88379   -15.27993    -6.57325    -5.09096    -0.39413    -0.57407
  largest force 102.1 meV/Å
point 9
DAV:  11    -0.170133336430E+03   -0.26890E-06   -0.23544E-06 17360   0.249E-02
   1 F= -.17013334E+03 E0= -.17013334E+03  d E =-.808725E-57  mag=    12.0000
  in kB      -7.58657   -13.08617    -5.44935    -4.53525    -0.38518    -1.51551
  largest force 341.2 meV/Å
point 10
DAV:  12    -0.170134965844E+03    0.72285E-06   -0.63025E-07 11736   0.182E-02
   1 F= -.17013497E+03 E0= -.17013497E+03  d E =-.773148E-57  mag=    12.0000
  in kB      -8.94365   -14.97524    -6.11356    -5.26035    -0.17664    -0.21881
  largest force 71.1 meV/Å
point 11
DAV:   9    -0.170135765282E+03    0.85875E-06   -0.22639E-06 17116   0.204E-02
   1 F= -.17013577E+03 E0= -.17013577E+03  d E =-.519689E-57  mag=    12.0000
  in kB      -8.92777   -14.78395    -5.85770    -5.39911     0.07576    -0.03773
  largest force 72.7 meV/Å
point 12
DAV:  12    -0.170136631223E+03   -0.57865E-06   -0.38728E-07 10444   0.133E-02
   1 F= -.17013663E+03 E0= -.17013663E+03  d E =-.362217E-58  mag=    12.0000
  in kB      -8.79937   -14.99828    -5.99089    -5.26275     0.12041    -0.33052
  largest force 107.8 meV/Å
point 13
DAV:  11    -0.170137165533E+03   -0.58052E-06   -0.68113E-07 12816   0.195E-02
   1 F= -.17013717E+03 E0= -.17013717E+03  d E =-.171777E-58  mag=    12.0000
  in kB      -9.37649   -15.25769    -7.13739    -5.18421     0.36505    -0.73011
  largest force 197.5 meV/Å
point 14
DAV:  11    -0.170137731606E+03   -0.33057E-06   -0.85689E-07 12232   0.194E-02
   1 F= -.17013773E+03 E0= -.17013773E+03  d E =-.389897E-58  mag=    12.0000
  in kB      -9.48347   -15.39657    -6.93664    -5.22131     0.10551    -0.36641
  largest force 78.0 meV/Å
point 15
DAV:  10    -0.170137990833E+03    0.44734E-06   -0.12183E-06 12096   0.269E-02
   1 F= -.17013799E+03 E0= -.17013799E+03  d E =-.411710E-59  mag=    12.0000
  in kB      -9.22424   -15.35386    -6.01662    -5.12657    -0.02847     0.29019
  largest force 62.8 meV/Å
point 16
DAV:  12    -0.170138395681E+03    0.18840E-06   -0.52440E-07 11020   0.162E-02
   1 F= -.17013840E+03 E0= -.17013840E+03  d E =-.209384E-60  mag=    12.0000
  in kB      -8.90795   -15.05238    -5.96954    -5.02924     0.10354    -0.04656
  largest force 41.8 meV/Å
point 17
DAV:   9    -0.170138658339E+03    0.14756E-06   -0.44855E-06 18592   0.357E-02
   1 F= -.17013866E+03 E0= -.17013866E+03  d E =-.394077E-59  mag=    12.0000
  in kB      -8.82215   -14.97186    -5.76828    -5.20150     0.15550     0.14468
  largest force 25.8 meV/Å
point 18
DAV:  13    -0.170139038071E+03    0.30267E-06   -0.33545E-07 10360   0.155E-02
   1 F= -.17013904E+03 E0= -.17013904E+03  d E =-.601920E-59  mag=    12.0000
  in kB      -9.08904   -14.94847    -5.73710    -5.51649     0.03615     0.39366
  largest force 72.6 meV/Å
```

The last point's cell, positions and forces are:

```
  volume of cell :      255.88
      direct lattice vectors                 reciprocal lattice vectors
     5.482469455  0.124250850  0.003486838     0.184806053 -0.106074350 -0.003933309
     2.841479260  4.951220719 -0.019055903    -0.004638172  0.204635041  0.000733993
     0.186037084 -0.030041618  9.551098546    -0.000076721  0.000447003  0.104702899

 POSITION                                       TOTAL-FORCE (eV/Angst)
 -----------------------------------------------------------------------------------
      4.05252      0.42309      2.62180         0.030234     -0.017843      0.054628
      3.48659      0.69493      1.59089        -0.037328      0.013643     -0.060744
      2.20586      1.48977      5.82226        -0.003445      0.000297     -0.001992
      5.45663      2.90221      2.83604         0.001026     -0.006187     -0.003043
      7.06318      3.74108      7.84597        -0.003905     -0.006128     -0.001447
      2.70589      2.88956      3.49837        -0.020980     -0.005826      0.003459
      6.25904      3.95746      5.28450         0.000864     -0.002122     -0.008810
      1.34376      0.40263      3.40724         0.003263      0.005403      0.009288
      2.76994      1.14395      8.40622         0.005289      0.000487      0.002158
      0.68544      0.65881      0.77449         0.004158      0.008714      0.000313
      2.16104      3.06112      0.85611        -0.005049     -0.006905     -0.000340
      5.51134      1.37672      7.75837         0.000442     -0.004593      0.000594
      4.91272      3.23825      0.22842        -0.006428      0.003872     -0.000989
      4.95207      1.46260      5.16467         0.011298      0.008737     -0.004020
      3.79631      3.86058      1.93026        -0.010042     -0.009218     -0.004483
      3.87031      0.52772      6.71561         0.002048      0.000979     -0.004910
      6.67909      2.25062      9.08535         0.014632      0.007472      0.012427
      6.56439      2.25206      4.33607         0.013922      0.009218      0.007911
 -----------------------------------------------------------------------------------
    total drift:                               -0.001338      0.003807     -0.001499
```

The levels, in eV, are:

```
on the mesh  k = 0.0000 0.0000 0.0000  spin 1  highest filled 0.3626  lowest empty 3.4215
on the mesh  k = 0.4000 0.0000 0.0000  spin 2  highest filled -2.1994  lowest empty 2.9136
```

The gap is 2.9136 − 0.3626 = 2.5510 eV.

The table follows the longest of each kind of bond that the unstrained crystal has, which are the contacts within 1.2 times an atom's nearest distance and under 1 Å longer than the sum of the covalent radii, or else under 1.1 times that sum, counting only a cation's distances to anions. Together, the steps are:

| strain (%) | stress (GPa) | energy (meV/atom) | volume (Å³/atom) | space group | gap on the mesh (eV) | cell's moment (μB) | largest atom's moment (μB) | longest Mn–F (Å) | longest Sn–F (Å) |
| --- | --- | --- | --- | --- | --- | --- | --- | --- | --- |
| 0.00 | -0.005 | 0.00 | 14.070 | P1 | 2.545 | 12.00 | 4.28 | 2.139 | 1.976 |
| 3.00 | 1.231 | 1.02 | 14.216 | P1 | 2.551 | 12.00 | 4.29 | 2.143 | 1.978 |

At step 1 the atoms were still moving when the relaxation stopped, with a force of 73 meV/Å, so that row is no relaxed state. 

The crystal gave way or kept moving within the first step, so these steps don't measure its strength along this load.

### The pull along [1 0 0]

In Cartesian axes the pull is along (1.00, 0.00, 0.00). Each step adds a strain of 3% to the last cell.

Step 1:

```
point 1
DAV:  21    -0.170044903349E+03    0.16017E-06   -0.32167E-06 16116   0.492E-02
   1 F= -.17004490E+03 E0= -.17004490E+03  d E =-.152651E-30  mag=    11.9999
  in kB     -51.74459   -22.62520   -32.84038    -0.03358    -0.11707     0.10450
  largest force 612.4 meV/Å
point 2
DAV:  14    -0.170122960848E+03   -0.81032E-07   -0.11267E-06 12448   0.237E-02
   1 F= -.17012296E+03 E0= -.17012296E+03  d E =-.402240E-90  mag=    12.0000
  in kB     -19.31917    -6.40244    -5.39880    -0.00836     0.10162    -0.67356
  largest force 57.3 meV/Å
point 3
DAV:  11    -0.170123624319E+03    0.77478E-06   -0.96548E-07 11148   0.242E-02
   1 F= -.17012362E+03 E0= -.17012362E+03  d E =-.179533E-13  mag=    12.0000
  in kB     -19.69774    -5.68139    -5.59676    -0.02078     0.06688     0.12333
  largest force 8.8 meV/Å
point 4
DAV:  12    -0.170123414415E+03    0.14080E-06   -0.70066E-07 11960   0.215E-02
   1 F= -.17012341E+03 E0= -.17012341E+03  d E =-.270087E-73  mag=    12.0000
  in kB     -20.13905    -5.60544    -5.88019     0.00113    -0.01945     0.23752
  largest force 14.4 meV/Å
point 5
DAV:  10    -0.170123685733E+03    0.15619E-06   -0.10044E-06 11656   0.215E-02
   1 F= -.17012369E+03 E0= -.17012369E+03  d E =-.214109E-73  mag=    12.0000
  in kB     -20.05451    -5.80413    -5.91043     0.02222     0.01806     0.06008
  largest force 8.4 meV/Å
```

The last point's cell, positions and forces are:

```
  volume of cell :      256.82
      direct lattice vectors                 reciprocal lattice vectors
     5.634828272 -0.004155083  0.006852926     0.177395203 -0.104150078 -0.003539557
     2.803280797  4.774558339  0.005068438     0.000154632  0.209352891 -0.000210611
     0.195939473  0.009454483  9.541882376    -0.000127486 -0.000036404  0.104803778

 POSITION                                       TOTAL-FORCE (eV/Angst)
 -----------------------------------------------------------------------------------
      4.13265      0.47955      2.47227        -0.004600      0.003099     -0.006377
      3.57159      0.43339      1.40240        -0.003077     -0.004276      0.003898
      2.26999      1.39128      5.76642        -0.000671      0.000648     -0.001157
      5.52698      2.82230      2.96772         0.000421      0.001865      0.001310
      7.23891      3.68625      8.04146         0.001450     -0.000366      0.001275
      2.65792      2.99140      3.61140        -0.000743      0.000316      0.001097
      6.27485      3.64676      5.49434         0.000041      0.000127     -0.000712
      1.42488      0.50657      3.24562        -0.000748      0.000820     -0.001111
      2.76405      1.16574      8.34755        -0.004461     -0.000478      0.001764
      0.64057      0.45465      0.62113        -0.000617      0.002151      0.000923
      2.14952      2.77813      0.99991         0.001999     -0.002495     -0.000408
      5.62975      1.42451      7.68063         0.000512      0.002684      0.000604
      5.02023      2.93606      0.34557         0.002990     -0.001530     -0.001141
      5.13513      1.12211      5.10726         0.003737     -0.002026     -0.002531
      3.83873      3.64304      1.96782         0.000292      0.001673      0.001062
      3.94994      0.51314      6.73730         0.001290     -0.000548      0.000983
      6.81963      2.08376      9.11115         0.001959     -0.001259      0.001309
      6.70192      2.08262      4.37190         0.000227     -0.000403     -0.000787
 -----------------------------------------------------------------------------------
    total drift:                               -0.009645      0.002083     -0.002609
```

The levels, in eV, are:

```
on the mesh  k = 0.0000 0.0000 0.0000  spin 1  highest filled 0.3405  lowest empty 3.3799
on the mesh  k = 0.4000 0.0000 0.0000  spin 2  highest filled -2.3296  lowest empty 2.9643
```

The gap is 2.9643 − 0.3405 = 2.6238 eV.

Step 2:

```
point 1
DAV:  25    -0.169943490590E+03   -0.30400E-06   -0.75672E-07 12260   0.292E-02
   1 F= -.16994349E+03 E0= -.16994349E+03  d E =-.397532E-11  mag=    12.0000
  in kB     -64.88169   -21.73593   -32.08091     0.03390    -0.09239     0.23498
  largest force 578.2 meV/Å
point 2
DAV:  13    -0.170021172690E+03   -0.49414E-06   -0.12906E-06 13644   0.252E-02
   1 F= -.17002117E+03 E0= -.17002117E+03  d E =-.103198E-70  mag=    12.0000
  in kB     -32.94956    -6.38937    -5.36483    -0.01320     0.23987    -0.95194
  largest force 51.5 meV/Å
point 3
DAV:  12    -0.170022395687E+03   -0.71573E-06   -0.38556E-06 15668   0.360E-02
   1 F= -.17002240E+03 E0= -.17002240E+03  d E =-.362788E-66  mag=    12.0000
  in kB     -33.89069    -5.06565    -5.16655    -0.06070    -0.02475     0.19591
  largest force 18.8 meV/Å
point 4
DAV:  12    -0.170022642265E+03   -0.28596E-06   -0.59068E-07 11272   0.164E-02
   1 F= -.17002264E+03 E0= -.17002264E+03  d E =-.496896E-65  mag=    12.0000
  in kB     -34.09733    -5.61458    -5.72080     0.04197     0.09422     0.08943
  largest force 21.3 meV/Å
point 5
DAV:  11    -0.170022923401E+03   -0.35563E-06   -0.83882E-07 11880   0.259E-02
   1 F= -.17002292E+03 E0= -.17002292E+03  d E =-.128686E-61  mag=    12.0000
  in kB     -34.26655    -6.11407    -6.08445     0.06207     0.10288    -0.03168
  largest force 23.8 meV/Å
point 6
DAV:  15    -0.170004519430E+03   -0.34284E-07   -0.16704E-06 14952   0.216E-02
   1 F= -.17000452E+03 E0= -.17000452E+03  d E =-.225211E-33  mag=    12.0000
  in kB     -38.67130   -14.71681   -17.85178    -0.05328    -1.13986    -3.83910
  largest force 712.5 meV/Å
point 7
DAV:  16    -0.170023342464E+03    0.31291E-06   -0.13452E-06 12932   0.245E-02
   1 F= -.17002334E+03 E0= -.17002334E+03  d E =-.723345E-57  mag=    12.0000
  in kB     -33.46416    -5.77393    -5.06383     0.10507     0.18968     0.02839
  largest force 66.3 meV/Å
point 8
DAV:  10    -0.170023831348E+03    0.47071E-06   -0.10281E-06 14376   0.183E-02
   1 F= -.17002383E+03 E0= -.17002383E+03  d E =-.343712E-55  mag=    12.0000
  in kB     -33.91609    -6.11444    -6.05988     0.03747     0.04999    -0.26565
  largest force 57.3 meV/Å
point 9
DAV:  11    -0.170024414854E+03    0.60059E-06   -0.23614E-06 16196   0.207E-02
   1 F= -.17002441E+03 E0= -.17002441E+03  d E =-.138879E-52  mag=    12.0000
  in kB     -34.76768    -6.67994    -7.78399    -0.04347    -0.17435    -0.76610
  largest force 233.1 meV/Å
point 10
DAV:  12    -0.170024972933E+03   -0.28816E-06   -0.53406E-07 10380   0.149E-02
   1 F= -.17002497E+03 E0= -.17002497E+03  d E =-.351554E-54  mag=    12.0000
  in kB     -34.61724    -6.77261    -7.14403    -0.03893    -0.04158    -0.45759
  largest force 104.3 meV/Å
point 11
DAV:  13    -0.170026609441E+03    0.49391E-06   -0.59205E-07 11352   0.217E-02
   1 F= -.17002661E+03 E0= -.17002661E+03  d E =-.825645E-51  mag=    12.0000
  in kB     -34.70225    -7.35834    -7.50610     0.01667    -0.11726    -0.50198
  largest force 91.2 meV/Å
point 12
DAV:  15    -0.170012227007E+03   -0.63074E-06   -0.13696E-06 13488   0.238E-02
   1 F= -.17001223E+03 E0= -.17001223E+03  d E =-.264040E-65  mag=    12.0000
  in kB     -39.27105   -14.25000   -18.98480    -0.63334    -3.23383    -4.64048
  largest force 1268.2 meV/Å
point 13
DAV:  15    -0.170028488005E+03    0.69615E-06   -0.37903E-06 16056   0.317E-02
   1 F= -.17002849E+03 E0= -.17002849E+03  d E =-.322831E-51  mag=    12.0000
  in kB     -33.51790    -6.42242    -5.25671     0.37022     0.43330     0.48172
  largest force 200.8 meV/Å
point 14
DAV:  17    -0.170031694615E+03   -0.21251E-06   -0.68057E-07 11600   0.169E-02
   1 F= -.17003169E+03 E0= -.17003169E+03  d E =-.125528E-53  mag=    12.0000
  in kB     -32.69476    -5.55063    -5.10460     0.39097     0.24807     0.02061
  largest force 61.4 meV/Å
point 15
DAV:  11    -0.170031593715E+03    0.16970E-06   -0.85518E-07 11964   0.228E-02
   1 F= -.17003159E+03 E0= -.17003159E+03  d E =-.538505E-55  mag=    12.0000
  in kB     -33.15331    -5.50096    -5.45636     0.01165     0.10300     0.22246
  largest force 13.7 meV/Å
point 16
DAV:  12    -0.170032167956E+03    0.23644E-06   -0.69762E-06 21752   0.380E-02
   1 F= -.17003217E+03 E0= -.17003217E+03  d E =-.127227E-57  mag=    12.0000
  in kB     -33.87894    -6.17923    -6.77896    -0.28400    -0.31500     0.12662
  largest force 132.4 meV/Å
point 17
DAV:  13    -0.170033051022E+03   -0.44514E-07   -0.42174E-07 11360   0.160E-02
   1 F= -.17003305E+03 E0= -.17003305E+03  d E =-.317786E-55  mag=    12.0000
  in kB     -33.50541    -6.36502    -6.50963    -0.00363    -0.21593    -0.20490
  largest force 66.1 meV/Å
point 18
DAV:  15    -0.170034339334E+03   -0.22461E-06   -0.10384E-06 12008   0.196E-02
   1 F= -.17003434E+03 E0= -.17003434E+03  d E =-.220842E-55  mag=    12.0000
  in kB     -33.27178    -7.05733    -6.53410     0.57901     0.06973    -0.39012
  largest force 27.2 meV/Å
```

The last point's cell, positions and forces are:

```
  volume of cell :      261.00
      direct lattice vectors                 reciprocal lattice vectors
     5.803904209 -0.041170656  0.003009239     0.171560663 -0.104130308 -0.002913121
     2.856866240  4.706093044  0.027100612     0.001501572  0.211586283 -0.001274025
     0.195503171  0.055906734  9.515247547    -0.000058533 -0.000569692  0.105099031

 POSITION                                       TOTAL-FORCE (eV/Angst)
 -----------------------------------------------------------------------------------
      4.20246      0.63061      2.34258         0.005421      0.003841      0.017964
      3.68099      0.29243      1.30640        -0.008738      0.000974     -0.016339
      2.35268      1.22131      5.62816        -0.009717      0.000953     -0.016261
      5.65087      2.91799      3.11509         0.015179     -0.004744      0.018467
      7.28997      3.77645      8.20963        -0.015921     -0.003058      0.005711
      2.67032      3.01988      3.62251         0.005681      0.004002      0.004168
      6.60071      3.51879      5.63096         0.014935     -0.022758     -0.000805
      1.36120      0.59407      3.09716        -0.012009      0.019349      0.003295
      2.80999      1.35927      8.22612        -0.012103      0.017501     -0.010756
      0.73856      0.29779      0.49125         0.007645      0.015825     -0.015795
      2.19221      2.64742      1.05416        -0.000540     -0.005895      0.001099
      5.79504      1.46020      7.66272         0.002834      0.001280      0.000737
      5.17908      2.70066      0.48861         0.003682     -0.013457      0.006144
      5.32663      1.07667      5.10503        -0.004509     -0.000468      0.003073
      3.92612      3.52676      1.99756         0.016197      0.002107     -0.011290
      4.07586      0.57077      6.73080        -0.018193     -0.007938      0.007005
      6.99954      2.05096      9.11624         0.013681     -0.006416     -0.009873
      6.89789      2.03510      4.36918        -0.003524     -0.001099      0.013456
 -----------------------------------------------------------------------------------
    total drift:                               -0.007214      0.003210      0.005883
```

The levels, in eV, are:

```
on the mesh  k = 0.0000 0.0000 0.0000  spin 1  highest filled 0.1620  lowest empty 3.2172
on the mesh  k = 0.0000 0.4000 0.3333  spin 2  highest filled -2.4672  lowest empty 2.7983
```

The gap is 2.7983 − 0.1620 = 2.6363 eV.

Step 3:

```
point 1
DAV:  26    -0.169788548283E+03   -0.18668E-06   -0.55269E-06 18348   0.300E-02
   1 F= -.16978855E+03 E0= -.16978855E+03  d E =-.316952E-30  mag=    12.0003
  in kB     -77.18777   -21.98080   -30.87471     0.42212    -0.44222     0.27334
  largest force 474.0 meV/Å
point 2
DAV:  15    -0.169871159160E+03   -0.74301E-06   -0.93801E-07 12432   0.217E-02
   1 F= -.16987116E+03 E0= -.16987116E+03  d E =-.122253E-12  mag=    12.0000
  in kB     -46.34941    -6.10050    -5.46333     0.07243    -0.13170    -0.81961
  largest force 67.4 meV/Å
point 3
DAV:  21    -0.169880751298E+03    0.96468E-07   -0.45635E-07 10336   0.188E-02
   1 F= -.16988075E+03 E0= -.16988075E+03  d E =-.176536E-11  mag=    12.0000
  in kB     -46.13910    -8.46521    -6.89051     0.76211    -0.07495    -0.35862
  largest force 58.4 meV/Å
point 4
DAV:  18    -0.169892546100E+03   -0.10110E-06   -0.88170E-07 12312   0.202E-02
   1 F= -.16989255E+03 E0= -.16989255E+03  d E =-.129384E-12  mag=    12.0000
  in kB     -49.65861   -13.96783   -13.11591     2.27903    -0.60713     0.01716
  largest force 134.5 meV/Å
point 5
DAV:  17    -0.169903239043E+03    0.18492E-06   -0.14591E-06 13008   0.238E-02
   1 F= -.16990324E+03 E0= -.16990324E+03  d E =-.256390E-13  mag=    12.0000
  in kB     -53.74676   -16.50560   -20.92924     2.43067    -1.91983     0.80382
  largest force 616.4 meV/Å
point 6
DAV:  15    -0.169923224144E+03    0.54315E-08   -0.60602E-07 12520   0.210E-02
   1 F= -.16992322E+03 E0= -.16992322E+03  d E =-.101133E-72  mag=    12.0000
  in kB     -50.64729    -5.24069   -12.98278    -0.53966    -0.76403     1.83819
  largest force 467.0 meV/Å
point 7
DAV:  16    -0.169926676077E+03   -0.83607E-06   -0.10914E-06 12724   0.293E-02
   1 F= -.16992668E+03 E0= -.16992668E+03  d E =-.157353E-17  mag=    12.0000
  in kB     -46.88096   -11.10904    -7.72794     1.46709     2.80126     2.60478
  largest force 489.2 meV/Å
point 8
DAV:  14    -0.169927674480E+03    0.29192E-06   -0.43839E-06 17396   0.623E-02
   1 F= -.16992767E+03 E0= -.16992767E+03  d E =-.408336E-18  mag=    12.0000
  in kB     -36.63368    -1.15854     0.67307    -2.68793     0.00154    -4.48582
  largest force 476.0 meV/Å
point 9
DAV:  19    -0.169928773183E+03    0.42488E-07   -0.46564E-07 10384   0.163E-02
   1 F= -.16992877E+03 E0= -.16992877E+03  d E =-.329558E-11  mag=    12.0000
  in kB     -48.59754    -6.58268   -14.13792    -0.03829    -2.96528    -1.59311
  largest force 431.3 meV/Å
point 10
DAV:  17    -0.169940503586E+03    0.35528E-06   -0.18765E-06 13512   0.194E-02
   1 F= -.16994050E+03 E0= -.16994050E+03  d E =-.123646E-11  mag=    12.0000
  in kB     -43.68737    -3.92225    -3.50320    -0.35988     1.29075     1.16478
  largest force 98.2 meV/Å
point 11
DAV:  15    -0.169942689325E+03    0.20528E-06   -0.59149E-07 11852   0.178E-02
   1 F= -.16994269E+03 E0= -.16994269E+03  d E =-.710383E-13  mag=    12.0000
  in kB     -46.11429    -9.03485   -11.67039     0.09979    -1.85220    -0.71631
  largest force 661.7 meV/Å
point 12
DAV:  16    -0.169942524135E+03   -0.46020E-08   -0.36435E-07 10420   0.142E-02
   1 F= -.16994252E+03 E0= -.16994252E+03  d E =-.389660E-15  mag=    12.0000
  in kB     -44.92448    -7.53737    -8.00326     0.40946    -1.22057    -1.98565
  largest force 114.5 meV/Å
point 13
DAV:  13    -0.169946175281E+03    0.49545E-06   -0.13431E-06 12160   0.246E-02
   1 F= -.16994618E+03 E0= -.16994618E+03  d E =-.493470E-15  mag=    12.0000
  in kB     -44.00035    -4.11853    -5.55082    -1.14125     0.90004     0.36738
  largest force 102.7 meV/Å
point 14
DAV:  11    -0.169947184381E+03   -0.29764E-06   -0.55537E-06 18344   0.437E-02
   1 F= -.16994718E+03 E0= -.16994718E+03  d E =-.454434E-13  mag=    12.0000
  in kB     -43.22498    -4.08293    -6.33868    -0.68452    -1.00112    -0.23264
  largest force 244.0 meV/Å
point 15
DAV:  12    -0.169948321252E+03   -0.68383E-06   -0.62283E-07 11648   0.176E-02
   1 F= -.16994832E+03 E0= -.16994832E+03  d E =-.419676E-13  mag=    12.0000
  in kB     -43.59759    -6.09088    -6.57389     0.00380    -0.52675    -0.85849
  largest force 241.4 meV/Å
point 16
DAV:  12    -0.169949438944E+03    0.23164E-06   -0.32346E-06 16908   0.346E-02
   1 F= -.16994944E+03 E0= -.16994944E+03  d E =-.432953E-14  mag=    12.0000
  in kB     -44.43462    -7.11054    -7.76497    -0.09970    -0.58438    -0.90143
  largest force 247.8 meV/Å
point 17
DAV:   9    -0.169950953906E+03   -0.89989E-07   -0.45506E-06 18560   0.490E-02
   1 F= -.16995095E+03 E0= -.16995095E+03  d E =-.197356E-13  mag=    12.0000
  in kB     -43.05591    -6.22508    -6.01652    -0.44210    -0.26684    -0.10661
  largest force 72.1 meV/Å
point 18
DAV:  12    -0.169953115362E+03   -0.60562E-06   -0.19203E-06 15400   0.218E-02
   1 F= -.16995312E+03 E0= -.16995312E+03  d E =-.495348E-13  mag=    12.0000
  in kB     -42.79974    -5.65035    -6.32255    -0.80861    -0.60635     0.42561
  largest force 189.6 meV/Å
```

The last point's cell, positions and forces are:

```
  volume of cell :      258.80
      direct lattice vectors                 reciprocal lattice vectors
     5.977607774  0.013288018 -0.049976701     0.167526969 -0.108592551 -0.000649670
     2.984291774  4.603689597  0.035336085    -0.000507885  0.217568561 -0.002899045
     0.118054612  0.125776114  9.418607409     0.000890831 -0.001392469  0.106180238

 POSITION                                       TOTAL-FORCE (eV/Angst)
 -----------------------------------------------------------------------------------
      4.11401      0.80135      2.57919        -0.056475     -0.075610     -0.164441
      3.92157      0.22784      1.53034         0.060240      0.063642      0.161550
      2.53232      0.98735      5.18668         0.026961     -0.024842      0.009831
      5.63956      3.08496      3.38031        -0.014518      0.024390     -0.006393
      7.07741      4.00371      8.29493        -0.000141      0.006000      0.000354
      2.57128      3.06240      3.42800         0.003087      0.010905      0.000358
      7.10057      3.36032      5.72208         0.000729     -0.011105      0.003849
      1.10954      0.75002      2.80326         0.002725      0.002340      0.007905
      2.64297      1.72887      7.70827        -0.000336      0.000213      0.005415
      1.11787      0.13328      0.20354         0.000122     -0.004920      0.009859
      2.47331      2.53263      0.83800         0.009532      0.003726      0.011276
      5.72207      1.62432      7.66301        -0.007322     -0.000396     -0.008139
      5.58518      2.42787      0.79729         0.010092      0.010256     -0.024758
      5.63624      1.02326      5.11999         0.001662     -0.005369     -0.008322
      4.08050      3.43881      1.93367        -0.007351      0.008250     -0.014287
      4.12726      0.68277      6.58521        -0.004584     -0.001258      0.007911
      7.15311      2.13749      8.93034        -0.011767     -0.000511      0.019950
      7.08936      2.05349      4.24820        -0.012656     -0.005709     -0.011919
 -----------------------------------------------------------------------------------
    total drift:                               -0.003226      0.006156      0.006815
```

The levels, in eV, are:

```
on the mesh  k = 0.0000 0.0000 0.0000  spin 1  highest filled 0.1802  lowest empty 3.2713
on the mesh  k = 0.0000 0.4000 0.0000  spin 2  highest filled -2.2049  lowest empty 2.7265
```

The gap is 2.7265 − 0.1802 = 2.5463 eV.

The table follows the longest of each kind of bond that the unstrained crystal has, which are the contacts within 1.2 times an atom's nearest distance and under 1 Å longer than the sum of the covalent radii, or else under 1.1 times that sum, counting only a cation's distances to anions. Together, the steps are:

| strain (%) | stress (GPa) | energy (meV/atom) | volume (Å³/atom) | space group | gap on the mesh (eV) | cell's moment (μB) | largest atom's moment (μB) | longest Mn–F (Å) | longest Sn–F (Å) |
| --- | --- | --- | --- | --- | --- | --- | --- | --- | --- |
| 0.00 | -0.004 | 0.00 | 14.070 | P1 | 2.545 | 12.00 | 4.28 | 2.139 | 1.976 |
| 3.00 | 1.413 | 1.87 | 14.268 | P1 | 2.624 | 12.00 | 4.28 | 2.131 | 1.979 |
| 6.09 | 2.744 | 6.84 | 14.500 | P1 | 2.636 | 12.00 | 4.29 | 2.161 | 1.982 |
| 9.27 | 3.692 | 11.35 | 14.378 | P1 | 2.546 | 12.00 | 4.30 | 2.157 | 1.983 |

At step 3 the atoms were still moving when the relaxation stopped, with a force of 190 meV/Å, so that row is no relaxed state. In the relaxed steps the other five stresses stay within 0.129 GPa of the unstrained cell's. The first step's rise in stress over its strain is 47.2 GPa, where the elastic tensor, calculated separately, gives 48.6 for a very small one. The work of a step is the mean of stress times volume at its two ends, times its logarithmic strain, summed over the components. Up to step 2 that comes to 7.4 meV per atom, against a rise in energy of 6.8.

The stress was at its highest in the last relaxed step, and the next step did not settle, so that stress, 2.74 GPa at a strain of 6.1%, is only a lower bound on this path's strength.

### The shear on (0 0 −1) along [1 0 0]

In Cartesian axes the plane's normal is (0.00, 0.00, -1.00), and the side that it faces slides along (1.00, 0.00, 0.00). Each step adds a strain of 4% to the last cell.

Step 1:

```
point 1
DAV:  25    -0.170041204183E+03   -0.80523E-06   -0.29457E-06 16284   0.466E-02
   1 F= -.17004120E+03 E0= -.17004120E+03  d E =-.243801E-60  mag=    11.9995
  in kB      -6.13361    -8.01718    15.13129     0.14396     0.29189    36.68892
  largest force 1653.9 meV/Å
point 2
DAV:  17    -0.170093322577E+03   -0.63303E-06   -0.16841E-06 13524   0.246E-02
   1 F= -.17009332E+03 E0= -.17009332E+03  d E =-.790443E-25  mag=    12.0000
  in kB      -5.55189    -6.12945    -5.69639    -0.04074     0.05260    16.09912
  largest force 211.9 meV/Å
point 3
DAV:  13    -0.170097503789E+03    0.50031E-06   -0.10722E-06 12976   0.436E-02
   1 F= -.17009750E+03 E0= -.17009750E+03  d E =-.984655E-13  mag=    12.0000
  in kB      -4.34745    -4.41064    -5.38003     0.07701    -0.05431    16.42987
  largest force 165.0 meV/Å
point 4
DAV:  13    -0.170101145985E+03   -0.52070E-06   -0.68585E-07 12788   0.209E-02
   1 F= -.17010115E+03 E0= -.17010115E+03  d E =-.124185E-64  mag=    12.0000
  in kB      -6.05658    -5.97521    -6.06515     0.00269     0.04893    17.70724
  largest force 12.6 meV/Å
point 5
DAV:  13    -0.170101190087E+03   -0.71542E-06   -0.39410E-07 12304   0.150E-02
   1 F= -.17010119E+03 E0= -.17010119E+03  d E =-.603471E-44  mag=    12.0000
  in kB      -6.30242    -6.08647    -5.65155    -0.01666    -0.01746    17.40084
  largest force 24.5 meV/Å
point 6
DAV:  11    -0.170101369144E+03    0.44487E-06   -0.22381E-06 14392   0.236E-02
   1 F= -.17010137E+03 E0= -.17010137E+03  d E =-.630778E-39  mag=    12.0000
  in kB      -5.88809    -5.89769    -5.83436    -0.00285     0.01351    17.41994
  largest force 5.8 meV/Å
point 7
DAV:  10    -0.170101495421E+03   -0.33383E-06   -0.13964E-06 12588   0.224E-02
   1 F= -.17010150E+03 E0= -.17010150E+03  d E =-.311232E-39  mag=    12.0000
  in kB      -6.02506    -6.09985    -5.89809    -0.01397    -0.00430    17.15241
  largest force 9.4 meV/Å
```

The last point's cell, positions and forces are:

```
  volume of cell :      253.38
      direct lattice vectors                 reciprocal lattice vectors
     5.439237833  0.001627272 -0.000332243     0.183880401 -0.103185850  0.003976116
     2.710800063  4.830751941  0.000564084    -0.000061952  0.207041894 -0.000167909
    -0.204201510  0.007760864  9.644955988     0.000006338 -0.000015663  0.103681283

 POSITION                                       TOTAL-FORCE (eV/Angst)
 -----------------------------------------------------------------------------------
      3.91387      0.45095      2.50228         0.005685      0.000434      0.000517
      3.35358      0.41227      1.43223        -0.003193      0.001569     -0.001144
      1.97082      1.45665      5.88874        -0.002900     -0.001293     -0.002544
      5.21854      2.83137      2.92829         0.003300     -0.000627      0.000799
      6.68295      3.71687      8.13916         0.002193     -0.003182      0.000970
      2.45990      3.01158      3.67977         0.003122      0.000827     -0.001940
      5.81816      3.69870      5.49452        -0.002077     -0.004284     -0.001392
      1.26565      0.51461      3.32624         0.001059      0.003364      0.001131
      2.34170      1.16462      8.46911         0.000539     -0.002521      0.001239
      0.56290      0.48737      0.60740        -0.000819      0.002775     -0.001226
      2.04357      2.79922      1.05139        -0.003661     -0.001345     -0.001942
      5.10079      1.47802      7.70417         0.002914      0.000237      0.004401
      4.79993      2.98416      0.29088        -0.002506      0.001294      0.003193
      4.72649      1.15079      5.12842         0.000231     -0.002742     -0.001524
      3.62912      3.75604      1.98025        -0.001216     -0.000852      0.003107
      3.53808      0.46071      6.80464        -0.002098     -0.001605     -0.002052
      6.20733      2.11549      9.19811         0.000271      0.004088     -0.008446
      6.29589      2.11509      4.40968        -0.000846      0.003863      0.006854
 -----------------------------------------------------------------------------------
    total drift:                                0.006576      0.009163     -0.011122
```

The levels, in eV, are:

```
on the mesh  k = 0.0000 0.0000 0.0000  spin 1  highest filled 0.5106  lowest empty 3.5267
on the mesh  k = 0.4000 0.0000 0.0000  spin 2  highest filled -2.2137  lowest empty 2.9698
```

The gap is 2.9698 − 0.5106 = 2.4592 eV.

Step 2:

```
point 1
DAV:  28    -0.169881155679E+03   -0.55947E-06   -0.26500E-07 11868   0.159E-02
   1 F= -.16988116E+03 E0= -.16988116E+03  d E =-.957870E-14  mag=    12.0000
  in kB      -6.26731    -7.43251    17.79826     0.10030     0.26850    52.46059
  largest force 1612.8 meV/Å
point 2
DAV:  17    -0.169940302916E+03   -0.48677E-06   -0.37070E-07 11976   0.162E-02
   1 F= -.16994030E+03 E0= -.16994030E+03  d E =-.795250E-11  mag=    12.0000
  in kB      -7.34800    -7.55394    -7.26590    -0.05380     0.09480    27.90091
  largest force 204.5 meV/Å
point 3
DAV:  16    -0.169946508707E+03   -0.62575E-06   -0.72143E-07 11880   0.261E-02
   1 F= -.16994651E+03 E0= -.16994651E+03  d E =-.120236E-28  mag=    12.0000
  in kB      -4.48867    -4.05092    -5.21321     0.16232    -0.16433    28.54050
  largest force 179.8 meV/Å
point 4
DAV:  15    -0.169951082233E+03    0.30457E-07   -0.85396E-07 11736   0.251E-02
   1 F= -.16995108E+03 E0= -.16995108E+03  d E =-.525439E-33  mag=    12.0000
  in kB      -5.69689    -5.63732    -5.69458     0.11405    -0.02217    30.26431
  largest force 17.3 meV/Å
point 5
DAV:  12    -0.169951124164E+03   -0.52178E-06   -0.62034E-07 11384   0.230E-02
   1 F= -.16995112E+03 E0= -.16995112E+03  d E =-.641895E-29  mag=    12.0000
  in kB      -6.27524    -6.06093    -5.74355     0.00099    -0.01877    29.50129
  largest force 20.0 meV/Å
point 6
DAV:   9    -0.169951367318E+03    0.16738E-06   -0.11603E-06 12512   0.245E-02
   1 F= -.16995137E+03 E0= -.16995137E+03  d E =-.464379E-28  mag=    12.0000
  in kB      -6.27956    -6.18357    -6.13897     0.02671    -0.02029    29.42449
  largest force 10.5 meV/Å
point 7
DAV:  11    -0.169947566748E+03   -0.15540E-06   -0.80580E-06 22640   0.427E-02
   1 F= -.16994757E+03 E0= -.16994757E+03  d E =-.138934E-33  mag=    12.0000
  in kB      -2.75209    -4.39895    -5.92962    -0.04333     0.09095    29.35239
  largest force 138.6 meV/Å
point 8
DAV:  13    -0.169951448127E+03   -0.59081E-07   -0.11741E-06 12664   0.245E-02
   1 F= -.16995145E+03 E0= -.16995145E+03  d E =-.173428E-28  mag=    12.0000
  in kB      -5.77642    -5.88633    -5.92879     0.00398    -0.00197    29.51810
  largest force 17.3 meV/Å
point 9
DAV:   8    -0.169951450004E+03    0.60295E-06   -0.16909E-06 14096   0.232E-02
   1 F= -.16995145E+03 E0= -.16995145E+03  d E =-.155002E-28  mag=    12.0000
  in kB      -5.88966    -6.02002    -5.98642    -0.04825     0.02292    29.47430
  largest force 12.6 meV/Å
```

The last point's cell, positions and forces are:

```
  volume of cell :      252.78
      direct lattice vectors                 reciprocal lattice vectors
     5.379140001  0.005380100 -0.000328878     0.186007058 -0.103028699  0.011253754
     2.684134820  4.845925626  0.000123873    -0.000206519  0.206473318 -0.000149344
    -0.583465318  0.006434440  9.702681874     0.000006307 -0.000006128  0.103064671

 POSITION                                       TOTAL-FORCE (eV/Angst)
 -----------------------------------------------------------------------------------
      3.78881      0.42187      2.52553        -0.000231     -0.003198     -0.011758
      3.24254      0.38736      1.44782         0.001774      0.003225      0.012019
      1.76998      1.54216      5.96367        -0.004370     -0.001583      0.000937
      5.03680      2.80380      2.90578         0.000874     -0.001799      0.000440
      6.30703      3.72560      8.21196         0.000060     -0.000856     -0.003809
      2.29179      3.03122      3.72078         0.001344      0.000609      0.003190
      5.52176      3.72079      5.48405        -0.000830      0.001077      0.002407
      1.15992      0.51735      3.37767        -0.000158     -0.000076      0.001219
      1.93479      1.12752      8.53395         0.002922      0.001420      0.001453
      0.49325      0.50121      0.59429         0.000474      0.002404      0.000521
      1.99770      2.77736      1.08481        -0.001242      0.001430     -0.003096
      4.68467      1.55139      7.71746         0.005007     -0.004396      0.000914
      4.73766      3.01741      0.26501        -0.001379      0.001511     -0.003102
      4.51775      1.12904      5.14883        -0.003575      0.001699     -0.000423
      3.51146      3.81218      1.99231         0.000875      0.005976      0.000630
      3.22818      0.41829      6.84466         0.000373     -0.001972      0.000058
      5.76338      2.12601      9.25187         0.000317     -0.002876      0.002881
      6.06635      2.12756      4.43475        -0.002234     -0.002595     -0.004480
 -----------------------------------------------------------------------------------
    total drift:                               -0.000464      0.000154     -0.015466
```

The levels, in eV, are:

```
on the mesh  k = 0.0000 0.0000 0.0000  spin 1  highest filled 0.5925  lowest empty 3.5445
on the mesh  k = 0.4000 0.0000 0.0000  spin 2  highest filled -2.1372  lowest empty 2.9250
```

The gap is 2.9250 − 0.5925 = 2.3325 eV.

Step 3:

```
point 1
DAV:  27    -0.169658392373E+03   -0.23970E-06   -0.15085E-06 13316   0.193E-02
   1 F= -.16965839E+03 E0= -.16965839E+03  d E =-.414435E-86  mag=    11.9995
  in kB      -6.20584    -6.86031    19.66840     0.06014     0.31996    63.44098
  largest force 1562.1 meV/Å
point 2
DAV:  13    -0.169734307822E+03   -0.31953E-06   -0.31345E-06 16632   0.332E-02
   1 F= -.16973431E+03 E0= -.16973431E+03  d E =-.443997E-14  mag=    12.0000
  in kB      -7.07012    -7.73583    -6.84807    -0.05027     0.01983    35.10083
  largest force 184.6 meV/Å
point 3
DAV:  15    -0.169738837454E+03   -0.43466E-06   -0.74302E-07 12464   0.257E-02
   1 F= -.16973884E+03 E0= -.16973884E+03  d E =-.167357E-30  mag=    12.0000
  in kB      -4.28709    -3.74085    -4.78714     0.25590    -0.05196    35.62014
  largest force 137.4 meV/Å
point 4
DAV:  11    -0.169743440048E+03    0.61429E-06   -0.38670E-06 17816   0.351E-02
   1 F= -.16974344E+03 E0= -.16974344E+03  d E =-.284384E-36  mag=    12.0000
  in kB      -6.02568    -5.75275    -5.78635     0.01915     0.03317    36.85183
  largest force 18.2 meV/Å
point 5
DAV:  10    -0.169743483728E+03    0.57112E-06   -0.63832E-06 18700   0.532E-02
   1 F= -.16974348E+03 E0= -.16974348E+03  d E =-.381824E-40  mag=    12.0000
  in kB      -6.75389    -6.69794    -6.47671     0.11952     0.01829    36.20106
  largest force 31.9 meV/Å
point 6
DAV:  10    -0.169742901524E+03    0.41384E-06   -0.36504E-06 17064   0.331E-02
   1 F= -.16974290E+03 E0= -.16974290E+03  d E =-.257292E-41  mag=    12.0000
  in kB      -6.48030    -6.61579    -6.51245     0.03594     0.04585    35.41619
  largest force 40.6 meV/Å
point 7
DAV:  12    -0.169743830772E+03   -0.20790E-06   -0.54050E-07 11736   0.166E-02
   1 F= -.16974383E+03 E0= -.16974383E+03  d E =-.159445E-38  mag=    12.0000
  in kB      -5.65928    -5.70691    -5.73076    -0.03776     0.00718    36.03206
  largest force 15.9 meV/Å
point 8
DAV:  12    -0.169743984603E+03    0.35453E-06   -0.72984E-07 10312   0.200E-02
   1 F= -.16974398E+03 E0= -.16974398E+03  d E =-.156650E-35  mag=    12.0000
  in kB      -5.23913    -5.33513    -5.47898    -0.15782     0.01612    35.88766
  largest force 42.5 meV/Å
point 9
DAV:  10    -0.169744110577E+03   -0.26091E-06   -0.11743E-06 12368   0.205E-02
   1 F= -.16974411E+03 E0= -.16974411E+03  d E =-.767534E-36  mag=    12.0000
  in kB      -5.88689    -5.84967    -5.81095    -0.02363    -0.00348    36.13973
  largest force 21.9 meV/Å
point 10
DAV:   9    -0.169744076848E+03    0.85810E-06   -0.36771E-06 18252   0.358E-02
   1 F= -.16974408E+03 E0= -.16974408E+03  d E =-.368387E-36  mag=    12.0000
  in kB      -6.12044    -6.06587    -5.81816    -0.01336     0.06241    36.31456
  largest force 16.9 meV/Å
```

The last point's cell, positions and forces are:

```
  volume of cell :      252.16
      direct lattice vectors                 reciprocal lattice vectors
     5.312070358  0.005538624 -0.000326558     0.188358551 -0.102519425  0.018558667
     2.650761651  4.869931134 -0.001674918    -0.000214226  0.205458291 -0.000079697
    -0.959446097  0.002782827  9.753134144     0.000006270  0.000031851  0.102531752

 POSITION                                       TOTAL-FORCE (eV/Angst)
 -----------------------------------------------------------------------------------
      3.66720      0.39133      2.53324         0.002431     -0.000083      0.008094
      3.12912      0.36048      1.45145        -0.014735     -0.003220     -0.002865
      1.59029      1.63651      6.02712         0.002640     -0.004733     -0.001371
      4.84796      2.78409      2.88922        -0.004454     -0.004928     -0.000403
      5.90657      3.72999      8.28304         0.001034     -0.000506      0.001739
      2.12621      3.06826      3.76375        -0.004713     -0.003385      0.000107
      5.22488      3.73975      5.47518         0.005365     -0.006375     -0.001970
      1.06338      0.53379      3.41834        -0.000784     -0.001851      0.001069
      1.51111      1.09030      8.58442        -0.003626      0.003121      0.001257
      0.42134      0.50931      0.57749        -0.000884      0.003174      0.000307
      1.94765      2.75229      1.11599         0.001167      0.005677     -0.000122
      4.24437      1.62433      7.72788         0.002780     -0.005235     -0.002316
      4.65873      3.04489      0.24238         0.003364      0.000511     -0.000091
      4.31928      1.10436      5.16392         0.005890      0.000712      0.001732
      3.38299      3.88063      2.00951         0.009173      0.011615     -0.008271
      2.90829      0.35915      6.88513         0.000406      0.002948      0.001388
      5.30217      2.12961      9.30052        -0.008230      0.001036     -0.003046
      5.83882      2.14222      4.45723         0.003177      0.001521      0.004762
 -----------------------------------------------------------------------------------
    total drift:                                0.004647      0.006120     -0.009657
```

The levels, in eV, are:

```
on the mesh  k = 0.0000 0.0000 0.0000  spin 1  highest filled 0.6540  lowest empty 3.5568
on the mesh  k = 0.4000 0.0000 0.0000  spin 2  highest filled -2.0514  lowest empty 2.8590
```

The gap is 2.8590 − 0.6540 = 2.2050 eV.

Step 4:

```
point 1
DAV:  26    -0.169412547962E+03    0.36290E-06   -0.75411E-06 21792   0.579E-02
   1 F= -.16941255E+03 E0= -.16941255E+03  d E =-.260978E-17  mag=    12.0003
  in kB      -6.99064    -6.71545    20.59383     0.14596     0.33521    68.95660
  largest force 1563.8 meV/Å
point 2
DAV:  13    -0.169496210769E+03    0.82985E-06   -0.21806E-06 14648   0.337E-02
   1 F= -.16949621E+03 E0= -.16949621E+03  d E =-.111750E-17  mag=    12.0000
  in kB      -6.31934    -8.01288    -5.96293    -0.17324     0.08080    37.77090
  largest force 193.7 meV/Å
point 3
DAV:  17    -0.169503496516E+03    0.75618E-06   -0.17441E-06 13192   0.221E-02
   1 F= -.16950350E+03 E0= -.16950350E+03  d E =-.339708E-46  mag=    12.0000
  in kB      -3.12999    -4.26892    -5.99495     0.77850    -0.85895    37.80415
  largest force 158.7 meV/Å
point 4
DAV:  14    -0.169513712460E+03    0.71714E-06   -0.60403E-07 11280   0.208E-02
   1 F= -.16951371E+03 E0= -.16951371E+03  d E =-.980273E-37  mag=    12.0000
  in kB      -4.94474    -5.02577    -5.19700     0.55190    -0.50870    38.51069
  largest force 88.6 meV/Å
point 5
DAV:  17    -0.169521997717E+03    0.90575E-07   -0.12914E-06 12216   0.167E-02
   1 F= -.16952200E+03 E0= -.16952200E+03  d E =-.332429E-38  mag=    12.0000
  in kB      -6.26101    -8.77457    -5.89822     0.08979    -0.54866    33.74663
  largest force 211.8 meV/Å
point 6
DAV:  15    -0.169543699055E+03    0.65535E-06   -0.33905E-06 17004   0.254E-02
   1 F= -.16954370E+03 E0= -.16954370E+03  d E =-.747162E-32  mag=    12.0000
  in kB      -7.64337   -10.60094    -7.70882     0.79399    -1.82961    29.58717
  largest force 150.0 meV/Å
point 7
DAV:  18    -0.169578201352E+03    0.90702E-07   -0.11817E-06 12356   0.199E-02
   1 F= -.16957820E+03 E0= -.16957820E+03  d E =-.305654E-19  mag=    12.0000
  in kB      -7.76852    -8.75916    -9.36564     0.67704    -1.60889    23.66158
  largest force 175.5 meV/Å
point 8
DAV:  18    -0.169596494001E+03    0.48351E-06   -0.65053E-07 11408   0.206E-02
   1 F= -.16959649E+03 E0= -.16959649E+03  d E =-.389683E-16  mag=    12.0000
  in kB      -5.29410   -10.45235   -13.40606     1.88095    -1.83570    12.16946
  largest force 338.7 meV/Å
point 9
DAV:  14    -0.169613892056E+03   -0.78100E-06   -0.13277E-06 12592   0.222E-02
   1 F= -.16961389E+03 E0= -.16961389E+03  d E =-.961949E-21  mag=    12.0000
  in kB      -6.82686    -6.82966    -8.73179    -1.05823     1.74829    14.75413
  largest force 245.0 meV/Å
point 10
DAV:  16    -0.169615814155E+03   -0.69182E-06   -0.78925E-07 12020   0.221E-02
   1 F= -.16961581E+03 E0= -.16961581E+03  d E =-.107689E-57  mag=    12.0000
  in kB     -12.50764    -9.79420    -9.67786    -4.16884    -0.47960    14.84995
  largest force 276.8 meV/Å
point 11
DAV:  15    -0.169560579123E+03    0.43669E-06   -0.47522E-06 17392   0.287E-02
   1 F= -.16956058E+03 E0= -.16956058E+03  d E =-.629522E-17  mag=    12.0000
  in kB      -4.62728    -0.12658     1.44000    -2.18086    -3.27744    18.98648
  largest force 842.5 meV/Å
point 12
DAV:  15    -0.169634705307E+03   -0.32152E-06   -0.26517E-06 14528   0.315E-02
   1 F= -.16963471E+03 E0= -.16963471E+03  d E =-.369753E-64  mag=    12.0000
  in kB      -6.39961    -6.40155    -6.39240    -0.36360     0.01546    13.34861
  largest force 192.8 meV/Å
point 13
DAV:  14    -0.169640926201E+03   -0.71504E-07   -0.17495E-06 13324   0.218E-02
   1 F= -.16964093E+03 E0= -.16964093E+03  d E =-.231841E-73  mag=    12.0000
  in kB      -5.25164    -6.69372    -6.84042    -0.08333     0.12472    13.31805
  largest force 148.7 meV/Å
point 14
DAV:  15    -0.169645821939E+03    0.41701E-06   -0.37247E-06 16224   0.276E-02
   1 F= -.16964582E+03 E0= -.16964582E+03  d E =-.236131E-54  mag=    12.0000
  in kB      -6.45624    -6.84773    -6.61615    -1.65652     0.22506    10.88434
  largest force 180.6 meV/Å
point 15
DAV:  15    -0.169652241162E+03    0.50604E-06   -0.32448E-06 14624   0.329E-02
   1 F= -.16965224E+03 E0= -.16965224E+03  d E =-.912351E-63  mag=    12.0000
  in kB      -8.36645   -10.63300   -10.44164    -1.11425    -1.52524     8.82504
  largest force 171.2 meV/Å
point 16
DAV:  12    -0.169657817881E+03   -0.48541E-06   -0.56577E-06 19320   0.527E-02
   1 F= -.16965782E+03 E0= -.16965782E+03  d E =-.695622E-54  mag=    12.0000
  in kB      -4.26165    -5.27039    -4.72892     0.14380    -0.66894    10.29446
  largest force 168.1 meV/Å
point 17
DAV:  13    -0.169662841985E+03    0.16371E-06   -0.74681E-07 12240   0.313E-02
   1 F= -.16966284E+03 E0= -.16966284E+03  d E =-.102978E-62  mag=    12.0000
  in kB      -7.14927    -6.76343    -7.12244    -0.88026     0.08910     6.55463
  largest force 138.3 meV/Å
point 18
DAV:  15    -0.169669719378E+03    0.81496E-06   -0.94986E-07 11456   0.222E-02
   1 F= -.16966972E+03 E0= -.16966972E+03  d E =-.937479E-52  mag=    12.0000
  in kB      -7.54165    -6.18535    -7.74911    -1.58200    -0.70763     8.15657
  largest force 138.0 meV/Å
```

The last point's cell, positions and forces are:

```
  volume of cell :      260.12
      direct lattice vectors                 reciprocal lattice vectors
     5.571524125  0.089156914 -0.000533870     0.181161172 -0.104668171  0.022385057
     2.856891168  4.904541327 -0.187999633    -0.003297570  0.206116507  0.007904961
    -1.415419386 -0.391717550  9.623324990    -0.000054371  0.004020850  0.104069860

 POSITION                                       TOTAL-FORCE (eV/Angst)
 -----------------------------------------------------------------------------------
      3.79974      0.46766      2.56281        -0.031669     -0.053176     -0.073992
      3.22746      0.44514      1.49673         0.051167      0.073321      0.086290
      1.84807      1.67207      5.83613         0.007942      0.071974     -0.002440
      5.26705      2.83036      2.67869        -0.075449      0.003356     -0.016975
      5.15145      3.11620      7.78328        -0.001991     -0.053141     -0.011096
      2.36085      2.90558      3.42715         0.014623     -0.008288     -0.005935
      5.91188      4.00682      5.09242         0.015928      0.039065      0.014154
      1.10546      0.39106      3.42732        -0.022153     -0.002788      0.000099
      0.93190      0.65627      8.40118        -0.040234      0.028272      0.018947
      0.46775      0.51521      0.78420         0.019795      0.041326     -0.005291
      1.94308      2.93399      0.75499        -0.047161     -0.022633     -0.059717
      3.87574      0.63796      7.81424         0.015516      0.035009      0.052002
      4.69292      2.98193      0.12406        -0.030196      0.009567      0.033909
      4.78173      1.49502      5.17336        -0.031302      0.004445     -0.034177
      3.56432      3.73972      1.86097        -0.000421     -0.042787     -0.045044
      2.18033     -0.02287      6.90048         0.112037     -0.053896      0.059938
      4.91033      1.68366      9.12451         0.029742     -0.013009      0.029152
      0.72685      2.15392      4.26646         0.013827     -0.056614     -0.039825
 -----------------------------------------------------------------------------------
    total drift:                                0.003259      0.001349     -0.005827
```

The levels, in eV, are:

```
on the mesh  k = 0.0000 0.0000 0.0000  spin 1  highest filled 0.6100  lowest empty 3.2838
on the mesh  k = 0.4000 0.0000 0.0000  spin 2  highest filled -1.8169  lowest empty 2.7728
```

The gap is 2.7728 − 0.6100 = 2.1628 eV.

The table follows the longest of each kind of bond that the unstrained crystal has, which are the contacts within 1.2 times an atom's nearest distance and under 1 Å longer than the sum of the covalent radii, or else under 1.1 times that sum, counting only a cation's distances to anions. Together, the steps are:

| strain (%) | stress (GPa) | energy (meV/atom) | volume (Å³/atom) | space group | gap on the mesh (eV) | cell's moment (μB) | largest atom's moment (μB) | longest Mn–F (Å) | longest Sn–F (Å) |
| --- | --- | --- | --- | --- | --- | --- | --- | --- | --- |
| 0.00 | 0.003 | 0.00 | 14.070 | P1 | 2.545 | 12.00 | 4.28 | 2.139 | 1.976 |
| 3.98 | 1.715 | 3.11 | 14.077 | P1 | 2.459 | 12.00 | 4.25 | 2.196 | 1.978 |
| 7.91 | 2.947 | 11.44 | 14.043 | P1 | 2.333 | 12.00 | 4.22 | 2.262 | 1.984 |
| 11.81 | 3.631 | 22.96 | 14.009 | P1 | 2.205 | 12.00 | 4.20 | 2.347 | 1.991 |
| 16.65 | 0.816 | 27.10 | 14.451 | P1 | 2.163 | 12.00 | 4.21 | 3.472 | 1.989 |

At step 4 the atoms were still moving when the relaxation stopped, with a force of 138 meV/Å, so that row is no relaxed state. In the relaxed steps the other five stresses stay within 0.017 GPa of the unstrained cell's. The first step's rise in stress over its strain is 43.1 GPa, where the elastic tensor, calculated separately, gives 46.4 for a very small one. The work of a step is the mean of stress times volume at its two ends, times its logarithmic strain, summed over the components. Up to step 3 that comes to 22.5 meV per atom, against a rise in energy of 23.0.

The stress was at its highest in the last relaxed step, and the next step did not settle, so that stress, 3.63 GPa at a strain of 11.8%, is only a lower bound on this path's strength.

### All the loads

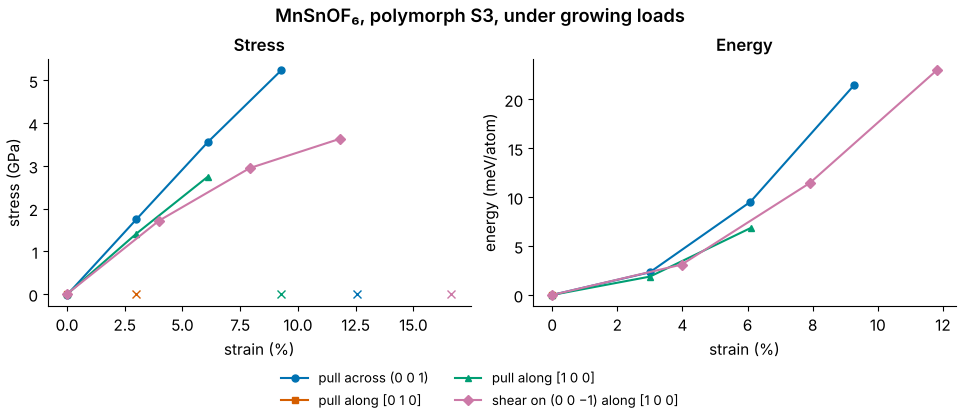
The stress (left) and the energy (right) of polymorph S3 along each load, with the other strains and the atoms relaxed at every step. A curve that ends without a peak gives only a lower bound on its strength. A cross at zero stress marks the strain of a further step, which isn't drawn since its atoms didn't settle.

In the pull across (0 0 1), the atoms were still moving when the last step stopped, with a force of 41 meV/Å. In the pull along [0 1 0], the atoms were still moving when the last step stopped, with a force of 73 meV/Å. In the pull along [1 0 0], step 2 stopped short of the limits, with a force of 27 meV/Å. In the pull along [1 0 0], the atoms were still moving when the last step stopped, with a force of 190 meV/Å. In the shear on (0 0 −1) along [1 0 0], the atoms were still moving when the last step stopped, with a force of 138 meV/Å. By then the volume had changed by +3.2% in that step, so the structure may have been changing into another. These strengths are for a perfect crystal at 0 K, with its symmetry kept, and along these loads alone. The weakest direction may be another, and vibrations and flaws would lower them all. Their ranges come from the steps' size alone, and leave out the k-mesh and the functional's error.

## Thermal expansion and heat capacity of polymorph S3

The phonons here are calculated in the learned interatomic potential that was used for the structure search.

A harmonic crystal doesn't expand. A real one does because its frequencies change with strain, so that straining it can lower the phonons' free energy at the cost of some elastic energy. Two routes are taken. The first expands to first order about the static structure, which gives every direction. The second finds the least of the free energy over several volumes, which also gives the bulk modulus against temperature, but it keeps the static shape of the cell at each volume. Neither includes the change of frequency that the phonons' own amplitudes bring.

### Polymorph S3

The structure (P1, 18 atoms) was taken from DFT and relaxed again in the learned potential, since phonons need a structure at rest in the forces that are used. Its volume went from 14.034 to 14.226 Å³ per atom, a change of 1.4%, and the furthest that an atom moved within the cell was 0.352 Å. The conventional cell is then a = 5.512, b = 5.512 and c = 9.640 Å, with α = 89.1°, β = 89.1° and γ = 61.0°.

The force constants come from moving each of the 18 atoms of the primitive cell by ±0.02 Å along three axes, in a supercell of 3384 atoms whose shortest repeat is 37.9 Å. On a mesh of 12×12×6 wave vectors, which avoids Γ, the frequencies reach 48.07 THz and average 8.71 THz. The lowest is 0.31 THz, so none is imaginary.

The mesh's modes are spread as follows, per atom of the crystal. Each mode is divided among the elements by their shares of its kinetic energy.

| Frequency (THz) | All | O | F | Mn | Sn |
| --- | --- | --- | --- | --- | --- |
| 0.00 to 1.60 | 0.0611 | 0.0033 | 0.0351 | 0.0067 | 0.0160 |
| 1.60 to 3.20 | 0.4733 | 0.1078 | 0.2323 | 0.0362 | 0.0970 |
| 3.20 to 4.81 | 0.4501 | 0.1289 | 0.2477 | 0.0292 | 0.0443 |
| 4.81 to 6.41 | 0.5476 | 0.0320 | 0.3645 | 0.1293 | 0.0218 |
| 6.41 to 8.01 | 0.4102 | 0.0051 | 0.3033 | 0.0612 | 0.0406 |
| 8.01 to 9.61 | 0.3185 | 0.0007 | 0.2001 | 0.0627 | 0.0551 |
| 9.61 to 11.22 | 0.0170 | 0.0000 | 0.0085 | 0.0052 | 0.0033 |
| 12.82 to 14.42 | 0.0332 | 0.0000 | 0.0331 | 0.0000 | 0.0001 |
| 14.42 to 16.02 | 0.1682 | 0.0000 | 0.1653 | 0.0006 | 0.0023 |
| 16.02 to 17.63 | 0.2427 | 0.0000 | 0.2057 | 0.0004 | 0.0366 |
| 17.63 to 19.23 | 0.1228 | 0.0000 | 0.1112 | 0.0009 | 0.0106 |
| 19.23 to 20.83 | 0.0998 | 0.0000 | 0.0933 | 0.0009 | 0.0056 |
| 46.47 to 48.07 | 0.0556 | 0.0556 | 0.0000 | 0.0000 | 0.0000 |

#### Heat capacity and entropy

With x = hν/kT, a mode adds k·x²eˣ/(eˣ − 1)² to the heat capacity, k[x/(eˣ − 1) − ln(1 − e⁻ˣ)] to the entropy, and hν/2 + kT ln(1 − e⁻ˣ) to the free energy. These are averaged over the mesh, and given per atom. The mean square frequency is 133.82 THz², which corresponds to a Debye temperature of (h/k)·√(5⟨ν²⟩/3) = 717 K.

| T (K) | Free energy (meV) | Energy (meV) | Entropy (k) | Cv (k) | Cv (J/(g K)) |
| --- | --- | --- | --- | --- | --- |
| 0 | 54.03 | 54.03 | 0.0000 | 0.0000 | 0.0000 |
| 30 | 53.97 | 54.21 | 0.0929 | 0.2407 | 0.0593 |
| 40 | 53.85 | 54.49 | 0.1865 | 0.4212 | 0.1038 |
| 50 | 53.64 | 54.94 | 0.3007 | 0.6102 | 0.1504 |
| 75 | 52.64 | 56.74 | 0.6337 | 1.0488 | 0.2585 |
| 100 | 50.90 | 59.38 | 0.9849 | 1.3933 | 0.3434 |
| 125 | 48.41 | 62.68 | 1.3253 | 1.6552 | 0.4079 |
| 150 | 45.20 | 66.48 | 1.6459 | 1.8598 | 0.4583 |
| 200 | 36.83 | 75.17 | 2.2246 | 2.1578 | 0.5318 |
| 250 | 26.14 | 84.93 | 2.7291 | 2.3589 | 0.5814 |
| 300 | 13.40 | 95.41 | 3.1723 | 2.4983 | 0.6157 |
| 350 | −1.13 | 106.40 | 3.5653 | 2.5975 | 0.6402 |
| 400 | −17.26 | 117.76 | 3.9171 | 2.6703 | 0.6581 |
| 450 | −34.83 | 129.39 | 4.2349 | 2.7250 | 0.6716 |
| 500 | −53.71 | 141.23 | 4.5243 | 2.7673 | 0.6820 |
| 600 | −94.96 | 165.35 | 5.0346 | 2.8274 | 0.6968 |
| 700 | −140.28 | 189.90 | 5.4736 | 2.8672 | 0.7066 |
| 800 | −189.14 | 214.73 | 5.8584 | 2.8949 | 0.7134 |
| 900 | −241.12 | 239.77 | 6.2006 | 2.9149 | 0.7184 |
| 1000 | −295.91 | 264.95 | 6.5085 | 2.9297 | 0.7220 |

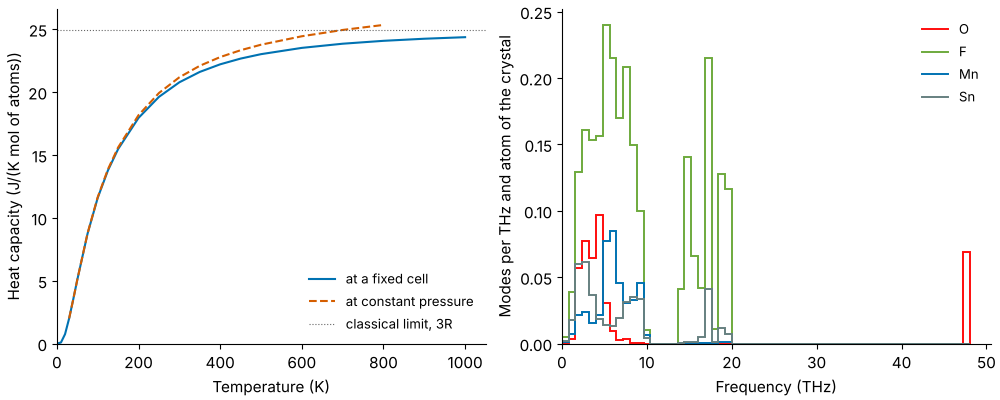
The lattice's heat capacity in S3 (left), and the density of the phonons from which it comes, divided among the elements by their shares of each mode's kinetic energy (right). The curve at constant pressure ends before the strain from warming passes 1.7% in the mean or 3% in one direction.

#### Stiffness

The cell was strained by ±0.6% in each of the six Voigt directions, with shears as engineering strains, and its atoms were relaxed each time. x, y and z are the Cartesian axes in which the conventional cell's unit vectors are a = (1.000, −0.008, −0.001), b = (0.492, 0.871, 0.004), c = (0.017, 0.005, 1.000). Stresses are in GPa, and positive in tension.

| Strain | xx | yy | zz | yz | xz | xy | Energy (meV/atom) | Largest shift (Å) |
| --- | --- | --- | --- | --- | --- | --- | --- | --- |
| +xx | 0.368 | 0.194 | 0.104 | −0.030 | 0.018 | −0.017 | 0.098 | 0.035 |
| −xx | −0.363 | −0.196 | −0.106 | 0.040 | −0.018 | 0.007 | 0.097 | 0.050 |
| +yy | 0.186 | 0.439 | 0.138 | 0.021 | −0.022 | −0.041 | 0.117 | 0.032 |
| −yy | −0.209 | −0.405 | −0.135 | −0.045 | 0.044 | 0.047 | 0.111 | 0.066 |
| +zz | 0.102 | 0.136 | 0.424 | 0.017 | 0.029 | −0.030 | 0.114 | 0.023 |
| −zz | −0.111 | −0.144 | −0.435 | −0.018 | −0.030 | 0.029 | 0.115 | 0.022 |
| +yz | −0.027 | 0.030 | 0.023 | 0.204 | 0.052 | 0.016 | 0.054 | 0.050 |
| −yz | 0.039 | −0.021 | −0.010 | −0.190 | −0.049 | −0.028 | 0.051 | 0.057 |
| +xz | 0.014 | −0.025 | 0.030 | 0.048 | 0.260 | −0.004 | 0.069 | 0.031 |
| −xz | −0.021 | 0.034 | −0.028 | −0.057 | −0.251 | 0.006 | 0.067 | 0.037 |
| +xy | −0.009 | −0.046 | −0.028 | 0.028 | −0.008 | 0.117 | 0.032 | 0.029 |
| −xy | 0.017 | 0.042 | 0.030 | −0.019 | 0.004 | −0.122 | 0.032 | 0.020 |

Each column of the stiffness is the difference between two such stresses over 0.012. So C₁₁ = (0.368 − (−0.363))/0.012 = 60.9 GPa. Making the matrix symmetric and giving it the relaxed structure's symmetry changes no entry by more than 0.8 GPa.

| C (GPa) | xx | yy | zz | yz | xz | xy |
| --- | --- | --- | --- | --- | --- | --- |
| xx | 60.5 | 32.6 | 17.5 | −5.8 | 3.0 | −1.9 |
| yy | 32.6 | 70.9 | 23.1 | 4.7 | −5.0 | −7.3 |
| zz | 17.5 | 23.1 | 71.6 | 2.8 | 4.8 | −4.8 |
| yz | −5.8 | 4.7 | 2.8 | 32.7 | 8.6 | 3.9 |
| xz | 3.0 | −5.0 | 4.8 | 8.6 | 42.6 | −0.9 |
| xy | −1.9 | −7.3 | −4.8 | 3.9 | −0.9 | 19.8 |

Its least eigenvalue is 14.8 GPa, so it resists every strain. Its inverse is the compliance S, and one over the sum of S's upper left nine entries is the static bulk modulus under even pressure, 37.4 GPa.

#### Grüneisen parameters

The force constants were calculated again in each of the twelve strained cells. A mode with eigenvector e and angular frequency ω then has γᵢ = −⟨e|∂D/∂εᵢ|e⟩/(2ω²) = −∂ln ω/∂εᵢ, where D is the dynamical matrix, and its volume parameter is the mean of γ along x, y and z. The optical modes at Γ are these. Each tensor is given the relaxed structure's symmetry, since a supercell can have less. Modes within 0.005 THz share their mean. No separate long-range electric term is added to the phonons, so the splitting of longitudinal from transverse optical modes is missing at Γ and rough near it.

| Mode | THz | Mostly | γ xx | γ yy | γ zz | γ volume |
| --- | --- | --- | --- | --- | --- | --- |
| 4 | 0.62 | F 98% | −3.56 | −13.70 | −21.79 | −13.02 |
| 5 | 1.58 | F 89% | 6.53 | 3.31 | 8.39 | 6.08 |
| 6 | 1.93 | F 66% | −1.07 | 0.24 | 2.55 | 0.57 |
| 7 | 2.11 | F 67% | 2.21 | 1.35 | 2.12 | 1.90 |
| 8 | 2.48 | F 53% | 2.73 | 2.76 | 2.60 | 2.70 |
| 9 | 2.57 | O 85% | 4.52 | 4.08 | 4.91 | 4.50 |
| 10 | 2.86 | F 46% | 1.71 | 1.48 | 1.66 | 1.61 |
| 11 | 3.15 | F 49% | 1.27 | 0.70 | 1.86 | 1.28 |
| 12 | 3.65 | F 72% | 0.62 | 0.45 | 1.95 | 1.01 |
| 13 | 3.72 | F 72% | 4.52 | 3.62 | 6.22 | 4.79 |
| 14 | 3.92 | O 46% | 3.18 | 2.22 | 2.92 | 2.78 |
| 15 | 4.05 | F 83% | 0.01 | −0.34 | 0.49 | 0.06 |
| 16 | 4.37 | O 49% | 1.27 | 1.03 | 0.90 | 1.06 |
| 17 | 4.64 | F 83% | 0.18 | −0.34 | 1.15 | 0.33 |
| 18 | 4.70 | Sn 44% | 0.80 | 0.60 | 1.22 | 0.87 |
| 19 | 4.84 | F 85% | 1.11 | 0.23 | 0.66 | 0.66 |
| 20 | 4.95 | F 62% | 0.78 | 1.25 | 1.03 | 1.02 |
| 21 | 5.24 | F 68% | 0.87 | 1.71 | 1.11 | 1.23 |
| 22 | 5.36 | Mn 69% | 0.08 | 0.47 | 0.38 | 0.31 |
| 23 | 5.48 | F 60% | 0.47 | 0.67 | −1.05 | 0.03 |
| 24 | 5.61 | F 52% | 0.25 | −0.12 | 1.23 | 0.46 |
| 25 | 5.79 | F 57% | 0.65 | 0.81 | 1.36 | 0.94 |
| 26 | 5.87 | Mn 65% | 0.78 | 0.53 | 1.36 | 0.89 |
| 27 | 6.40 | F 83% | 1.19 | 0.98 | 0.92 | 1.03 |
| 28 | 6.44 | F 80% | 0.97 | 1.25 | 0.96 | 1.06 |
| 29 | 6.61 | F 58% | 1.78 | 1.66 | 1.37 | 1.60 |
| 30 | 7.02 | F 58% | 0.14 | 0.00 | 0.28 | 0.14 |
| 31 | 7.25 | F 81% | 0.59 | 0.96 | 0.78 | 0.78 |
| 32 | 7.48 | F 94% | 0.96 | 0.64 | 0.62 | 0.74 |
| 33 | 7.56 | F 70% | 0.62 | 0.76 | 0.86 | 0.75 |
| 34 | 7.83 | F 91% | 0.28 | 0.63 | 0.61 | 0.50 |
| 35 | 7.99 | F 85% | 0.63 | 0.42 | 0.90 | 0.65 |
| 36 | 8.06 | Mn 41% | 1.46 | 1.43 | 0.65 | 1.18 |
| 37 | 8.22 | F 41% | 0.52 | 0.50 | 1.14 | 0.72 |
| 38 | 8.56 | F 85% | 0.59 | 0.67 | 1.11 | 0.79 |
| 39 | 8.67 | F 52% | 0.75 | 0.93 | 1.30 | 0.99 |
| 40 | 8.98 | F 74% | 0.97 | 0.95 | 0.76 | 0.89 |
| 41 | 9.00 | F 67% | 1.11 | 1.07 | 1.00 | 1.06 |
| 42 | 14.17 | F 100% | 0.74 | 0.97 | 0.64 | 0.79 |
| 43 | 14.19 | F 100% | 0.78 | 0.81 | 0.67 | 0.75 |
| 44 | 15.11 | F 99% | 0.48 | 0.58 | 0.62 | 0.56 |
| 45 | 15.15 | F 99% | 0.51 | 0.70 | 0.77 | 0.66 |
| 46 | 16.80 | F 83% | 0.49 | 0.51 | 0.54 | 0.51 |
| 47 | 16.81 | F 83% | 0.50 | 0.65 | 0.58 | 0.58 |
| 48 | 17.46 | F 84% | 0.33 | 0.44 | 0.45 | 0.40 |
| 49 | 17.51 | F 84% | 0.38 | 0.49 | 0.69 | 0.52 |
| 50 | 17.57 | F 85% | 0.68 | 0.86 | 0.27 | 0.61 |
| 51 | 19.40 | F 97% | 0.37 | 0.50 | 0.22 | 0.36 |
| 52 | 19.56 | F 98% | 0.37 | 0.50 | 0.30 | 0.39 |
| 53 | 19.70 | F 85% | 0.41 | 0.54 | 0.15 | 0.37 |
| 54 | 48.04 | O 100% | 0.04 | 0.03 | 0.02 | 0.03 |

Over the whole mesh, with the branches numbered by frequency at each wave vector:

| Branch | Range (THz) | Mean γ | Its standard deviation | Heat capacity at 300 K (k) | Mostly |
| --- | --- | --- | --- | --- | --- |
| 1 | 0.31 to 2.08 | −1.04 | 2.85 | 0.995 | F 55% |
| 2 | 0.35 to 2.23 | 0.48 | 1.05 | 0.993 | F 44% |
| 3 | 0.57 to 2.42 | 1.36 | 1.34 | 0.992 | F 43% |
| 4 | 0.67 to 2.57 | 1.43 | 1.09 | 0.990 | F 49% |
| 5 | 1.60 to 2.83 | 1.70 | 0.98 | 0.988 | F 52% |
| 6 | 1.85 to 2.94 | 1.63 | 0.88 | 0.987 | F 52% |
| 7 | 1.94 to 3.06 | 1.71 | 0.64 | 0.985 | F 56% |
| 8 | 2.02 to 3.15 | 1.68 | 0.73 | 0.984 | F 51% |
| 9 | 2.40 to 3.30 | 1.64 | 0.84 | 0.981 | F 47% |
| 10 | 2.55 to 3.43 | 1.54 | 0.51 | 0.979 | F 57% |
| 11 | 2.78 to 3.56 | 1.19 | 0.41 | 0.977 | F 55% |
| 12 | 3.23 to 3.85 | 1.39 | 0.51 | 0.973 | F 63% |
| 13 | 3.66 to 3.98 | 1.82 | 0.76 | 0.970 | F 50% |
| 14 | 3.80 to 4.17 | 1.90 | 0.61 | 0.967 | F 53% |
| 15 | 4.01 to 4.30 | 1.38 | 0.54 | 0.963 | F 53% |
| 16 | 4.19 to 4.54 | 1.40 | 0.51 | 0.961 | F 50% |
| 17 | 4.38 to 4.71 | 1.31 | 0.49 | 0.957 | F 48% |
| 18 | 4.47 to 4.92 | 0.93 | 0.60 | 0.954 | F 63% |
| 19 | 4.81 to 5.26 | 0.77 | 0.36 | 0.949 | F 74% |
| 20 | 4.97 to 5.37 | 0.70 | 0.24 | 0.945 | F 68% |
| 21 | 5.06 to 5.49 | 0.73 | 0.28 | 0.943 | F 70% |
| 22 | 5.31 to 5.60 | 0.58 | 0.25 | 0.940 | F 63% |
| 23 | 5.44 to 5.70 | 0.70 | 0.22 | 0.937 | F 62% |
| 24 | 5.58 to 5.83 | 0.78 | 0.18 | 0.934 | F 63% |
| 25 | 5.67 to 6.01 | 0.92 | 0.16 | 0.931 | F 64% |
| 26 | 5.87 to 6.39 | 0.97 | 0.18 | 0.926 | F 65% |
| 27 | 6.00 to 6.43 | 0.96 | 0.20 | 0.922 | F 74% |
| 28 | 6.08 to 7.03 | 0.94 | 0.25 | 0.917 | F 66% |
| 29 | 6.26 to 7.27 | 0.83 | 0.23 | 0.911 | F 64% |
| 30 | 6.62 to 7.43 | 0.65 | 0.26 | 0.905 | F 75% |
| 31 | 6.83 to 7.46 | 0.68 | 0.14 | 0.899 | F 79% |
| 32 | 7.00 to 7.56 | 0.76 | 0.15 | 0.894 | F 80% |
| 33 | 7.09 to 7.71 | 0.80 | 0.17 | 0.889 | F 76% |
| 34 | 7.44 to 7.92 | 0.74 | 0.13 | 0.883 | F 76% |
| 35 | 7.54 to 8.16 | 0.82 | 0.16 | 0.877 | F 72% |
| 36 | 7.83 to 8.30 | 0.73 | 0.15 | 0.870 | F 74% |
| 37 | 8.08 to 8.82 | 0.75 | 0.12 | 0.863 | F 62% |
| 38 | 8.46 to 8.95 | 0.90 | 0.13 | 0.855 | F 70% |
| 39 | 8.66 to 9.27 | 0.92 | 0.18 | 0.846 | F 62% |
| 40 | 8.91 to 9.55 | 0.78 | 0.12 | 0.836 | F 54% |
| 41 | 9.03 to 9.88 | 1.02 | 0.12 | 0.827 | F 51% |
| 42 | 14.18 to 14.95 | 0.73 | 0.04 | 0.654 | F 99% |
| 43 | 14.22 to 15.18 | 0.69 | 0.07 | 0.638 | F 99% |
| 44 | 14.71 to 15.76 | 0.65 | 0.07 | 0.624 | F 98% |
| 45 | 14.75 to 16.76 | 0.59 | 0.09 | 0.600 | F 96% |
| 46 | 16.73 to 17.11 | 0.53 | 0.04 | 0.562 | F 84% |
| 47 | 16.83 to 17.35 | 0.51 | 0.07 | 0.553 | F 84% |
| 48 | 17.19 to 17.57 | 0.51 | 0.07 | 0.544 | F 84% |
| 49 | 17.32 to 17.64 | 0.55 | 0.05 | 0.540 | F 84% |
| 50 | 17.80 to 19.20 | 0.40 | 0.06 | 0.499 | F 86% |
| 51 | 18.85 to 19.42 | 0.38 | 0.03 | 0.486 | F 94% |
| 52 | 19.03 to 19.56 | 0.37 | 0.04 | 0.478 | F 93% |
| 53 | 19.19 to 19.69 | 0.37 | 0.03 | 0.472 | F 94% |
| 54 | 48.02 to 48.07 | 0.03 | 0.00 | 0.027 | O 100% |

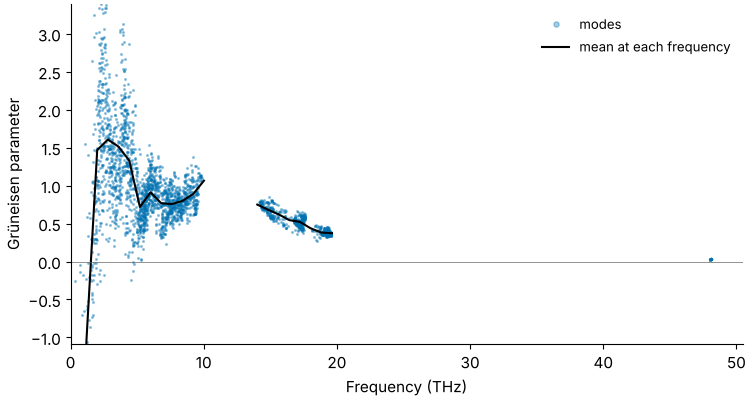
The volume Grüneisen parameters of 2,500 modes of S3 picked at random from the mesh, of which 30 lie outside the plot. A positive one softens as the crystal swells. Modes with a negative one hold 2.5% of the heat capacity at 300 K.

#### Expansion to first order

Warming at a fixed cell builds up a thermal pressure, positive in compression, whose slope with temperature is Σ c·γᵢ/V over the modes, where c is a mode's heat capacity. Letting the cell yield turns that into α = S·Σ c·γ/V. At 300 K, Cv = 2.4983 k per atom and V = 14.226 Å³ per atom, so Cv/V = 2.4246 MPa/K.

| Direction | γ, weighted by heat capacity | Thermal pressure's slope (MPa/K) | α (10⁻⁶/K) |
| --- | --- | --- | --- |
| xx | 1.017 | 2.466 | 27.45 |
| yy | 0.926 | 2.244 | 14.04 |
| zz | 0.928 | 2.251 | 22.20 |
| yz | −0.032 | −0.078 | −2.93 |
| xz | −0.055 | −0.133 | −4.81 |
| xy | 0.080 | 0.194 | 23.35 |

The first three add up to a volume coefficient of 63.7×10⁻⁶/K, and the shears are engineering strains. The tensor's principal values are 7.3, 21.6, 34.8×10⁻⁶/K. Zero-point motion alone swells the static cell by 1.08% in volume. The heat capacity at constant pressure adds T·V·α·C·α, which is 0.0478 k per atom at 300 K.

| T (K) | γ = αBV/Cv | α along a (10⁻⁶/K) | along b | along c | α volume | Volume over the static one (%) | Cp (J/(K mol of atoms)) |
| --- | --- | --- | --- | --- | --- | --- | --- |
| 30 | 0.999 | 4.10 | 4.10 | 1.07 | 6.24 | 1.085 | 2.002 |
| 40 | 1.150 | 7.02 | 7.02 | 3.10 | 12.58 | 1.094 | 3.505 |
| 50 | 1.185 | 9.80 | 9.80 | 5.16 | 18.78 | 1.110 | 5.080 |
| 75 | 1.160 | 15.26 | 15.26 | 9.73 | 31.60 | 1.174 | 8.746 |
| 100 | 1.122 | 18.86 | 18.86 | 13.16 | 40.60 | 1.265 | 11.640 |
| 125 | 1.091 | 21.27 | 21.27 | 15.64 | 46.90 | 1.375 | 13.854 |
| 150 | 1.065 | 22.96 | 22.96 | 17.45 | 51.47 | 1.498 | 15.595 |
| 200 | 1.026 | 25.13 | 25.13 | 19.81 | 57.54 | 1.772 | 18.159 |
| 250 | 1.000 | 26.44 | 26.44 | 21.21 | 61.27 | 2.069 | 19.921 |
| 300 | 0.981 | 27.27 | 27.27 | 22.11 | 63.70 | 2.382 | 21.170 |
| 350 | 0.968 | 27.83 | 27.83 | 22.70 | 65.35 | 2.705 | 22.084 |
| 400 | 0.959 | 28.22 | 28.22 | 23.12 | 66.51 | 3.035 | 22.778 |
| 450 | 0.951 | 28.51 | 28.51 | 23.42 | 67.35 | 3.370 | 23.321 |
| 500 | 0.946 | 28.72 | 28.72 | 23.64 | 67.99 | 3.708 | 23.760 |
| 600 | 0.937 | 29.01 | 29.01 | 23.94 | 68.84 | 4.393 | 24.432 |
| 700 | 0.931 | 29.19 | 29.19 | 24.13 | 69.38 | 5.084 | 24.933 |
| 800 | 0.927 | 29.31 | 29.31 | 24.25 | 69.74 | 5.780 | 25.332 |

Under 30 K the mesh is too coarse for the few modes that count. By 900 K the strain from warming has passed 1.7% in the mean or 3% in one direction, and a theory of first order gives no value.

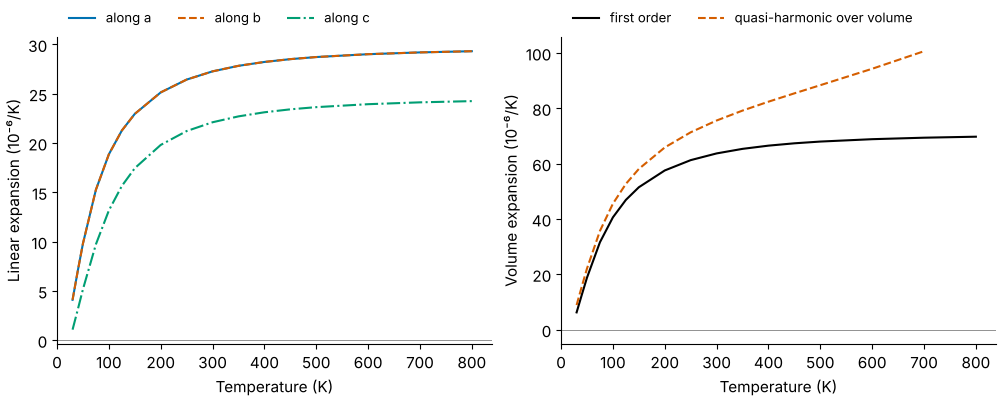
The coefficients of thermal expansion of S3, along the conventional cell's axes to first order (left) and of its volume (right). The first-order curves end before the strain from warming passes 1.7% in the mean or 3% in one direction. The quasi-harmonic curve ends where its least free energy leaves the volumes in the fit, or at 1,000 K.

#### The quasi-harmonic approximation over volume

At each of these volumes the cell's shape and the atoms were relaxed in the static potential, and the phonons were calculated again. Energies are in meV per atom, the static one being measured from the static minimum.

| Change (%) | Volume (Å³/atom) | Static energy | Static pressure (GPa) | Lowest mode (THz) | Mean (THz) | Phonons' free energy at 0 K | 300 K | 600 K | 900 K | In the fit |
| --- | --- | --- | --- | --- | --- | --- | --- | --- | --- | --- |
| −3.5 | 13.728 | 1.98 | 1.255 | 0.26 | 8.906 | 55.25 | 16.05 | −90.06 | −233.90 | yes |
| −2.0 | 13.942 | 0.67 | 0.731 | 0.29 | 8.821 | 54.72 | 14.89 | −92.23 | −237.10 | yes |
| −1.0 | 14.084 | 0.17 | 0.389 | 0.25 | 8.767 | 54.39 | 14.15 | −93.59 | −239.11 | yes |
| 0.0 | 14.226 | 0.00 | 0.000 | 0.30 | 8.710 | 54.03 | 13.40 | −94.96 | −241.12 | yes |
| 1.0 | 14.369 | 0.17 | −0.363 | 0.32 | 8.653 | 53.68 | 12.64 | −96.37 | −243.20 | yes |
| 2.0 | 14.511 | 0.64 | −0.705 | 0.32 | 8.598 | 53.33 | 11.87 | −97.80 | −245.31 | yes |
| 3.5 | 14.724 | 1.90 | −1.186 | 0.32 | 8.516 | 52.83 | 10.68 | −100.00 | −248.57 | yes |
| 5.0 | 14.938 | 3.80 | −1.654 | 0.31 | 8.435 | 52.32 | 9.43 | −102.31 | −251.99 | yes |
| 7.0 | 15.222 | 7.31 | −2.329 | 0.28 | 8.322 | 51.63 | 7.67 | −105.59 | −256.82 | yes |
| 9.5 | 15.578 | 13.63 | −3.406 | 0.21 | 8.171 | 50.69 | 5.47 | −109.60 | −262.72 | no |

Modes that are imaginary or under 0.1 THz are left out of the sums, and take their entropy with them. So the fit uses the longest run of volumes round the static one in which a real lowest mode keeps a third of its frequency, the share that is left out changes by under 0.05%, the cell relaxed, and the results lie on smooth curves.

The static energy is fitted by a third-order Birch–Murnaghan curve, which gives the calculated pressures within 0.05 GPa, and the phonons' free energy by a parabola, which misses it at 300 K by at most 0.041 meV per atom. Their sum F is least at the equilibrium volume. There B = V·∂²F/∂V², α = (∂s/∂V)/B with s the entropy, and Cp = Cv + T·V·B·α².

| T (K) | Volume (Å³/atom) | B (GPa) | α volume (10⁻⁶/K) | The same to first order | Cp (J/(K mol of atoms)) |
| --- | --- | --- | --- | --- | --- |
| 0 | 14.3841 | 35.0 | 0.0 | 0.0 | 0.000 |
| 50 | 14.3893 | 34.8 | 22.1 | 18.8 | 5.189 |
| 75 | 14.4001 | 34.6 | 35.7 | 31.6 | 8.873 |
| 100 | 14.4147 | 34.3 | 45.5 | 40.6 | 11.770 |
| 125 | 14.4326 | 34.1 | 52.7 | 46.9 | 13.985 |
| 150 | 14.4524 | 33.9 | 58.1 | 51.5 | 15.728 |
| 200 | 14.4976 | 33.4 | 65.9 | 57.5 | 18.303 |
| 250 | 14.5477 | 33.0 | 71.3 | 61.3 | 20.083 |
| 300 | 14.6011 | 32.5 | 75.6 | 63.7 | 21.357 |
| 350 | 14.6578 | 32.0 | 79.2 | 65.3 | 22.306 |
| 400 | 14.7172 | 31.5 | 82.4 | 66.5 | 23.043 |
| 450 | 14.7788 | 31.0 | 85.4 | 67.4 | 23.641 |
| 500 | 14.8434 | 30.5 | 88.4 | 68.0 | 24.146 |
| 600 | 14.9793 | 29.5 | 94.3 | 68.8 | 24.991 |
| 700 | 15.1261 | 28.3 | 100.6 | 69.4 | 25.727 |

By 800 K the least free energy has left the volumes in the fit, and no value is given.

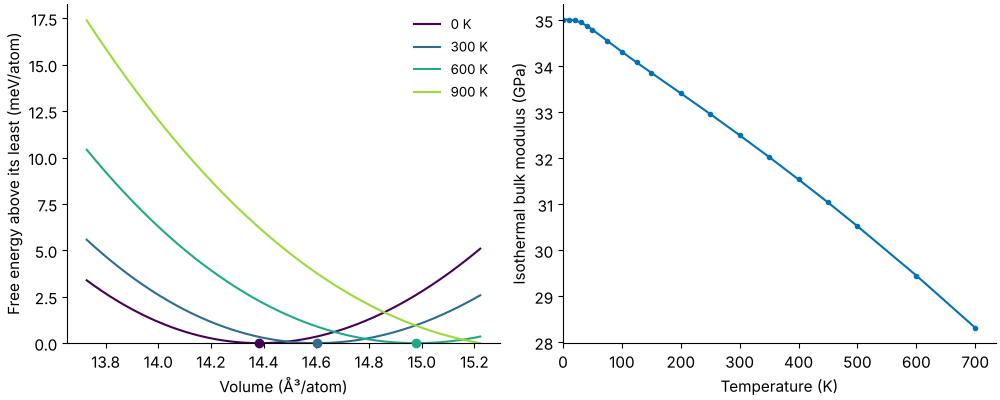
The fitted quasi-harmonic free energy of S3 against volume, each curve measured from its own lowest value, with a dot on each minimum that lies inside the range (left). The bulk modulus is the curvature at the minimum (right).

#### Error bars

The first-order calculation was repeated with a supercell of 1206 atoms, a mesh of 10×10×4 and strains of ±1.0%. Its lowest mode is 0.22 THz. At 300 K the two runs give the following.

| Run | α along a (10⁻⁶/K) | along b | along c | α volume | γ = αBV/Cv | Static B (GPa) | Cp (J/(K mol of atoms)) | Entropy (J/(K mol of atoms)) |
| --- | --- | --- | --- | --- | --- | --- | --- | --- |
| Main | 27.27 | 27.27 | 22.11 | 63.70 | 0.98 | 37.36 | 21.17 | 26.38 |
| Repeated | 31.39 | 31.39 | 15.76 | 73.76 | 1.12 | 36.93 | 21.32 | 26.38 |

The fit over volume was repeated without an outer volume.

| Fit | B (GPa) | α volume (10⁻⁶/K) |
| --- | --- | --- |
| All volumes | 32.50 | 75.59 |
| Without the smallest | 31.99 | 76.41 |
| Without the largest | 33.16 | 72.84 |

The potential was tested against r²SCAN+rVV10 (with parallel spins, and U = 1.70 eV on Mn, from the calculation of U) in a cell of 18 atoms of S3, at rest and with every atom moved at random by about 0.06 Å along each axis, one way and then the opposite way. The part of the forces that changes sign is harmonic, and the part that keeps its sign is anharmonic.

| Part | DFT's rms force (eV/Å) | The potential's over DFT's, by least squares | Rms miss |
| --- | --- | --- | --- |
| Harmonic | 0.9354 | 0.98 | 4% |
| Anharmonic | 0.2404 | 1.00 | 3% |

Scaling each set of constants to match DFT gives a further row. The expansion goes as the cubic constants over the square of the harmonic ones, γ as their plain ratio, B as the harmonic ones, and the entropy as −1.5R times their logarithm.

| Value | Source | Arithmetic | Change |
| --- | --- | --- | --- |
| Volume expansion, first order (10⁻⁶/K) | supercell, mesh and strain | 73.76 − 63.70 | 10.06 |
| Volume expansion, first order (10⁻⁶/K) | the two theories | 75.59 − 63.70 | 11.89 |
| Volume expansion, first order (10⁻⁶/K) | the potential against DFT | 63.70 × (0.98²/1.00 − 1) | −2.52 |
| Volume expansion, quasi-harmonic over volume (10⁻⁶/K) | the two theories | 63.70 − 75.59 | −11.89 |
| Volume expansion, quasi-harmonic over volume (10⁻⁶/K) | the fit's range | 72.84 − 75.59 | −2.75 |
| Volume expansion, quasi-harmonic over volume (10⁻⁶/K) | the potential against DFT | 75.59 × (0.98²/1.00 − 1) | −2.99 |
| Grüneisen parameter, αBV/Cv | supercell, mesh and strain | 1.12 − 0.98 | 0.14 |
| Grüneisen parameter, αBV/Cv | the two theories | 11.89 × 0.0154, which is BV/Cv in 10⁶ K | 0.18 |
| Grüneisen parameter, αBV/Cv | the potential against DFT | 0.98 × (0.98/1.00 − 1) | −0.02 |
| Cp (J/(K mol of atoms)) | supercell, mesh and strain | 21.32 − 21.17 | 0.15 |
| Cp (J/(K mol of atoms)) | the expansion's bar | 2 × 15.78/63.70 × 0.40, which is Cp − Cv | 0.20 |
| Vibrational entropy (J/(K mol of atoms)) | supercell, mesh and strain | 26.38 − 26.38 | 0.00 |
| Vibrational entropy (J/(K mol of atoms)) | the potential against DFT | 1.5R × ln 0.98 | −0.25 |
| Static bulk modulus (GPa) | supercell, mesh and strain | 36.93 − 37.36 | −0.43 |
| Static bulk modulus (GPa) | the potential against DFT | 37.36 × (1/0.98 − 1) | 0.76 |
| Bulk modulus, quasi-harmonic over volume (GPa) | the fit's range | 33.16 − 32.50 | 0.66 |
| Bulk modulus, quasi-harmonic over volume (GPa) | the potential against DFT | 32.50 × (1/0.98 − 1) | 0.66 |

A value's bar is the root of the sum of the squares of its changes, and at least one in the last place that is printed.

### The polymorph's values

| At 300 K | Value | Error bar | The bar covers |
| --- | --- | --- | --- |
| Volume expansion, first order (10⁻⁶/K) | 63.7 | ±15.8 | supercell, mesh and strain; the two theories; the potential against DFT |
| Volume expansion, quasi-harmonic over volume (10⁻⁶/K) | 75.6 | ±12.6 | the two theories; the fit's range; the potential against DFT |
| Grüneisen parameter, αBV/Cv | 0.98 | ±0.23 | supercell, mesh and strain; the two theories; the potential against DFT |
| Cp (J/(K mol of atoms)) | 21.17 | ±0.25 | supercell, mesh and strain; the expansion's bar |
| Vibrational entropy (J/(K mol of atoms)) | 26.38 | ±0.25 | supercell, mesh and strain; the potential against DFT |
| Static bulk modulus (GPa) | 37.4 | ±0.9 | supercell, mesh and strain; the potential against DFT |
| Bulk modulus, quasi-harmonic over volume (GPa) | 32.5 | ±0.9 | the fit's range; the potential against DFT |
| Cp (J/(g K)) | 0.627 | ±0.007 | supercell, mesh and strain; the expansion's bar |
| Debye temperature of the hot limit, from the mean square frequency (K) | 717 | not calculated | nothing |

The linear expansion of S3 at 300 K, to first order and in 10⁻⁶/K, is:

| Run | Along a | Along b | Along c | Least principal value | Middle | Greatest |
| --- | --- | --- | --- | --- | --- | --- |
| Main | 27.3 | 27.3 | 22.1 | 7.3 | 21.6 | 34.8 |
| Repeated with other settings | 31.4 | 31.4 | 15.8 | 15.5 | 24.2 | 34.0 |

As a test, six supercells were drawn from the harmonic phonons' own distribution of displacements, with zero-point motion. This is the rms force that the harmonic constants miss in them, as a share of the whole, at the first of 100, 300 and 600 K where it passes 40%. The test's supercell is smaller than the phonons', and has harmonic constants of its own. A large share need not shift an element's mean frequency much.

| T (K) | All atoms of S3 | O | F | Mn | Sn |
| --- | --- | --- | --- | --- | --- |
| 100 | 48% | 64% | 19% | 24% | 21% |

No bar covers anharmonicity beyond the quasi-harmonic level or the functional's error. The test against DFT enters only as overall ratios of the forces in a fixed cell, and strains nothing, so the potential's error can be far over these bars, most of all in the bulk modulus. Over all directions, the two runs' linear expansions of S3 differ by up to 16.9 × 10⁻⁶/K, or 61% of the range of the main run's principal values, so the anisotropy isn't resolved. For these phonons DFT's structure of S3 was relaxed afresh in the learned potential, which changed it by 1.4% in volume and up to 0.35 Å in an atom's place. The phonons are those of the result, which can differ from the search's structure too. The potential has no spins, so magnetic order, its heat capacity and its coupling to the lattice are left out. In S3 48% of the rms force at 100 K isn't harmonic, so its values at that temperature and above are rough. No separate long-range electric term is added to the phonons, so the splitting of longitudinal from transverse optical modes is missing at Γ and rough near it. Values above room temperature assume that the phase survives.

## Optical properties of MnSnOF6 in polymorph S3

It is one ordered structure, in space group Cm.

#### Set-up

The cell has 18 atoms, and these vectors in Å, which fix the axes x, y and z and all fractional coordinates: a₁ = (4.7151, -2.7966, -0.0030); a₂ = (4.7151, 2.7966, -0.0030); a₃ = (-0.1872, 0.0000, 9.5770). The ground state is that of r²SCAN+rVV10 in VASP, at 600 eV on a 5×5×3 mesh, with 154 valence electrons. A Hubbard U − J of 1.7 eV on the d shell of Mn is added, as calculated in VASP for this composition, chosen within the range tried to match HSE06's moment, and the structure is kept as it was relaxed, without a U and with the relaxation's own spins. The spins are in the lowest collinear order that was found for a cell of 18 atoms, with opposed sublattices.

```
       N       E                     dE             d eps       ncg     rms          rms(c)
DAV:   1     0.354677146462E+04    0.35468E+04   -0.70221E+04 17128   0.860E+03
DAV:   2     0.104456963189E+04   -0.25022E+04   -0.23033E+04 17744   0.229E+03
DAV:   3     0.532557498160E+02   -0.99131E+03   -0.93812E+03 18312   0.904E+02
DAV:   4    -0.191115806025E+03   -0.24437E+03   -0.23667E+03 18032   0.454E+02
DAV:   5    -0.232582705374E+03   -0.41467E+02   -0.40745E+02 18432   0.247E+02
DAV:   6    -0.238849960913E+03   -0.62673E+01   -0.61598E+01 18424   0.103E+02    0.558E+01
DAV:   7    -0.171110698290E+03    0.67739E+02   -0.27279E+02 17744   0.131E+02    0.381E+01
DAV:   8    -0.168392885536E+03    0.27178E+01   -0.14350E+01 18224   0.817E+01    0.282E+01
DAV:   9    -0.168070929732E+03    0.32196E+00   -0.27432E+01 17848   0.390E+01    0.258E+01
DAV:  10    -0.169738934752E+03   -0.16680E+01   -0.19020E+00 17872   0.224E+01    0.204E+01
DAV:  11    -0.169187743422E+03    0.55119E+00   -0.65563E+00 16704   0.596E+01    0.113E+01
DAV:  12    -0.170116918679E+03   -0.92918E+00   -0.17197E+00 17768   0.269E+01    0.786E+00
DAV:  13    -0.169899601194E+03    0.21732E+00   -0.31545E-01 17640   0.861E+00    0.699E+00
DAV:  14    -0.170211066858E+03   -0.31147E+00   -0.13682E-01 17176   0.605E+00    0.233E+00
DAV:  15    -0.170212967174E+03   -0.19003E-02   -0.48139E-02 18432   0.313E+00    0.103E+00
DAV:  16    -0.170200337724E+03    0.12629E-01   -0.81351E-03 17696   0.167E+00    0.128E+00
DAV:  17    -0.170203536673E+03   -0.31989E-02   -0.13970E-02 17440   0.251E+00    0.345E-01
DAV:  18    -0.170204190985E+03   -0.65431E-03   -0.35557E-03 18400   0.755E-01    0.181E-01
DAV:  19    -0.170204155405E+03    0.35580E-04   -0.91276E-04 18224   0.496E-01    0.750E-02
DAV:  20    -0.170204049198E+03    0.10621E-03   -0.67143E-04 17464   0.357E-01    0.596E-02
DAV:  21    -0.170204061059E+03   -0.11861E-04   -0.14578E-04 15760   0.161E-01    0.220E-02
DAV:  22    -0.170204060745E+03    0.31411E-06   -0.38630E-05 10760   0.111E-01
   1 F= -.17020406E+03 E0= -.17020406E+03  d E =-.108369E-21  mag=     2.0001
```

Its density was then held while many empty bands were found on other meshes. ε₂ is the sum of the squared dipoles of all the vertical transitions at each energy, integrated by tetrahedra, and ε₁ follows from it by the Kramers–Kronig relation. This treats electrons and holes as independent, so it has no excitons, no local fields and no transitions that need a phonon. These are the optical run's main settings.

```
ENCUT = 600
NBANDS = 164
ISMEAR = -5
SIGMA = 0.03
ISPIN = 2
LDAU = True
LDAUL = -1 -1 2 -1
LDAUU = 0.0 0.0 1.7 0.0
METAGGA = R2SCAN
LUSE_VDW = True
BPARAM = 11.95
CPARAM = 0.0093
ICHARG = 11
LOPTICS = True
OMEGAMAX = 120
NEDOS = 12001
CSHIFT = 1e-06
```

#### Convergence

On the 4×4×2 mesh VASP's real part begins with the static tensor:

```
  frequency dependent      REAL DIELECTRIC FUNCTION (independent particle, no local field effects) density-density
     E(ev)        X           Y           Z          XY          YZ          ZX
    0.000000    2.155160    2.095426    2.209266   -0.000000    0.000000   -0.086364
```

On the 6×6×3 mesh VASP's real part begins with the static tensor:

```
  frequency dependent      REAL DIELECTRIC FUNCTION (independent particle, no local field effects) density-density
     E(ev)        X           Y           Z          XY          YZ          ZX
    0.000000    2.170921    2.112245    2.224472   -0.000000    0.000000   -0.085670
```

| Mesh | Distinct points | Bands | Complete to (eV) | Least direct gap (eV) | ε₁(0) along x | Along y | Along z | Mean |
| --- | --- | --- | --- | --- | --- | --- | --- | --- |
| 4×4×2 | 14 | 168 | 30.18 | 2.753 | 2.155 | 2.095 | 2.209 | 2.153 |
| 6×6×3 | 34 | 176 | 31.45 | 2.753 | 2.171 | 2.112 | 2.224 | 2.169 |

A run is complete up to its top band's lowest level, measured from the valence top. VASP rounds the number of bands up to suit its processors, so two meshes can have unlike numbers. The finer mesh is the one used from here on. As a check, the static limit was also summed directly from the dipoles at the mesh's points, as ε = 1 + (8π e²/V) Σ w r²/ΔE, where r² is the squared dipole as a mean over x, y and z, with e² = 14.400 eV Å, V = 252.57 Å³ and w each point's weight with its spins. That gives 2.166, against 2.169 from VASP. Up to 28 eV, where both runs are complete, this sum is 2.072 on the coarser mesh and 2.072 on the finer. The table shows how this sum and the oscillator strengths build up with the transitions' energy.

| Up to (eV) | ε₁(0) so far | Electrons' worth of strength |
| --- | --- | --- |
| 3 | 1.001 | 0.00 |
| 4 | 1.019 | 0.04 |
| 5 | 1.072 | 0.26 |
| 6 | 1.121 | 0.52 |
| 7 | 1.163 | 0.86 |
| 8 | 1.248 | 1.75 |
| 9 | 1.302 | 2.44 |
| 10 | 1.364 | 3.48 |
| 12 | 1.534 | 7.13 |
| 14 | 1.648 | 10.66 |
| 16 | 1.741 | 14.47 |
| 18 | 1.815 | 18.41 |
| 20 | 1.896 | 23.71 |
| 22 | 1.960 | 28.90 |
| 24 | 2.010 | 33.73 |
| 26 | 2.046 | 37.81 |
| 28 | 2.072 | 41.23 |
| 30 | 2.093 | 44.44 |
| all | 2.166 | 65.46 |

A complete set of bands would give about the cell's 154 electrons, so 89 are missing, all in transitions above 31.45 eV. One electron's strength at the energy ΔE adds (4π e² ħ²/mV)/ΔE² = 5.46 eV²/ΔE² to the static permittivity. So the permittivity here is too low, by at most 89 × 5.46/31.45² = 0.49, and by less as far as those transitions lie higher.

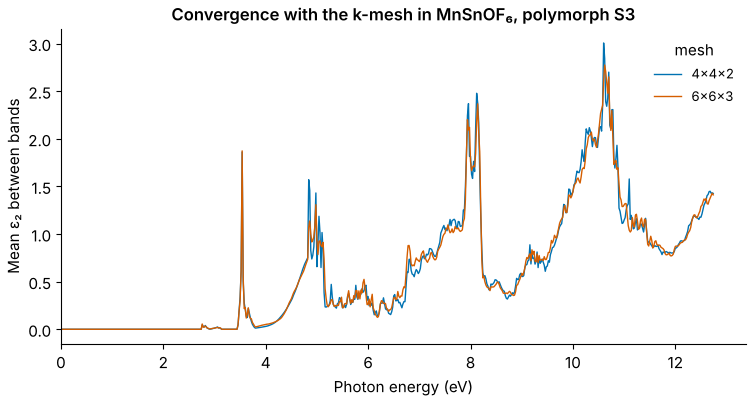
The mean ε₂ of transitions between bands on each k-mesh, as calculated, with no shift and no further smoothing.

#### The gap

The band edges were sought on the finer mesh and in a further run at the held density, at Γ and at the points where the band edges lay without a U. These are VASP's levels in eV round the gap, where the edges and the least direct gap lie.

```
 spin component 1
 k-point     1 :       0.5000    0.5000    0.0000
  band No.  band energies     occupation
     77       0.1443      1.00000
     78       0.4518      1.00000
     79       4.9931      0.00000
     80       5.3668      0.00000
 spin component 2
 k-point    17 :       0.5000    0.0000    0.3333
  band No.  band energies     occupation
     75       0.0190      1.00000
     76       0.3053      1.00000
     77       3.0604      0.00000
     78       3.1325      0.00000
 spin component 2
 k-point     1 :       0.5000    0.5000    0.0000
  band No.  band energies     occupation
     75       0.0131      1.00000
     76       0.3242      1.00000
     77       3.0772      0.00000
     78       3.1435      0.00000
```

So r²SCAN+rVV10+U has the valence top at (0.5, 0.5, 0), spin 1 and the conduction bottom at (0.5, 0, 0.333), spin 2, and its gap is 3.0604 − 0.4518 = 2.609 eV. The least direct gap is 2.753 eV, at (0.5, 0.5, 0), spin 2.

A semilocal functional tends to make gaps too narrow, so the levels were calculated again in the hybrid HSE06, with no U. A gap needs fewer k-points than a spectrum does. It was run at 500 eV on a 3×3×2 mesh, with the points where the band edges lay without a U added at no weight where the mesh lacks them. r²SCAN+U was run first with the same settings and no rVV10, to give the starting orbitals and a gap to compare with.

```
 spin component 1
 k-point     1 :       0.0000    0.0000    0.0000
  band No.  band energies     occupation
     77       0.3657      1.00000
     78       0.3991      1.00000
     79       3.7855      0.00000
     80       5.0917      0.00000
 k-point     2 :       0.3333    0.0000    0.0000
  band No.  band energies     occupation
     77       0.1986      1.00000
     78       0.4187      1.00000
     79       4.6615      0.00000
     80       5.3652      0.00000
 k-point     3 :       0.3333    0.3333    0.0000
  band No.  band energies     occupation
     77       0.1897      1.00000
     78       0.4373      1.00000
     79       4.6510      0.00000
     80       5.3236      0.00000
 k-point     4 :      -0.3333    0.3333    0.0000
  band No.  band energies     occupation
     77       0.1154      1.00000
     78       0.4487      1.00000
     79       5.2011      0.00000
     80       5.4445      0.00000
 k-point     5 :       0.0000    0.0000    0.5000
  band No.  band energies     occupation
     77       0.3656      1.00000
     78       0.4005      1.00000
     79       4.1605      0.00000
     80       4.5487      0.00000
 k-point     6 :       0.3333    0.0000    0.5000
  band No.  band energies     occupation
     77       0.1967      1.00000
     78       0.4188      1.00000
     79       4.8159      0.00000
     80       5.2168      0.00000
 k-point     7 :       0.3333    0.3333    0.5000
  band No.  band energies     occupation
     77       0.1852      1.00000
     78       0.4377      1.00000
     79       4.7802      0.00000
     80       5.2125      0.00000
 k-point     8 :      -0.3333    0.3333    0.5000
  band No.  band energies     occupation
     77       0.1145      1.00000
     78       0.4467      1.00000
     79       5.1326      0.00000
     80       5.5550      0.00000
 k-point     9 :      -0.5000   -0.5000    0.0000
  band No.  band energies     occupation
     77       0.1419      1.00000
     78       0.4494      1.00000
     79       5.0170      0.00000
     80       5.3793      0.00000
 spin component 2
 k-point     1 :       0.0000    0.0000    0.0000
  band No.  band energies     occupation
     75       0.2348      1.00000
     76       0.2682      1.00000
     77       3.1332      0.00000
     78       3.1782      0.00000
 k-point     2 :       0.3333    0.0000    0.0000
  band No.  band energies     occupation
     75       0.0702      1.00000
     76       0.2873      1.00000
     77       3.0962      0.00000
     78       3.1438      0.00000
 k-point     3 :       0.3333    0.3333    0.0000
  band No.  band energies     occupation
     75       0.0563      1.00000
     76       0.3063      1.00000
     77       3.1032      0.00000
     78       3.1582      0.00000
 k-point     4 :      -0.3333    0.3333    0.0000
  band No.  band energies     occupation
     75      -0.0134      1.00000
     76       0.3169      1.00000
     77       3.0886      0.00000
     78       3.1193      0.00000
 k-point     5 :       0.0000    0.0000    0.5000
  band No.  band energies     occupation
     75       0.2349      1.00000
     76       0.2677      1.00000
     77       3.1353      0.00000
     78       3.1788      0.00000
 k-point     6 :       0.3333    0.0000    0.5000
  band No.  band energies     occupation
     75       0.0660      1.00000
     76       0.2873      1.00000
     77       3.0943      0.00000
     78       3.1437      0.00000
 k-point     7 :       0.3333    0.3333    0.5000
  band No.  band energies     occupation
     75       0.0537      1.00000
     76       0.3058      1.00000
     77       3.1035      0.00000
     78       3.1580      0.00000
 k-point     8 :      -0.3333    0.3333    0.5000
  band No.  band energies     occupation
     75      -0.0152      1.00000
     76       0.3154      1.00000
     77       3.0871      0.00000
     78       3.1199      0.00000
 k-point     9 :      -0.5000   -0.5000    0.0000
  band No.  band energies     occupation
     75       0.0074      1.00000
     76       0.3183      1.00000
     77       3.0874      0.00000
     78       3.1513      0.00000
```

Its gap is 3.0871 − 0.4494 = 2.638 eV, and its least direct gap among these few points 2.769 eV. The hybrid then took these settings and cycles.

```
ENCUT = 500
NBANDS = 88
ISPIN = 2
GGA = PE
LHFCALC = True
HFSCREEN = 0.20787
PRECFOCK = Fast
```

```
       N       E                     dE             d eps       ncg     rms          rms(c)
DAV:   1    -0.133611962771E+03   -0.13361E+03   -0.15378E+00  4936   0.148E+01    0.536E-01
DAV:   2    -0.133640095829E+03   -0.28133E-01   -0.20340E-01  6296   0.508E+00    0.524E-01
DAV:   3    -0.133641935255E+03   -0.18394E-02   -0.14211E-02  5944   0.154E+00    0.383E-01
DAV:   4    -0.133641986167E+03   -0.50912E-04   -0.12509E-03  3168   0.685E-01    0.286E-01
DAV:   5    -0.133641966596E+03    0.19570E-04   -0.41719E-04  2320   0.431E-01    0.211E-01
DAV:   6    -0.133641974745E+03   -0.81488E-05   -0.33444E-04  2448   0.379E-01    0.159E-01
DAV:   7    -0.133641987861E+03   -0.13116E-04   -0.20210E-04  2032   0.329E-01
   1 F= -.13364199E+03 E0= -.13364199E+03  d E =-.166579E-23  mag=     2.0000
```

These are its levels at every point that was run.

```
 spin component 1
 k-point     1 :       0.0000    0.0000    0.0000
  band No.  band energies     occupation
     77      -0.5530      1.00000
     78      -0.5181      1.00000
     79       4.1004      0.00000
     80       5.4726      0.00000
 k-point     2 :       0.3333    0.0000    0.0000
  band No.  band energies     occupation
     77      -0.7320      1.00000
     78      -0.4981      1.00000
     79       5.0128      0.00000
     80       5.7549      0.00000
 k-point     3 :       0.3333    0.3333    0.0000
  band No.  band energies     occupation
     77      -0.7426      1.00000
     78      -0.4782      1.00000
     79       5.0018      0.00000
     80       5.7095      0.00000
 k-point     4 :      -0.3333    0.3333    0.0000
  band No.  band energies     occupation
     77      -0.8247      1.00000
     78      -0.4658      1.00000
     79       5.5911      0.00000
     80       5.8360      0.00000
 k-point     5 :       0.0000    0.0000    0.5000
  band No.  band energies     occupation
     77      -0.5533      1.00000
     78      -0.5171      1.00000
     79       4.5076      0.00000
     80       4.8683      0.00000
 k-point     6 :       0.3333    0.0000    0.5000
  band No.  band energies     occupation
     77      -0.7343      1.00000
     78      -0.4983      1.00000
     79       5.1836      0.00000
     80       5.5844      0.00000
 k-point     7 :       0.3333    0.3333    0.5000
  band No.  band energies     occupation
     77      -0.7467      1.00000
     78      -0.4780      1.00000
     79       5.1459      0.00000
     80       5.5787      0.00000
 k-point     8 :      -0.3333    0.3333    0.5000
  band No.  band energies     occupation
     77      -0.8261      1.00000
     78      -0.4684      1.00000
     79       5.5134      0.00000
     80       5.9602      0.00000
 k-point     9 :      -0.5000   -0.5000    0.0000
  band No.  band energies     occupation
     77      -0.7954      1.00000
     78      -0.4655      1.00000
     79       5.3945      0.00000
     80       5.7661      0.00000
 spin component 2
 k-point     1 :       0.0000    0.0000    0.0000
  band No.  band energies     occupation
     75      -0.6675      1.00000
     76      -0.6342      1.00000
     77       3.8854      0.00000
     78       3.9760      0.00000
 k-point     2 :       0.3333    0.0000    0.0000
  band No.  band energies     occupation
     75      -0.8459      1.00000
     76      -0.6139      1.00000
     77       3.8896      0.00000
     78       3.9413      0.00000
 k-point     3 :       0.3333    0.3333    0.0000
  band No.  band energies     occupation
     75      -0.8603      1.00000
     76      -0.5946      1.00000
     77       3.8998      0.00000
     78       3.9556      0.00000
 k-point     4 :      -0.3333    0.3333    0.0000
  band No.  band energies     occupation
     75      -0.9390      1.00000
     76      -0.5824      1.00000
     77       3.8823      0.00000
     78       3.9183      0.00000
 k-point     5 :       0.0000    0.0000    0.5000
  band No.  band energies     occupation
     75      -0.6676      1.00000
     76      -0.6349      1.00000
     77       3.9165      0.00000
     78       3.9766      0.00000
 k-point     6 :       0.3333    0.0000    0.5000
  band No.  band energies     occupation
     75      -0.8501      1.00000
     76      -0.6140      1.00000
     77       3.8865      0.00000
     78       3.9412      0.00000
 k-point     7 :       0.3333    0.3333    0.5000
  band No.  band energies     occupation
     75      -0.8630      1.00000
     76      -0.5953      1.00000
     77       3.9000      0.00000
     78       3.9553      0.00000
 k-point     8 :      -0.3333    0.3333    0.5000
  band No.  band energies     occupation
     75      -0.9411      1.00000
     76      -0.5846      1.00000
     77       3.8803      0.00000
     78       3.9190      0.00000
 k-point     9 :      -0.5000   -0.5000    0.0000
  band No.  band energies     occupation
     75      -0.9142      1.00000
     76      -0.5821      1.00000
     77       3.8846      0.00000
     78       3.9485      0.00000
```

The valence top lies at (-0.5, -0.5, 0) in spin 1 and the conduction bottom at (-0.333, 0.333, 0.5) in spin 2, so the gap is 3.8803 − (-0.4655) = 4.346 eV. Among these points the least direct gap is 4.465 eV, at (-0.333, 0.333, 0). At the same settings the hybrid thus changes the gap by +1.708 eV. Those settings, with no rVV10, a lower cutoff and fewer points, take the gap from r²SCAN+rVV10+U's 2.609 to 2.638 eV, which no error bar here covers. Against the gap of the spectrum's own bands, HSE06's lies 4.3458 − 2.6086 = 1.7372 eV higher. Moving all their empty levels up by that puts their least direct gap at 2.753 + 1.737 = 4.49 eV.

These are the gaps within each spin, from the levels of those two runs.

| Spin | r²SCAN+U (eV) | HSE06 (eV) | Change |
| --- | --- | --- | --- |
| 1 | 3.336 | 4.566 | +1.230 |
| 2 | 2.769 | 4.463 | +1.694 |

So one shift doesn't suit every transition. The table of error bars also has the values with all of them moved by 1.230 eV, which shows what that could do to the permittivity and index, and doesn't apply to the edge.

For an error bar both were run again on a 2×2×1 mesh. First r²SCAN+U, then HSE06:

```
 spin component 1
 k-point     3 :       0.5000    0.5000    0.0000
  band No.  band energies     occupation
     77       0.1454      1.00000
     78       0.4526      1.00000
     79       5.0179      0.00000
     80       5.3803      0.00000
 spin component 2
 k-point     2 :       0.5000    0.0000    0.0000
  band No.  band energies     occupation
     75       0.0196      1.00000
     76       0.3022      1.00000
     77       3.0703      0.00000
     78       3.1413      0.00000
```

```
 spin component 1
 k-point     3 :       0.5000    0.5000    0.0000
  band No.  band energies     occupation
     77      -0.7935      1.00000
     78      -0.4654      1.00000
     79       5.3996      0.00000
     80       5.7677      0.00000
 spin component 2
 k-point     2 :       0.5000    0.0000    0.0000
  band No.  band energies     occupation
     75      -0.9033      1.00000
     76      -0.6012      1.00000
     77       3.8636      0.00000
     78       3.9417      0.00000
```

Here the gaps are 3.0703 − 0.4526 = 2.618 eV and 3.8636 − (-0.4654) = 4.329 eV, so the hybrid's change is +1.711 eV. HSE06's gaps on the two meshes differ by |4.3458 − 4.3290| = 0.0168 eV.

Spin–orbit coupling was left out, since without a U no p, d or f shell of arsenic or a heavier element makes up 5% of either band edge.

#### Which transitions are allowed

A transition's oscillator strength along an axis is f = ΔE |r|² / (ħ²/2m), with r the dipole between its two states, read from VASP's file WAVEDER. It is added up over degenerate levels, for one spin. ħ²/2m is 3.810 eV Å². Here and below, physical constants are CODATA's. V1 is the highest filled band and C1 the lowest empty one. Here a transition counts as allowed if f reaches 0.05 along some axis, as forbidden if it stays under 0.001, and as weak in between. These are the lowest at the points of the further run, among those from at most the 11 highest filled bands to at most the 7 lowest empty ones, with r²SCAN+rVV10+U's own energies.

At (0.5, 0.5, 0):

| ΔE (eV) | Spin | From | To | r² along x, y, z (Å²) | f along x | f along y | f along z | Kind |
| --- | --- | --- | --- | --- | --- | --- | --- | --- |
| 2.753 | 2 | V1 (Mn d 77% and F p 19%) | C1 (O p 96%) | 0.0000, 0.0019, 0.0000 | 0.0000 | 0.0014 | 0.0000 | weak |
| 2.819 | 2 | V1 (Mn d 77% and F p 19%) | C2 (O p 95%) | 0.0015, 0.0000, 0.0006 | 0.0011 | 0.0000 | 0.0004 | weak |
| 3.064 | 2 | V2 (Mn d 81% and F p 14%) | C1 (O p 96%) | 0.0002, 0.0000, 0.0014 | 0.0002 | 0.0000 | 0.0011 | weak |
| 3.130 | 2 | V2 (Mn d 81% and F p 14%) | C2 (O p 95%) | 0.0000, 0.0009, 0.0000 | 0.0000 | 0.0007 | 0.0000 | forbidden |
| 3.468 | 2 | V3 (Mn d 83% and F p 15%) | C1 (O p 96%) | 0.0000, 0.0193, 0.0000 | 0.0000 | 0.0175 | 0.0000 | weak |
| 3.535 | 2 | V3 (Mn d 83% and F p 15%) | C2 (O p 95%) | 0.0172, 0.0000, 0.0002 | 0.0159 | 0.0000 | 0.0002 | weak |
| 3.555 | 2 | V4 (Mn d 85% and F p 13%) | C1 (O p 96%) | 0.0415, 0.0000, 0.0000 | 0.0387 | 0.0000 | 0.0000 | weak |
| 3.621 | 2 | V4 (Mn d 85% and F p 13%) | C2 (O p 95%) | 0.0000, 0.0191, 0.0000 | 0.0000 | 0.0181 | 0.0000 | weak |
| 3.638 | 2 | V5 (Mn d 88%) | C1 (O p 96%) | 0.0246, 0.0000, 0.0003 | 0.0235 | 0.0000 | 0.0003 | weak |
| 3.704 | 2 | V5 (Mn d 88%) | C2 (O p 95%) | 0.0000, 0.0061, 0.0000 | 0.0000 | 0.0059 | 0.0000 | weak |
| 4.541 | 1 | V1 (Mn d 78% and F p 19%) | C1 (Sn s 41%, F p 38% and F s 10%) | 0.0000, 0.0030, 0.0000 | 0.0000 | 0.0036 | 0.0000 | weak |
| 4.729 | 2 | V1 (Mn d 77% and F p 19%) | C3 (Sn s 41%, F p 39% and F s 10%) | 0.0000, 0.0011, 0.0000 | 0.0000 | 0.0014 | 0.0000 | weak |

At Γ:

| ΔE (eV) | Spin | From | To | r² along x, y, z (Å²) | f along x | f along y | f along z | Kind |
| --- | --- | --- | --- | --- | --- | --- | --- | --- |
| 2.849 | 2 | V1 (Mn d 78% and F p 18%) | C1 (O p 92%) | 0.0000, 0.0004, 0.0000 | 0.0000 | 0.0003 | 0.0000 | forbidden |
| 2.883 | 2 | V2 (Mn d 79% and F p 17%) | C1 (O p 92%) | 0.0000, 0.0000, 0.0016 | 0.0000 | 0.0000 | 0.0012 | weak |
| 2.897 | 2 | V1 (Mn d 78% and F p 18%) | C2 (O p 94%) | 0.0000, 0.0000, 0.0037 | 0.0000 | 0.0000 | 0.0028 | weak |
| 2.930 | 2 | V2 (Mn d 79% and F p 17%) | C2 (O p 94%) | 0.0000, 0.0002, 0.0000 | 0.0000 | 0.0002 | 0.0000 | forbidden |
| 3.329 | 1 | V1 (Mn d 79% and F p 18%) | C1 (Sn s 44%, F p 24% and F s 20%) | 0.0000, 0.0006, 0.0000 | 0.0000 | 0.0005 | 0.0000 | forbidden |
| 3.363 | 1 | V2 (Mn d 79% and F p 17%) | C1 (Sn s 44%, F p 24% and F s 20%) | 0.0003, 0.0000, 0.0013 | 0.0002 | 0.0000 | 0.0012 | weak |
| 3.514 | 2 | V3 (Mn d 84% and F p 14%) | C1 (O p 92%) | 0.0000, 0.0016, 0.0000 | 0.0000 | 0.0015 | 0.0000 | weak |
| 3.522 | 2 | V4 (Mn d 85% and F p 13%) | C1 (O p 92%) | 0.0313, 0.0000, 0.0001 | 0.0289 | 0.0000 | 0.0001 | weak |
| 3.535 | 2 | V1 (Mn d 78% and F p 18%) | C3 (Sn s 42%, F p 23% and F s 19%) | 0.0000, 0.0004, 0.0000 | 0.0000 | 0.0003 | 0.0000 | forbidden |
| 3.562 | 2 | V3 (Mn d 84% and F p 14%) | C2 (O p 94%) | 0.0224, 0.0000, 0.0000 | 0.0209 | 0.0000 | 0.0000 | weak |
| 3.568 | 2 | V2 (Mn d 79% and F p 17%) | C3 (Sn s 42%, F p 23% and F s 19%) | 0.0002, 0.0000, 0.0003 | 0.0002 | 0.0000 | 0.0003 | forbidden |
| 3.570 | 2 | V4 (Mn d 85% and F p 13%) | C2 (O p 94%) | 0.0000, 0.0175, 0.0000 | 0.0000 | 0.0164 | 0.0000 | weak |

The lowest transition, at (0.5, 0.5, 0), goes from Mn d 77% and F p 19% to O p 96%. It is weak, with f = 0.001 along y. The lowest allowed one at the points listed lies 1.231 eV higher, at Γ.

#### The spectrum

These are rows of VASP's imaginary part, every 0.1 eV and then every 0.5, on the 6×6×3 mesh, from just under the gap, before any shift.

```
  frequency dependent IMAGINARY DIELECTRIC FUNCTION (independent particle, no local field effects) density-density
     E(ev)      X         Y         Z        XY        YZ        ZX
    2.500000    0.000000    0.000000    0.000000    0.000000    0.000000    0.000000
    2.600000    0.000000    0.000000    0.000000    0.000000    0.000000    0.000000
    2.700000    0.000000    0.000000    0.000000    0.000000    0.000000    0.000000
    2.800000    0.028603    0.023532    0.019625   -0.000000    0.000000   -0.004358
    2.900000    0.000362    0.000313    0.003597   -0.000000    0.000000   -0.000687
    3.000000    0.006690    0.004823    0.021853    0.000000    0.000000    0.004843
    3.100000    0.011100    0.006904    0.013753    0.000000    0.000000    0.009054
    3.200000    0.000000    0.000000    0.000000    0.000000    0.000000    0.000000
    3.300000    0.000000    0.000000    0.000000    0.000000    0.000000    0.000000
    3.400000    0.000101    0.000223    0.000222   -0.000000    0.000000   -0.000045
    3.500000    0.736754    0.328495    0.011303   -0.000000    0.000000   -0.042012
    3.600000    0.267194    0.345039    0.017867   -0.000000    0.000000   -0.029770
    3.700000    0.143770    0.169472    0.026322   -0.000000    0.000000   -0.009748
    3.800000    0.014399    0.017314    0.042287   -0.000000    0.000000   -0.008093
    3.900000    0.021117    0.026399    0.068506   -0.000000    0.000000   -0.010190
    4.000000    0.027249    0.032512    0.093906   -0.000000    0.000000   -0.011589
    4.100000    0.032829    0.032698    0.119803   -0.000000    0.000000   -0.013460
    4.200000    0.041907    0.052705    0.148357   -0.000000    0.000000   -0.013883
    4.300000    0.076154    0.094348    0.181536   -0.000000    0.000000   -0.012750
    4.400000    0.153216    0.209336    0.242098   -0.000000    0.000000   -0.016799
    4.500000    0.285254    0.341399    0.330374   -0.000000    0.000000   -0.024630
    4.600000    0.406795    0.475758    0.434387   -0.000000    0.000000   -0.031936
    4.700000    0.516078    0.611617    0.571916   -0.000000    0.000000   -0.038673
    4.800000    0.637094    0.767522    0.710293   -0.000000    0.000000   -0.040208
    4.900000    0.822028    0.988903    0.939227   -0.000000    0.000000   -0.031631
    5.000000    0.862297    0.939992    0.595039   -0.000000    0.000000    0.008286
    5.100000    0.727146    0.805567    0.608173   -0.000000    0.000000   -0.010861
    5.200000    0.321827    0.288037    0.142159   -0.000000    0.000000   -0.023643
    5.300000    0.465777    0.322376    0.214369   -0.000000    0.000000   -0.106746
    5.400000    0.276265    0.264737    0.239660   -0.000000    0.000000   -0.037780
    5.500000    0.227467    0.210114    0.282848   -0.000000    0.000000   -0.088489
    5.600000    0.283106    0.169794    0.546160   -0.000000    0.000000   -0.200449
    5.700000    0.186261    0.127868    0.468062   -0.000000    0.000000   -0.135231
    5.800000    0.187389    0.227608    0.443257   -0.000000    0.000000   -0.146114
    5.900000    0.502671    0.187696    0.885002   -0.000000    0.000000   -0.483261
    6.000000    0.310195    0.108167    0.349964   -0.000000    0.000000   -0.257512
    6.100000    0.208931    0.052020    0.356342   -0.000000    0.000000   -0.236832
    6.200000    0.115813    0.062747    0.214558   -0.000000    0.000000   -0.131277
    6.300000    0.240455    0.058429    0.539343   -0.000000    0.000000   -0.312378
    6.400000    0.153157    0.075429    0.318726   -0.000000    0.000000   -0.131039
    6.500000    0.314311    0.155247    0.535912   -0.000000    0.000000   -0.222175
    6.600000    0.269778    0.138108    0.622887   -0.000000    0.000000   -0.147179
    6.700000    0.372597    0.336208    0.633464   -0.000000    0.000000   -0.069945
    6.800000    1.020347    0.507050    1.113324   -0.000000    0.000000   -0.220730
    6.900000    0.652375    0.562125    0.755011   -0.000000    0.000000   -0.073051
    7.000000    0.647828    0.566265    0.876403   -0.000000    0.000000   -0.179298
    7.100000    0.730318    0.546853    0.991516   -0.000000    0.000000   -0.194795
    7.200000    0.697113    0.574987    0.935282   -0.000000    0.000000   -0.148372
    7.300000    0.671163    0.631945    0.881485   -0.000000    0.000000   -0.060844
    7.400000    0.799185    0.703775    1.076710   -0.000000    0.000000   -0.136013
    7.500000    0.872540    0.833901    1.304247   -0.000000    0.000000   -0.055549
    7.600000    1.041172    0.933217    1.057610   -0.000000    0.000000   -0.064198
    7.700000    1.194897    1.152225    0.939293   -0.000000    0.000000   -0.030885
    7.800000    1.247941    1.260599    0.595655   -0.000000    0.000000    0.015604
    7.900000    1.469416    1.184387    1.300638   -0.000000    0.000000   -0.260147
    8.000000    1.671064    1.145664    2.159901   -0.000000    0.000000   -0.804532
    8.100000    1.931136    1.116564    2.393210   -0.000000    0.000000   -0.949584
    8.200000    1.181367    0.805001    1.771274   -0.000000    0.000000   -0.816827
    8.300000    0.576870    0.491354    0.372238   -0.000000    0.000000    0.037293
    8.400000    0.494005    0.340423    0.527422   -0.000000    0.000000   -0.035338
    8.500000    0.448815    0.332613    0.623323   -0.000000    0.000000   -0.065719
    8.600000    0.404316    0.298570    0.551810   -0.000000    0.000000   -0.160015
    8.700000    0.378483    0.325767    0.460416   -0.000000    0.000000   -0.142344
    8.800000    0.346253    0.308868    0.431050   -0.000000    0.000000   -0.101534
    8.900000    0.465234    0.384046    0.567057   -0.000000    0.000000   -0.108082
    9.000000    0.509052    0.540432    0.766952   -0.000000    0.000000   -0.018994
    9.100000    0.692228    0.594551    0.962956   -0.000000    0.000000   -0.111217
    9.200000    0.658832    0.669012    1.322864   -0.000000    0.000000   -0.121306
    9.300000    0.595318    0.732602    1.076649   -0.000000    0.000000   -0.067376
    9.400000    0.558516    0.758867    0.871825   -0.000000    0.000000    0.033781
    9.500000    0.635118    0.723687    0.919901   -0.000000    0.000000    0.019931
    9.600000    0.856115    0.756978    1.086119   -0.000000    0.000000   -0.077789
    9.700000    0.982391    0.937481    1.113526   -0.000000    0.000000   -0.015696
    9.800000    1.223466    1.000677    1.311634   -0.000000    0.000000   -0.048947
    9.900000    1.196075    1.130745    1.549679   -0.000000    0.000000   -0.091777
   10.000000    1.347840    1.276987    1.700674   -0.000000    0.000000    0.002810
   10.100000    1.523621    1.402649    1.872268   -0.000000    0.000000    0.120435
   10.200000    1.563371    1.695217    1.834698   -0.000000    0.000000    0.225697
   10.300000    1.792684    1.873669    2.438008   -0.000000    0.000000    0.240990
   10.400000    1.997796    2.103766    1.871763   -0.000000    0.000000    0.010161
   10.500000    2.354280    2.153369    1.705779   -0.000000    0.000000   -0.120592
   10.600000    2.598916    2.348870    2.873266   -0.000000    0.000000    0.110832
   10.700000    2.694229    2.842006    2.758367   -0.000000    0.000000   -0.991287
   10.800000    1.710357    2.081331    1.303722   -0.000000    0.000000   -0.077974
   10.900000    1.546546    1.839680    1.251237   -0.000000    0.000000   -0.024846
   11.000000    1.325142    1.460692    1.150458   -0.000000    0.000000    0.121817
   11.100000    1.105775    1.087937    0.925540   -0.000000    0.000000   -0.017599
   11.200000    1.123043    0.935157    1.126398   -0.000000    0.000000   -0.019421
   11.300000    0.947224    0.935137    1.258140   -0.000000    0.000000    0.075748
   11.400000    0.996236    1.021142    1.461290   -0.000000    0.000000   -0.024435
   11.500000    0.926557    0.951593    0.900836   -0.000000    0.000000   -0.030971
   11.600000    1.093307    0.839004    0.821991   -0.000000    0.000000   -0.052534
   11.700000    0.911425    0.917096    0.834151   -0.000000    0.000000   -0.031329
   11.800000    0.819497    0.818603    0.748670   -0.000000    0.000000    0.015605
   11.900000    0.807911    0.763509    0.724586   -0.000000    0.000000    0.051619
   12.000000    0.867053    0.957371    0.795301   -0.000000    0.000000    0.014263
   12.100000    0.866246    1.058390    0.798751   -0.000000    0.000000    0.066128
   12.200000    0.939368    1.067150    0.805241   -0.000000    0.000000    0.022820
   12.300000    1.128047    1.136031    0.928224   -0.000000    0.000000    0.047461
   12.400000    1.224220    1.229768    1.065078   -0.000000    0.000000    0.065975
   12.500000    1.242455    1.390968    1.271275   -0.000000    0.000000    0.099822
   12.600000    1.291184    1.454106    1.400236   -0.000000    0.000000    0.062555
   12.700000    1.527468    1.480272    1.189645   -0.000000    0.000000    0.065878
   13.000000    1.295364    1.268506    1.224458   -0.000000    0.000000   -0.068868
   13.500000    1.175726    1.178139    0.996739   -0.000000    0.000000    0.042605
   14.000000    1.141713    1.173458    1.216561   -0.000000    0.000000   -0.040884
   14.500000    1.139926    1.192316    1.214266   -0.000000    0.000000   -0.098513
   15.000000    0.979862    0.928249    1.045091   -0.000000    0.000000    0.004535
   15.500000    2.373298    1.550796    1.567143    0.000000    0.000000    0.939168
   16.000000    0.879730    0.952320    0.882396   -0.000000    0.000000   -0.065134
   16.500000    0.908019    0.893835    0.958436   -0.000000    0.000000   -0.045454
   17.000000    0.819893    1.030442    0.949209   -0.000000    0.000000   -0.078326
   17.500000    0.993419    0.947818    0.993865   -0.000000    0.000000   -0.092522
   18.000000    1.185938    1.144065    1.363117   -0.000000    0.000000   -0.130780
   18.500000    1.192631    1.080900    1.223819   -0.000000    0.000000   -0.028004
   19.000000    1.103517    1.071891    1.314220   -0.000000    0.000000    0.000595
   19.500000    1.163302    1.067409    1.305881   -0.000000    0.000000    0.085256
   20.000000    1.168347    1.095647    1.200282   -0.000000    0.000000   -0.040213
   20.500000    1.133534    1.038825    1.008456   -0.000000    0.000000   -0.001747
   21.000000    1.110644    1.129103    1.100753   -0.000000    0.000000    0.001088
   21.500000    1.105522    1.009705    0.890120   -0.000000    0.000000   -0.065702
   22.000000    1.086105    0.948683    1.007681   -0.000000    0.000000   -0.029792
   22.500000    0.943044    0.946394    0.949785   -0.000000    0.000000    0.022861
   23.000000    0.911199    0.883402    0.810057   -0.000000    0.000000    0.065521
```

Every transition under 30 eV was moved up by the 1.737 eV that brings the gap to HSE06's, with its dipole kept, and ε₁ was found again. That takes the mean static permittivity from 2.17 to 2.02, with principal values from 1.97 to 2.11.

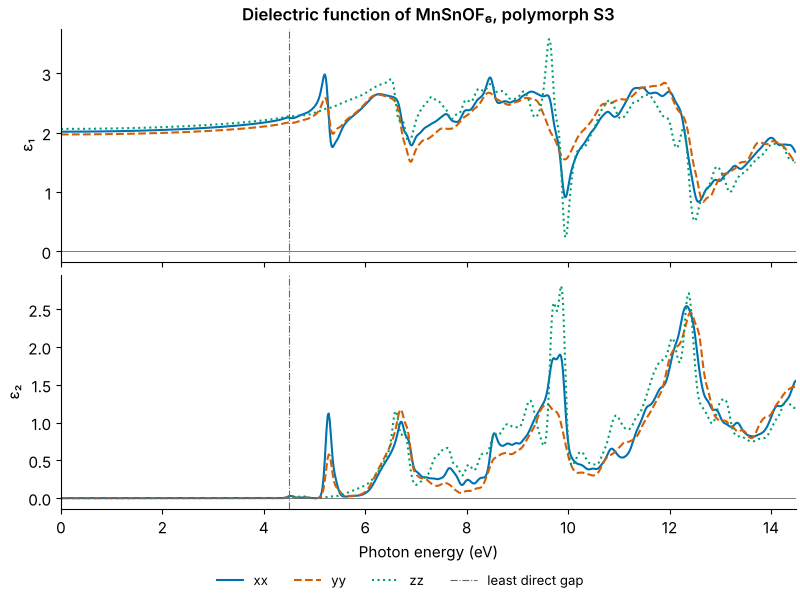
The real (top) and imaginary (bottom) diagonal parts of the dielectric tensor from independent transitions in r²SCAN+rVV10+U, moved up by 1.74 eV to HSE06's gap, smoothed by 0.05 eV.

The table gives the tensor that results, in the axes above, each value as a mean over 0.02 eV. The complex index is n + ik = √ε, the absorption coefficient is α = 4πk/λ, and the reflectance face on is |(√ε − 1)/(√ε + 1)|². In the table n, k and α are those of the mean of the tensor's diagonal, and R is the mean over its three principal polarisations.

| Energy (eV) | ε₁ xx | ε₁ yy | ε₁ zz | ε₁ xz | ε₂ xx | ε₂ yy | ε₂ zz | ε₂ xz | n | k | α (1/µm) | R (%) |
| --- | --- | --- | --- | --- | --- | --- | --- | --- | --- | --- | --- | --- |
| 0.0 | 2.02 | 1.97 | 2.07 | -0.07 | 0.00 | 0.00 | 0.00 | 0.00 | 1.421 | 0.000 | 0.00 | 3.0 |
| 0.5 | 2.02 | 1.97 | 2.07 | -0.07 | 0.00 | 0.00 | 0.00 | 0.00 | 1.421 | 0.000 | 0.00 | 3.0 |
| 1.0 | 2.03 | 1.98 | 2.07 | -0.07 | 0.00 | 0.00 | 0.00 | 0.00 | 1.423 | 0.000 | 0.00 | 3.0 |
| 1.5 | 2.03 | 1.99 | 2.08 | -0.07 | 0.00 | 0.00 | 0.00 | 0.00 | 1.426 | 0.000 | 0.00 | 3.1 |
| 2.0 | 2.05 | 2.00 | 2.09 | -0.07 | 0.00 | 0.00 | 0.00 | 0.00 | 1.431 | 0.000 | 0.00 | 3.1 |
| 2.5 | 2.07 | 2.01 | 2.11 | -0.08 | 0.00 | 0.00 | 0.00 | 0.00 | 1.437 | 0.000 | 0.00 | 3.2 |
| 3.0 | 2.09 | 2.04 | 2.14 | -0.08 | 0.00 | 0.00 | 0.00 | 0.00 | 1.445 | 0.000 | 0.00 | 3.3 |
| 3.5 | 2.12 | 2.06 | 2.17 | -0.08 | 0.00 | 0.00 | 0.00 | 0.00 | 1.456 | 0.000 | 0.00 | 3.4 |
| 3.6 | 2.13 | 2.07 | 2.18 | -0.08 | 0.00 | 0.00 | 0.00 | 0.00 | 1.458 | 0.000 | 0.00 | 3.5 |
| 3.7 | 2.14 | 2.08 | 2.18 | -0.08 | 0.00 | 0.00 | 0.00 | 0.00 | 1.461 | 0.000 | 0.00 | 3.5 |
| 3.8 | 2.15 | 2.09 | 2.19 | -0.09 | 0.00 | 0.00 | 0.00 | 0.00 | 1.464 | 0.000 | 0.00 | 3.5 |
| 3.9 | 2.16 | 2.10 | 2.20 | -0.09 | 0.00 | 0.00 | 0.00 | 0.00 | 1.467 | 0.000 | 0.00 | 3.6 |
| 4.0 | 2.17 | 2.10 | 2.21 | -0.09 | 0.00 | 0.00 | 0.00 | 0.00 | 1.470 | 0.000 | 0.00 | 3.6 |
| 4.1 | 2.18 | 2.12 | 2.22 | -0.09 | 0.00 | 0.00 | 0.00 | 0.00 | 1.474 | 0.000 | 0.00 | 3.7 |
| 4.2 | 2.20 | 2.13 | 2.23 | -0.09 | 0.00 | 0.00 | 0.00 | 0.00 | 1.478 | 0.000 | 0.00 | 3.7 |
| 4.3 | 2.21 | 2.14 | 2.24 | -0.09 | 0.00 | 0.00 | 0.00 | 0.00 | 1.483 | 0.000 | 0.00 | 3.8 |
| 4.4 | 2.24 | 2.16 | 2.26 | -0.09 | 0.00 | 0.00 | 0.00 | 0.00 | 1.489 | 0.000 | 0.00 | 3.9 |
| 4.5 | 2.26 | 2.18 | 2.28 | -0.10 | 0.09 | 0.05 | 0.01 | 0.01 | 1.497 | 0.017 | 0.77 | 4.0 |
| 4.6 | 2.24 | 2.16 | 2.27 | -0.09 | 0.01 | 0.01 | 0.02 | 0.00 | 1.492 | 0.004 | 0.18 | 3.9 |
| 4.7 | 2.29 | 2.20 | 2.30 | -0.09 | 0.00 | 0.00 | 0.02 | 0.00 | 1.503 | 0.003 | 0.15 | 4.0 |
| 4.8 | 2.32 | 2.22 | 2.29 | -0.10 | 0.01 | 0.01 | 0.03 | 0.01 | 1.509 | 0.006 | 0.28 | 4.1 |
| 4.9 | 2.36 | 2.24 | 2.31 | -0.11 | 0.00 | 0.00 | 0.00 | 0.00 | 1.518 | 0.000 | 0.00 | 4.2 |
| 5.0 | 2.43 | 2.29 | 2.34 | -0.11 | 0.00 | 0.00 | 0.00 | 0.00 | 1.534 | 0.000 | 0.00 | 4.4 |
| 5.1 | 2.57 | 2.37 | 2.36 | -0.11 | 0.00 | 0.00 | 0.00 | 0.00 | 1.561 | 0.000 | 0.00 | 4.8 |
| 5.2 | 3.14 | 2.67 | 2.40 | -0.13 | 0.11 | 0.09 | 0.01 | 0.00 | 1.654 | 0.021 | 1.10 | 6.1 |
| 5.3 | 0.66 | 1.64 | 2.40 | -0.16 | 0.80 | 0.68 | 0.02 | 0.00 | 1.268 | 0.198 | 10.62 | 4.3 |
| 5.4 | 1.84 | 2.07 | 2.45 | -0.10 | 0.49 | 0.12 | 0.02 | -0.04 | 1.458 | 0.073 | 4.00 | 3.7 |
| 5.5 | 1.99 | 2.06 | 2.49 | -0.12 | 0.02 | 0.11 | 0.04 | -0.01 | 1.476 | 0.018 | 0.99 | 3.7 |
| 5.6 | 2.16 | 2.20 | 2.52 | -0.12 | 0.02 | 0.02 | 0.06 | -0.01 | 1.515 | 0.011 | 0.62 | 4.2 |
| 5.7 | 2.24 | 2.27 | 2.55 | -0.13 | 0.03 | 0.03 | 0.08 | -0.01 | 1.535 | 0.015 | 0.88 | 4.5 |
| 5.8 | 2.31 | 2.33 | 2.59 | -0.13 | 0.03 | 0.03 | 0.11 | -0.01 | 1.552 | 0.018 | 1.06 | 4.7 |
| 5.9 | 2.38 | 2.40 | 2.62 | -0.13 | 0.04 | 0.04 | 0.14 | -0.01 | 1.572 | 0.023 | 1.38 | 4.9 |
| 6.0 | 2.47 | 2.49 | 2.66 | -0.14 | 0.06 | 0.08 | 0.17 | -0.01 | 1.595 | 0.032 | 1.94 | 5.3 |
| 6.1 | 2.57 | 2.59 | 2.72 | -0.15 | 0.12 | 0.16 | 0.21 | -0.01 | 1.622 | 0.051 | 3.16 | 5.7 |
| 6.2 | 2.65 | 2.63 | 2.77 | -0.15 | 0.24 | 0.31 | 0.30 | -0.02 | 1.641 | 0.086 | 5.40 | 6.0 |
| 6.3 | 2.65 | 2.64 | 2.81 | -0.16 | 0.37 | 0.45 | 0.39 | -0.03 | 1.648 | 0.122 | 7.80 | 6.2 |
| 6.4 | 2.63 | 2.62 | 2.84 | -0.16 | 0.48 | 0.57 | 0.52 | -0.04 | 1.650 | 0.159 | 10.32 | 6.3 |
| 6.5 | 2.62 | 2.60 | 2.88 | -0.16 | 0.59 | 0.70 | 0.66 | -0.04 | 1.654 | 0.196 | 12.91 | 6.6 |
| 6.6 | 2.59 | 2.53 | 2.35 | -0.11 | 0.73 | 0.89 | 1.74 | -0.07 | 1.615 | 0.346 | 23.16 | 7.4 |
| 6.7 | 2.56 | 2.27 | 2.16 | -0.12 | 1.14 | 1.48 | 0.72 | 0.01 | 1.567 | 0.355 | 24.12 | 6.8 |
| 6.8 | 2.06 | 2.05 | 1.75 | -0.16 | 0.63 | 0.81 | 1.32 | -0.04 | 1.434 | 0.321 | 22.16 | 5.0 |
| 6.9 | 1.53 | 1.33 | 1.84 | -0.22 | 0.48 | 0.45 | 0.31 | -0.01 | 1.262 | 0.163 | 11.42 | 2.0 |
| 7.0 | 2.01 | 1.76 | 2.25 | -0.24 | 0.34 | 0.35 | 0.14 | -0.03 | 1.419 | 0.097 | 6.90 | 3.2 |
| 7.1 | 2.02 | 1.86 | 2.39 | -0.23 | 0.29 | 0.26 | 0.20 | -0.08 | 1.447 | 0.086 | 6.20 | 3.5 |
| 7.2 | 2.16 | 1.90 | 2.45 | -0.27 | 0.29 | 0.30 | 0.29 | -0.10 | 1.476 | 0.100 | 7.32 | 3.9 |
| 7.3 | 2.15 | 1.93 | 2.64 | -0.30 | 0.26 | 0.19 | 0.36 | -0.12 | 1.500 | 0.090 | 6.68 | 4.1 |
| 7.4 | 2.18 | 2.01 | 2.49 | -0.23 | 0.22 | 0.13 | 0.48 | -0.17 | 1.496 | 0.093 | 6.96 | 4.1 |
| 7.5 | 2.25 | 2.10 | 2.52 | -0.25 | 0.30 | 0.17 | 0.75 | -0.27 | 1.519 | 0.134 | 10.18 | 4.6 |
| 7.6 | 2.36 | 2.05 | 2.47 | -0.29 | 0.35 | 0.20 | 0.67 | -0.29 | 1.521 | 0.134 | 10.32 | 4.6 |
| 7.7 | 2.14 | 2.04 | 2.09 | -0.02 | 0.37 | 0.16 | 0.46 | -0.31 | 1.451 | 0.114 | 8.88 | 3.8 |
| 7.8 | 2.22 | 2.13 | 2.40 | -0.11 | 0.33 | 0.11 | 0.51 | -0.36 | 1.504 | 0.105 | 8.32 | 4.4 |
| 7.9 | 2.27 | 2.22 | 2.37 | -0.02 | 0.12 | 0.07 | 0.23 | -0.13 | 1.512 | 0.046 | 3.69 | 4.2 |
| 8.0 | 2.38 | 2.27 | 2.62 | -0.10 | 0.30 | 0.13 | 0.47 | -0.31 | 1.559 | 0.096 | 7.79 | 5.0 |
| 8.1 | 2.38 | 2.35 | 2.47 | 0.07 | 0.19 | 0.10 | 0.36 | -0.19 | 1.551 | 0.070 | 5.78 | 4.8 |
| 8.2 | 2.58 | 2.42 | 2.77 | -0.07 | 0.20 | 0.14 | 0.37 | -0.13 | 1.612 | 0.073 | 6.03 | 5.6 |
| 8.3 | 2.62 | 2.56 | 2.74 | -0.01 | 0.26 | 0.12 | 0.59 | -0.15 | 1.629 | 0.100 | 8.45 | 5.9 |
| 8.4 | 2.80 | 2.68 | 2.76 | -0.04 | 0.24 | 0.32 | 0.52 | -0.01 | 1.661 | 0.108 | 9.16 | 6.3 |
| 8.5 | 3.12 | 2.63 | 2.94 | -0.19 | 0.93 | 0.58 | 0.80 | -0.12 | 1.717 | 0.225 | 19.34 | 7.6 |
| 8.6 | 2.47 | 2.57 | 2.64 | -0.06 | 0.71 | 0.50 | 0.79 | -0.11 | 1.613 | 0.207 | 18.02 | 6.1 |
| 8.7 | 2.50 | 2.49 | 2.70 | -0.12 | 0.66 | 0.59 | 0.94 | -0.21 | 1.616 | 0.225 | 19.88 | 6.3 |
| 8.8 | 2.55 | 2.45 | 2.65 | -0.07 | 0.76 | 0.65 | 1.01 | -0.16 | 1.616 | 0.251 | 22.36 | 6.4 |
| 8.9 | 2.53 | 2.49 | 2.58 | -0.07 | 0.65 | 0.57 | 0.90 | -0.12 | 1.607 | 0.220 | 19.83 | 6.1 |
| 9.0 | 2.48 | 2.52 | 2.53 | 0.01 | 0.73 | 0.64 | 0.93 | -0.11 | 1.602 | 0.239 | 21.81 | 6.2 |
| 9.1 | 2.65 | 2.57 | 2.73 | -0.12 | 0.79 | 0.67 | 1.02 | -0.14 | 1.647 | 0.250 | 23.08 | 6.8 |
| 9.2 | 2.67 | 2.59 | 2.66 | -0.08 | 0.83 | 0.79 | 1.31 | -0.07 | 1.651 | 0.296 | 27.57 | 7.2 |
| 9.3 | 2.70 | 2.56 | 2.25 | -0.14 | 1.00 | 0.90 | 1.37 | -0.10 | 1.618 | 0.337 | 31.74 | 7.2 |
| 9.4 | 2.65 | 2.55 | 2.26 | -0.18 | 1.11 | 1.06 | 0.87 | -0.03 | 1.608 | 0.316 | 30.14 | 6.8 |
| 9.5 | 2.60 | 2.34 | 2.54 | -0.32 | 1.26 | 1.25 | 0.67 | -0.02 | 1.613 | 0.329 | 31.65 | 7.0 |
| 9.6 | 2.65 | 2.15 | 3.52 | -0.76 | 1.40 | 1.34 | 0.66 | 0.04 | 1.698 | 0.334 | 32.48 | 8.5 |
| 9.7 | 2.20 | 1.95 | 2.70 | -0.42 | 2.00 | 1.14 | 3.15 | -1.35 | 1.640 | 0.639 | 62.86 | 10.6 |
| 9.8 | 1.94 | 1.76 | 2.19 | -0.17 | 1.81 | 1.16 | 2.17 | -0.79 | 1.511 | 0.567 | 56.36 | 8.7 |
| 9.9 | 0.88 | 1.55 | 0.27 | 0.92 | 1.94 | 0.88 | 3.29 | -1.62 | 1.251 | 0.814 | 81.72 | 12.9 |
| 10.0 | 1.14 | 1.58 | 0.68 | 0.79 | 0.62 | 0.54 | 0.48 | -0.04 | 1.094 | 0.251 | 25.40 | 6.9 |
| 10.1 | 1.47 | 1.76 | 1.48 | 0.39 | 0.51 | 0.37 | 0.40 | 0.00 | 1.264 | 0.169 | 17.27 | 2.2 |
| 10.2 | 1.69 | 1.95 | 1.74 | 0.25 | 0.43 | 0.32 | 0.60 | -0.06 | 1.350 | 0.166 | 17.19 | 2.8 |
| 10.3 | 1.79 | 2.02 | 1.71 | 0.16 | 0.43 | 0.36 | 0.60 | -0.12 | 1.368 | 0.170 | 17.74 | 3.0 |
| 10.4 | 1.94 | 2.15 | 1.87 | 0.21 | 0.36 | 0.34 | 0.43 | -0.12 | 1.415 | 0.134 | 14.08 | 3.3 |
| 10.5 | 2.04 | 2.27 | 2.04 | 0.23 | 0.43 | 0.29 | 0.47 | -0.14 | 1.461 | 0.136 | 14.47 | 3.9 |
| 10.6 | 2.21 | 2.40 | 2.29 | 0.22 | 0.36 | 0.31 | 0.41 | -0.08 | 1.522 | 0.119 | 12.83 | 4.5 |
| 10.7 | 2.30 | 2.50 | 2.45 | 0.23 | 0.48 | 0.49 | 0.61 | -0.03 | 1.564 | 0.168 | 18.21 | 5.3 |
| 10.8 | 2.42 | 2.49 | 2.59 | 0.12 | 0.62 | 0.56 | 0.77 | -0.09 | 1.595 | 0.204 | 22.31 | 5.8 |
| 10.9 | 2.24 | 2.52 | 2.44 | 0.21 | 0.63 | 0.58 | 1.13 | -0.08 | 1.568 | 0.249 | 27.55 | 5.8 |
| 11.0 | 2.30 | 2.56 | 2.16 | 0.20 | 0.51 | 0.62 | 1.01 | 0.00 | 1.547 | 0.231 | 25.72 | 5.5 |
| 11.1 | 2.47 | 2.56 | 2.20 | 0.19 | 0.53 | 0.74 | 0.91 | 0.02 | 1.570 | 0.231 | 25.97 | 5.7 |
| 11.2 | 2.61 | 2.58 | 2.35 | 0.11 | 0.58 | 0.75 | 0.87 | 0.03 | 1.601 | 0.229 | 25.96 | 6.1 |
| 11.3 | 2.78 | 2.64 | 2.59 | 0.06 | 0.79 | 0.79 | 1.03 | -0.04 | 1.655 | 0.263 | 30.08 | 7.0 |
| 11.4 | 2.72 | 2.73 | 2.50 | 0.14 | 0.96 | 0.85 | 1.08 | -0.04 | 1.654 | 0.291 | 33.67 | 7.2 |
| 11.5 | 2.77 | 2.74 | 2.64 | 0.08 | 1.15 | 1.01 | 1.27 | -0.02 | 1.683 | 0.340 | 39.59 | 8.0 |
| 11.6 | 2.59 | 2.72 | 2.62 | 0.11 | 1.17 | 1.08 | 1.44 | -0.08 | 1.667 | 0.369 | 43.39 | 8.1 |
| 11.7 | 2.64 | 2.78 | 2.50 | 0.21 | 1.27 | 1.22 | 1.66 | -0.01 | 1.677 | 0.412 | 48.89 | 8.6 |
| 11.8 | 2.65 | 2.79 | 2.38 | 0.22 | 1.45 | 1.37 | 1.82 | 0.03 | 1.678 | 0.460 | 55.02 | 9.2 |
| 11.9 | 2.64 | 2.92 | 2.28 | 0.14 | 1.45 | 1.53 | 1.85 | 0.15 | 1.685 | 0.477 | 57.57 | 9.5 |
| 12.0 | 2.72 | 2.72 | 2.32 | -0.02 | 1.73 | 1.94 | 2.03 | 0.18 | 1.703 | 0.558 | 67.87 | 10.6 |
| 12.1 | 2.51 | 2.47 | 1.72 | -0.17 | 2.05 | 1.99 | 2.15 | 0.11 | 1.624 | 0.634 | 77.81 | 11.1 |
| 12.2 | 2.46 | 2.34 | 1.81 | -0.10 | 2.16 | 1.96 | 1.64 | -0.16 | 1.601 | 0.599 | 74.12 | 10.1 |
| 12.3 | 1.94 | 2.23 | 2.26 | 0.00 | 2.55 | 2.22 | 2.17 | -0.04 | 1.628 | 0.711 | 88.63 | 12.2 |
| 12.4 | 1.39 | 1.91 | 0.81 | -0.46 | 2.47 | 2.56 | 2.72 | -0.44 | 1.465 | 0.881 | 110.70 | 15.1 |
| 12.5 | 0.96 | 1.36 | 0.45 | 0.37 | 2.55 | 2.42 | 1.81 | -0.22 | 1.297 | 0.871 | 110.35 | 14.4 |
| 12.6 | 0.87 | 0.89 | 0.91 | 0.27 | 1.62 | 2.22 | 1.21 | -0.06 | 1.182 | 0.711 | 90.85 | 10.3 |
| 12.7 | 1.06 | 0.86 | 1.02 | 0.24 | 1.25 | 1.50 | 1.11 | 0.07 | 1.141 | 0.565 | 72.72 | 7.1 |
| 12.8 | 1.01 | 0.81 | 1.10 | 0.03 | 1.21 | 1.37 | 0.99 | 0.06 | 1.120 | 0.531 | 68.91 | 6.3 |
| 12.9 | 1.25 | 1.11 | 1.46 | 0.07 | 1.27 | 1.17 | 1.06 | -0.04 | 1.225 | 0.475 | 62.10 | 5.5 |
| 13.0 | 1.11 | 1.19 | 1.32 | 0.15 | 1.07 | 1.03 | 1.28 | 0.01 | 1.195 | 0.471 | 62.08 | 5.2 |
| 13.1 | 1.29 | 1.28 | 1.17 | 0.05 | 0.99 | 1.05 | 1.23 | -0.02 | 1.206 | 0.452 | 60.02 | 4.9 |
| 13.2 | 1.36 | 1.32 | 0.90 | 0.04 | 0.89 | 0.89 | 0.89 | 0.01 | 1.158 | 0.385 | 51.45 | 3.8 |
| 13.3 | 1.49 | 1.33 | 1.16 | 0.07 | 0.94 | 0.86 | 0.77 | -0.04 | 1.206 | 0.355 | 47.89 | 3.4 |
| 13.4 | 1.36 | 1.52 | 1.30 | 0.12 | 0.90 | 0.91 | 0.83 | -0.03 | 1.234 | 0.357 | 48.45 | 3.6 |
| 13.5 | 1.45 | 1.50 | 1.35 | 0.12 | 0.85 | 0.89 | 0.79 | 0.01 | 1.244 | 0.340 | 46.47 | 3.4 |
| 13.6 | 1.56 | 1.63 | 1.45 | 0.11 | 0.83 | 0.78 | 0.76 | 0.05 | 1.282 | 0.308 | 42.52 | 3.3 |
| 13.7 | 1.67 | 1.84 | 1.56 | 0.07 | 0.80 | 0.83 | 0.76 | 0.02 | 1.335 | 0.298 | 41.40 | 3.6 |
| 13.8 | 1.74 | 1.85 | 1.60 | 0.09 | 0.84 | 1.01 | 0.79 | 0.05 | 1.354 | 0.325 | 45.43 | 4.1 |
| 13.9 | 1.86 | 1.80 | 1.70 | 0.04 | 0.92 | 1.09 | 0.79 | 0.05 | 1.377 | 0.338 | 47.64 | 4.5 |
| 14.0 | 1.93 | 1.85 | 1.79 | 0.07 | 1.07 | 1.08 | 0.92 | 0.04 | 1.410 | 0.362 | 51.38 | 5.0 |
| 14.1 | 1.84 | 1.83 | 1.80 | 0.06 | 1.25 | 1.26 | 1.09 | 0.07 | 1.416 | 0.423 | 60.51 | 5.9 |
| 14.2 | 1.78 | 1.81 | 1.86 | 0.05 | 1.18 | 1.34 | 1.14 | 0.08 | 1.415 | 0.431 | 62.02 | 6.0 |
| 14.3 | 1.78 | 1.72 | 1.67 | -0.03 | 1.34 | 1.43 | 1.34 | 0.12 | 1.400 | 0.488 | 70.73 | 6.7 |
| 14.4 | 1.85 | 1.61 | 1.54 | -0.04 | 1.41 | 1.47 | 1.19 | 0.05 | 1.380 | 0.491 | 71.66 | 6.5 |
| 14.5 | 1.57 | 1.44 | 1.54 | -0.04 | 1.58 | 1.45 | 1.18 | 0.04 | 1.338 | 0.524 | 77.04 | 6.8 |
| 15.0 | 1.29 | 1.36 | 1.30 | -0.02 | 1.19 | 1.13 | 1.05 | 0.05 | 1.234 | 0.455 | 69.11 | 5.0 |
| 15.5 | 1.32 | 1.26 | 1.53 | -0.03 | 1.19 | 1.24 | 1.02 | 0.01 | 1.256 | 0.458 | 71.88 | 5.3 |
| 16.0 | 1.29 | 1.35 | 1.29 | 0.00 | 1.14 | 1.08 | 1.26 | -0.05 | 1.237 | 0.470 | 76.22 | 5.3 |
| 16.5 | 1.19 | 1.21 | 1.30 | 0.14 | 1.03 | 0.96 | 1.17 | -0.03 | 1.194 | 0.442 | 73.88 | 4.7 |
| 17.0 | 1.41 | 1.54 | 1.34 | 0.14 | 0.89 | 0.90 | 0.96 | -0.05 | 1.252 | 0.367 | 63.21 | 3.9 |
| 17.5 | 0.99 | 0.94 | 1.14 | -0.17 | 0.87 | 0.92 | 0.96 | -0.05 | 1.095 | 0.418 | 74.15 | 4.2 |
| 18.0 | 1.23 | 1.21 | 1.29 | -0.07 | 0.96 | 0.93 | 0.94 | -0.05 | 1.184 | 0.399 | 72.82 | 3.9 |
| 18.5 | 1.19 | 1.22 | 1.25 | -0.04 | 0.88 | 0.94 | 0.98 | -0.13 | 1.174 | 0.397 | 74.44 | 3.9 |
| 19.0 | 1.44 | 1.24 | 1.53 | -0.03 | 0.88 | 0.93 | 0.99 | -0.10 | 1.242 | 0.376 | 72.38 | 3.9 |
| 19.5 | 1.26 | 1.20 | 1.32 | 0.13 | 1.12 | 1.04 | 1.37 | -0.13 | 1.222 | 0.480 | 94.93 | 5.5 |
| 20.0 | 1.25 | 1.13 | 1.36 | 0.01 | 1.30 | 1.07 | 1.48 | -0.13 | 1.232 | 0.521 | 105.65 | 6.2 |
| 20.5 | 1.08 | 1.18 | 1.08 | 0.14 | 1.15 | 1.12 | 1.45 | -0.11 | 1.179 | 0.526 | 109.33 | 6.2 |
| 21.0 | 1.02 | 1.02 | 0.92 | 0.10 | 1.16 | 1.05 | 1.27 | 0.06 | 1.120 | 0.518 | 110.26 | 6.0 |
| 21.5 | 0.99 | 0.96 | 0.75 | 0.00 | 1.13 | 1.10 | 1.20 | 0.02 | 1.084 | 0.526 | 114.73 | 6.2 |
| 22.0 | 0.89 | 0.84 | 0.70 | 0.03 | 1.17 | 1.05 | 1.16 | -0.07 | 1.047 | 0.538 | 119.94 | 6.5 |
| 22.5 | 0.83 | 0.91 | 0.79 | 0.07 | 1.04 | 0.98 | 1.06 | -0.07 | 1.041 | 0.491 | 112.08 | 5.6 |
| 23.0 | 0.87 | 0.84 | 0.69 | -0.01 | 1.13 | 1.02 | 1.06 | -0.03 | 1.034 | 0.519 | 120.88 | 6.2 |
| 23.5 | 0.76 | 0.77 | 0.75 | 0.11 | 1.09 | 0.97 | 1.02 | -0.06 | 1.008 | 0.509 | 121.14 | 6.1 |
| 24.0 | 0.60 | 0.77 | 0.60 | 0.09 | 1.01 | 0.97 | 1.03 | 0.00 | 0.962 | 0.521 | 126.82 | 6.7 |
| 24.5 | 0.52 | 0.64 | 0.53 | 0.07 | 0.95 | 0.94 | 0.90 | 0.08 | 0.909 | 0.512 | 127.24 | 7.0 |
| 25.0 | 0.50 | 0.57 | 0.60 | 0.01 | 0.90 | 0.80 | 0.88 | 0.04 | 0.888 | 0.484 | 122.71 | 6.5 |

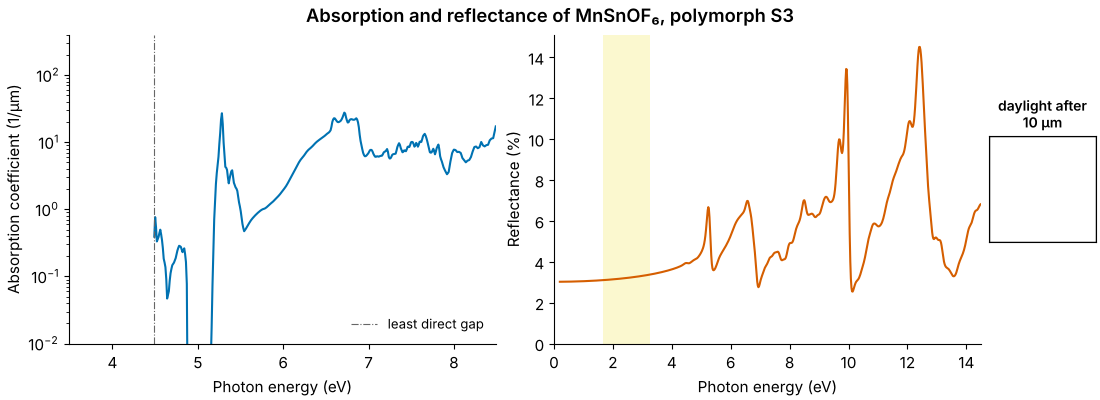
The absorption coefficient of the mean permittivity (left), and the reflectance face on as a mean over polarisations, smoothed by 0.05 eV (middle), moved up by 1.74 eV to HSE06's gap. Yellow marks the visible range. The square is the colour of daylight after 10 µm of the crystal, with no loss to reflection.

Daylight that has passed 10 µm of the crystal has the CIELAB coordinates L* 100, a* 0, b* 0, which is colourless. With no shift it has L* 100, a* -13, b* 28, which is yellow-green. Daylight and the eye are the CIE's standards, D65 and the observer of 1931. Excitons, which are left out, absorb below the gap, and so could colour it.

These are the most prominent peaks of the mean ε₂ between bands below 14 eV, after smoothing by 0.1 eV. The shares are those of the transitions within 0.25 eV of each, by the shells on which they start and end.

| Energy (eV) | ε₂ | Largest shares |
| --- | --- | --- |
| 5.30 | 0.34 | Mn d → O p 81% and F p → O p 12% |
| 6.68 | 0.94 | Mn d → Sn s 31%, Mn d → F p 29% and Mn d → Mn d 8% |
| 7.60 | 0.37 | F p → O p 61%, Mn d → Sn s 10% and Mn d → F p 10% |
| 9.78 | 1.76 | O p → O p 26%, F p → Sn s 20% and F p → F p 19% |
| 12.36 | 2.36 | F p → F p 22%, F p → Mn d 20% and F p → Sn s 19% |

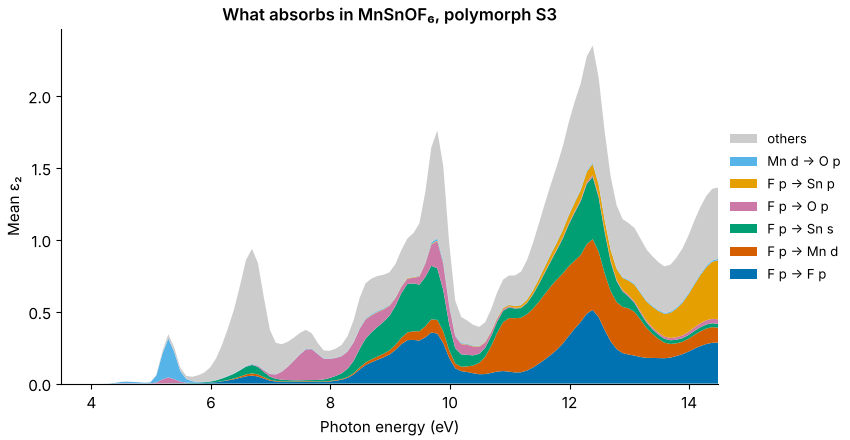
The mean ε₂, moved up by 1.74 eV to HSE06's gap, smoothed by 0.1 eV and split by the shells on which its transitions start and end. The shares are those at the coarser mesh's points, by the states' weights in the atoms' spheres.

#### Energy loss and films

A fast electron loses energy in proportion to −Im(1/ε), which peaks at a plasmon, where ε₁ passes through zero. A peak at which ε₁ stays far from zero comes from transitions between bands, and the main plasmon can lie above the range shown. Local fields, which are left out, move such peaks, and transitions above 30 eV count here only by their static part. The curve is highest near the end of its range, and isn't reliable there, since local fields can damp such a rise strongly and the calculated bands are running out.

A free-standing film of thickness d passes the share |(1 − r²) e^(iδ) / (1 − r² e^(2iδ))|² of the light, with r = (√ε − 1)/(√ε + 1) and δ = 2π √ε d/λ. The table gives it in %, for the mean permittivity.

| Wavelength (nm) | 50 nm | 200 nm | 1000 nm |
| --- | --- | --- | --- |
| 193 | 54.8 | 9.9 | 0.0 |
| 248 | 85.6 | 83.8 | 85.8 |
| 355 | 88.0 | 89.2 | 95.2 |
| 405 | 89.7 | 88.1 | 97.5 |
| 486 | 91.9 | 96.1 | 99.1 |
| 589 | 94.0 | 99.9 | 97.7 |
| 656 | 94.9 | 98.0 | 90.2 |
| 1064 | 97.9 | 88.6 | 91.4 |
| 1550 | 99.0 | 90.3 | 96.9 |
| 2500 | 99.6 | 94.8 | 97.8 |

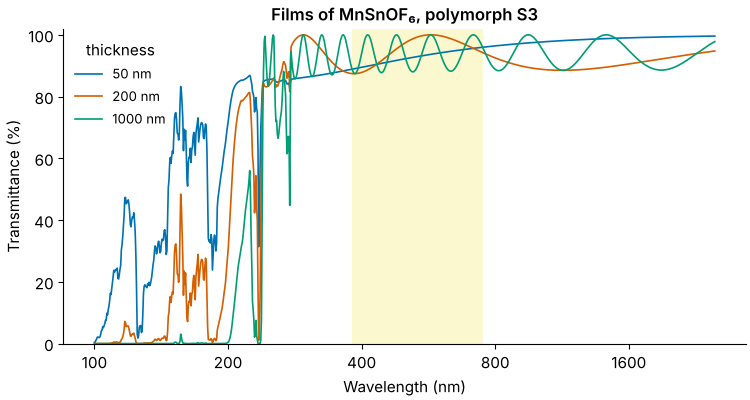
The transmittance of free-standing films of fine grains, with their interference fringes, moved up by 1.74 eV to HSE06's gap. Yellow marks the visible range.

#### Refractive index

Under the gap the principal indices are the roots of the tensor's eigenvalues, and the birefringence is the greatest less the least. The lattice's part, which lowers the index in the infrared, is left out.

| Wavelength (nm) | Least | Middle | Greatest | Mean | Birefringence |
| --- | --- | --- | --- | --- | --- |
| 355 | 1.435 | 1.437 | 1.493 | 1.455 | 0.058 |
| 405 | 1.426 | 1.428 | 1.483 | 1.446 | 0.056 |
| 486 | 1.419 | 1.420 | 1.473 | 1.437 | 0.055 |
| 589 | 1.413 | 1.414 | 1.467 | 1.431 | 0.053 |
| 656 | 1.411 | 1.412 | 1.464 | 1.429 | 0.053 |
| 1064 | 1.406 | 1.407 | 1.458 | 1.424 | 0.052 |
| 1550 | 1.405 | 1.406 | 1.456 | 1.422 | 0.051 |
| 2500 | 1.404 | 1.405 | 1.455 | 1.421 | 0.051 |
| 5000 | 1.403 | 1.404 | 1.454 | 1.421 | 0.051 |

The Abbe number is (n₅₈₉ − 1)/(n₄₈₆ − n₆₅₆) = 0.4315/0.00792 = 54. Infrared phonons and excitons, which are missing, would both lower it.

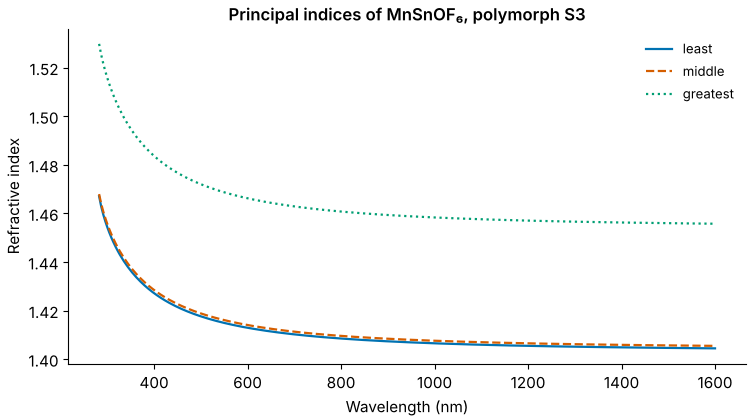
The three principal refractive indices where the crystal doesn't absorb by direct transitions, moved up by 1.74 eV to HSE06's gap. The lattice's part is left out.

Up to 3.37 eV the mean permittivity fits Sellmeier's form n² = 1.5959 + 0.4225 λ²/(λ² − 0.02399), with λ in µm, and misses by 4.2e-05 as a root mean square. From it come the group index, n − λ dn/dλ, and the dispersion of the group velocity, λ³/(2πc²) d²n/dλ². The lattice's part, which turns the dispersion negative in the infrared, is left out.

| Wavelength (nm) | Index | Group index | Dispersion (fs²/mm) |
| --- | --- | --- | --- |
| 405 | 1.446 | 1.505 | 153 |
| 486 | 1.437 | 1.474 | 109 |
| 589 | 1.432 | 1.455 | 81 |
| 656 | 1.429 | 1.448 | 69 |
| 1064 | 1.424 | 1.430 | 38 |
| 1550 | 1.422 | 1.425 | 25 |
| 2500 | 1.421 | 1.422 | 15 |

#### Error bars

Each value was found again from the coarser mesh's spectrum, and with the gap raised by its own error bar. Its error bar is the root of the sum of the two changes' squares. That covers the sampling of the Brillouin zone alone. The last column has each value with r²SCAN+rVV10+U's own gap, and so shows how much it hangs on the functional. Neither covers excitons, local fields or the lattice's motion.

|  | Finer mesh | Coarser mesh | Gap raised by its error bar | ± | Shifted by 1.23 eV | With no shift |
| --- | --- | --- | --- | --- | --- | --- |
| Mean electronic permittivity after the shift | 2.018 | 2.016 | 2.017 | 0.003 | 2.057 | 2.169 |
| Least principal permittivity | 1.969 | 1.966 | 1.968 | 0.003 | 2.004 | 2.108 |
| Greatest principal permittivity | 2.114 | 2.113 | 2.113 | 0.002 | 2.159 | 2.287 |
| Mean index at 589 nm | 1.4315 | 1.4305 | 1.4310 | 0.0011 | 1.4471 | 1.4956 |
| Birefringence at 589 nm without local fields | 0.0534 | 0.0541 | 0.0533 | 0.0007 | 0.0563 | 0.0648 |
| Abbe number | 54.5 | 54.7 | 54.7 | 0.4 | 46.2 | 24.4 |
| Energy at which absorption first reaches 1 per µm (eV) | 5.198 | 5.199 | 5.212 | 0.014 | 4.689 | 3.467 |
| Absorption 0.5 eV above the least direct gap (1/µm) | 0.00 | 0.00 | 0.00 | 0.00 | 0.00 | 0.00 |
| Absorption 1 eV above the least direct gap (1/µm) | 1.15 | 0.78 | 1.15 | 0.37 | 1.04 | 0.77 |
| Reflectance at 589 nm (%) | 3.15 | 3.14 | 3.15 | 0.01 | 3.34 | 3.95 |

The error bar of HSE06's gaps is the 0.0168 eV between its two meshes, and covers the mesh alone.

#### Limits

The least gap is 0.14 eV under the least direct one, and absorption between the two, which needs a phonon, a turned spin or both, is left out.

The shift rests on HSE06. Another hybrid can give another gap, which the error bars don't cover.

Local fields differ between the axes, so they can change the birefringence by far more than its error bar here. A self-consistent response to a field includes them, and this spectrum doesn't.

Transitions within an open shell (d–d or f–f), which are weak but can set a crystal's colour, aren't described by independent electrons. Nor are the multiplets and the pull of a hole left in such a shell, so an edge that starts on one is rough.



Further known sources of error: the limited number of empty bands.

## Carrier masses

The bands are VASP's, in r²SCAN, with a Hubbard U where the polymorph has one.

### Carrier masses of MnSnOF6 (S3)

State S3 stands for the polymorph. Values are also given for S2, which has no share of its own.

### Ordering S3

#### The bands

The cell, in Å, is the one relaxed in r²SCAN+rVV10, with 18 atoms. Tensors below are in its Cartesian frame, directions in square brackets are the nearest short multiples of its vectors, within 8°, and k-points are fractions of its reciprocal vectors.

```
    5.4671    -0.0027     0.0022
    2.7256     4.8190     0.0010
    0.1750     0.0064     9.5855
```

The density was found in r²SCAN+U without spin–orbit coupling, in VASP, with plane waves to 500 eV on a 6×5×3 mesh. rVV10, which serves the forces, is left out. U − J is 1.7 eV on Mn d, as fixed by matching HSE06's moment in this compound. The moments were started opposed, as in the lowest of the calculated orders that fit this cell, and the cell ended with 2.0 μB. That state is kept at every temperature. That parts the two spins' edges by 128 meV for holes and 668 meV for electrons. Once heat disorders the moments both spins would count alike, which can double a band's effective density of states and add up to (k/e) ln 2 to the size of its Seebeck coefficient.

VASP printed these iterations, with the energy, its change and the residuals:

```
       N       E                     dE             d eps       ncg     rms          rms(c)
DAV:   1     0.290418680517E+04    0.29042E+04   -0.68613E+04 34676   0.778E+03
DAV:   2     0.710614051043E+03   -0.21936E+04   -0.20103E+04 35379   0.195E+03
DAV:   3    -0.554947292906E+02   -0.76611E+03   -0.72241E+03 35528   0.711E+02
DAV:   4    -0.213165327824E+03   -0.15767E+03   -0.15216E+03 34836   0.360E+02
DAV:   5    -0.239466566573E+03   -0.26301E+02   -0.25718E+02 35617   0.181E+02
DAV:   6    -0.243443613521E+03   -0.39770E+01   -0.38949E+01 35664   0.760E+01    0.566E+01
DAV:   7    -0.176140825688E+03    0.67303E+02   -0.24259E+02 33700   0.123E+02    0.362E+01
DAV:   8    -0.173975447824E+03    0.21654E+01   -0.15347E+01 35138   0.717E+01    0.273E+01
DAV:   9    -0.174481995767E+03   -0.50655E+00   -0.86315E+00 34240   0.331E+01    0.235E+01
DAV:  10    -0.175119492012E+03   -0.63750E+00   -0.51714E+00 32536   0.479E+01    0.127E+01
DAV:  11    -0.175256950462E+03   -0.13746E+00   -0.21115E+00 35248   0.262E+01    0.936E+00
DAV:  12    -0.175253810215E+03    0.31402E-02   -0.14768E+00 32792   0.258E+01    0.532E+00
DAV:  13    -0.175534910233E+03   -0.28110E+00   -0.40972E-01 32728   0.111E+01    0.233E+00
DAV:  14    -0.175536535033E+03   -0.16248E-02   -0.75523E-02 35056   0.312E+00    0.122E+00
DAV:  15    -0.175541558517E+03   -0.50235E-02   -0.82140E-03 34632   0.188E+00    0.963E-01
DAV:  16    -0.175540410209E+03    0.11483E-02   -0.57574E-03 31896   0.151E+00    0.480E-01
DAV:  17    -0.175541297322E+03   -0.88711E-03   -0.25711E-03 33152   0.995E-01    0.135E-01
DAV:  18    -0.175541313892E+03   -0.16570E-04   -0.57085E-04 30560   0.326E-01    0.276E-02
DAV:  19    -0.175541313621E+03    0.27094E-06   -0.30038E-05 14320   0.122E-01
   1 F= -.17554131E+03 E0= -.17554131E+03  d E =-.363470E-16  mag=     2.0000
```

Transport needs the bands' slopes within a few kT of each edge, which a uniform mesh smooths over where a valley is narrow. So the levels were found on an 8×8×4 mesh. No band bends sharply enough near an edge to need a finer spacing there. The mesh has 132 distinct k-points. 12 valence and 4 conduction levels come within 1.2 eV of the edges, and BoltzTraP2 fitted each by a Fourier series that reaches 71 Å in real space.

These are the levels in eV that VASP returned at those k-points, beginning with the nearest to either edge. V1 is the highest valence level and C1 the lowest conduction level.

| k | V3 | V2 | V1 | C1 | C2 | C3 |
| --- | --- | --- | --- | --- | --- | --- |
| (0.5, 0, 0.25) | 0.1617 | 0.3170 | 0.4335 | 3.1002 | 3.2078 | 4.9937 |
| (0.5, 0, 0.5) | 0.1610 | 0.3170 | 0.4335 | 3.1004 | 3.2074 | 4.9922 |
| (0.5, 0, 0) | 0.1628 | 0.3172 | 0.4336 | 3.1005 | 3.2085 | 4.9955 |
| (0.375, −0.375, 0) | 0.1223 | 0.3269 | 0.4554 | 3.1189 | 3.1737 | 5.1202 |
| (0.375, −0.25, 0) | 0.1219 | 0.3259 | 0.4552 | 3.1167 | 3.1744 | 5.1204 |
| (0.5, 0.5, 0) | 0.1640 | 0.3205 | 0.4338 | 3.1037 | 3.2098 | 4.9949 |
| (0.375, −0.375, 0.25) | 0.1221 | 0.3261 | 0.4545 | 3.1193 | 3.1723 | 5.0694 |
| (0.5, 0.5, 0.25) | 0.1629 | 0.3204 | 0.4339 | 3.1038 | 3.2092 | 4.9911 |
| (0.375, −0.25, 0.25) | 0.1218 | 0.3252 | 0.4543 | 3.1170 | 3.1731 | 5.0706 |
| (0.5, 0.5, 0.5) | 0.1620 | 0.3203 | 0.4339 | 3.1040 | 3.2088 | 4.9877 |
| (0.375, −0.375, −0.25) | 0.1222 | 0.3258 | 0.4539 | 3.1191 | 3.1731 | 5.1366 |
| (0.375, −0.25, −0.25) | 0.1217 | 0.3248 | 0.4537 | 3.1168 | 3.1737 | 5.1374 |
| (0.5, 0.25, 0) | 0.1433 | 0.3278 | 0.4537 | 3.1175 | 3.1943 | 4.9662 |
| (0.375, −0.375, 0.5) | 0.1222 | 0.3252 | 0.4531 | 3.1194 | 3.1718 | 5.0822 |
| (0.5, 0.25, −0.25) | 0.1434 | 0.3272 | 0.4531 | 3.1182 | 3.1930 | 4.9594 |
| (0.375, −0.25, 0.5) | 0.1219 | 0.3242 | 0.4529 | 3.1170 | 3.1726 | 5.0838 |
| (0.5, 0.25, 0.25) | 0.1433 | 0.3271 | 0.4526 | 3.1175 | 3.1942 | 4.9925 |
| (0.5, 0.25, 0.5) | 0.1433 | 0.3265 | 0.4519 | 3.1179 | 3.1927 | 4.9837 |
| (0.375, −0.125, 0.25) | 0.1547 | 0.3161 | 0.4389 | 3.1072 | 3.1967 | 4.9745 |
| (0.375, −0.125, 0.5) | 0.1539 | 0.3157 | 0.4382 | 3.1073 | 3.1963 | 4.9954 |
| (0.375, −0.125, 0) | 0.1551 | 0.3164 | 0.4392 | 3.1074 | 3.1973 | 4.9836 |
| (0.375, −0.125, −0.25) | 0.1543 | 0.3159 | 0.4385 | 3.1074 | 3.1969 | 5.0063 |
| (0.5, 0.125, 0.25) | 0.1520 | 0.3218 | 0.4433 | 3.1078 | 3.2016 | 4.9973 |
| (0.5, 0.125, 0) | 0.1525 | 0.3222 | 0.4439 | 3.1079 | 3.2016 | 4.9805 |
| (0.25, −0.375, 0) | 0.1233 | 0.3161 | 0.4502 | 3.1294 | 3.1518 | 5.1286 |
| (0.5, 0.125, 0.5) | 0.1517 | 0.3215 | 0.4431 | 3.1081 | 3.2009 | 4.9885 |
| (0.5, 0.125, −0.25) | 0.1522 | 0.3219 | 0.4437 | 3.1083 | 3.2010 | 4.9728 |
| (0.25, −0.375, 0.25) | 0.1223 | 0.3157 | 0.4491 | 3.1289 | 3.1511 | 5.0841 |
| (0.25, −0.375, −0.25) | 0.1228 | 0.3150 | 0.4486 | 3.1294 | 3.1513 | 5.1519 |
| (0.5, 0.375, 0.25) | 0.1527 | 0.3241 | 0.4435 | 3.1103 | 3.2024 | 4.9957 |
| (0.5, 0.375, 0) | 0.1534 | 0.3245 | 0.4442 | 3.1104 | 3.2024 | 4.9801 |
| (0.25, −0.375, 0.5) | 0.1219 | 0.3146 | 0.4475 | 3.1289 | 3.1507 | 5.1019 |
| (0.5, 0.375, 0.5) | 0.1524 | 0.3238 | 0.4434 | 3.1108 | 3.2017 | 4.9853 |
| (0.375, 0.5, 0) | 0.1562 | 0.3192 | 0.4395 | 3.1109 | 3.1978 | 4.9832 |
| (0.5, 0.375, −0.25) | 0.1530 | 0.3243 | 0.4441 | 3.1109 | 3.2018 | 4.9707 |
| (0.375, 0.5, 0.25) | 0.1556 | 0.3188 | 0.4392 | 3.1111 | 3.1971 | 4.9723 |
| (0.375, 0.5, 0.5) | 0.1547 | 0.3184 | 0.4386 | 3.1111 | 3.1968 | 4.9918 |
| (0.375, 0.5, −0.25) | 0.1554 | 0.3187 | 0.4389 | 3.1111 | 3.1975 | 5.0047 |
| (0.375, 0, 0.25) | 0.1918 | 0.3109 | 0.4295 | 3.1120 | 3.2138 | 4.8103 |
| (0.375, 0, 0) | 0.1926 | 0.3110 | 0.4295 | 3.1122 | 3.2142 | 4.7744 |
| (0.375, 0, 0.5) | 0.1905 | 0.3108 | 0.4294 | 3.1122 | 3.2132 | 4.8634 |
| (0.375, 0, −0.25) | 0.1914 | 0.3110 | 0.4295 | 3.1124 | 3.2137 | 4.8214 |
| (0.375, 0.375, 0.25) | 0.1925 | 0.3143 | 0.4298 | 3.1146 | 3.2153 | 4.8086 |
| (0.375, 0.375, 0) | 0.1936 | 0.3144 | 0.4297 | 3.1147 | 3.2157 | 4.7739 |
| (0.375, 0.375, 0.5) | 0.1912 | 0.3141 | 0.4297 | 3.1149 | 3.2147 | 4.8600 |
| (0.375, 0.375, −0.25) | 0.1924 | 0.3144 | 0.4299 | 3.1151 | 3.2152 | 4.8198 |
| (0.25, 0.5, 0) | 0.1485 | 0.3112 | 0.4426 | 3.1267 | 3.1705 | 4.9765 |
| (0.25, −0.25, 0) | 0.1478 | 0.3097 | 0.4424 | 3.1227 | 3.1723 | 4.9766 |
| (0.25, 0.5, 0.25) | 0.1472 | 0.3108 | 0.4419 | 3.1265 | 3.1696 | 4.9717 |
| (0.25, −0.25, 0.25) | 0.1469 | 0.3093 | 0.4417 | 3.1223 | 3.1716 | 4.9729 |
| (0.25, 0.5, −0.25) | 0.1478 | 0.3104 | 0.4414 | 3.1270 | 3.1700 | 5.0145 |
| (0.25, −0.25, −0.25) | 0.1472 | 0.3090 | 0.4412 | 3.1228 | 3.1719 | 5.0151 |
| (0.25, 0.5, 0.5) | 0.1466 | 0.3099 | 0.4406 | 3.1266 | 3.1692 | 5.0068 |
| (0.25, −0.25, 0.5) | 0.1462 | 0.3084 | 0.4403 | 3.1221 | 3.1710 | 5.0087 |
| (0.375, 0.25, 0) | 0.2056 | 0.3177 | 0.4386 | 3.1244 | 3.2208 | 4.6247 |
| (0.375, 0.125, 0) | 0.2051 | 0.3161 | 0.4384 | 3.1236 | 3.2198 | 4.6249 |
| (0.375, 0.25, −0.25) | 0.2047 | 0.3172 | 0.4383 | 3.1246 | 3.2201 | 4.6917 |
| (0.375, 0.125, −0.25) | 0.2043 | 0.3156 | 0.4381 | 3.1239 | 3.2192 | 4.6924 |
| (0.375, 0.25, 0.25) | 0.2049 | 0.3174 | 0.4381 | 3.1243 | 3.2209 | 4.6806 |
| (0.375, 0.125, 0.25) | 0.2045 | 0.3158 | 0.4378 | 3.1233 | 3.2198 | 4.6812 |
| (0.375, 0.25, 0.5) | 0.2041 | 0.3169 | 0.4378 | 3.1245 | 3.2202 | 4.7645 |
| (0.375, 0.125, 0.5) | 0.2039 | 0.3154 | 0.4376 | 3.1236 | 3.2191 | 4.7658 |
| (0, 0.5, 0.5) | 0.1540 | 0.2885 | 0.4238 | 3.1210 | 3.1576 | 5.0416 |
| (0, 0.5, 0.25) | 0.1564 | 0.2884 | 0.4246 | 3.1226 | 3.1575 | 5.0296 |
| (0, 0.5, 0) | 0.1588 | 0.2882 | 0.4252 | 3.1242 | 3.1570 | 5.0173 |
| (0.125, 0.5, 0) | 0.1534 | 0.2966 | 0.4330 | 3.1317 | 3.1546 | 4.9989 |
| (0.125, −0.375, 0) | 0.1531 | 0.2962 | 0.4330 | 3.1292 | 3.1565 | 4.9989 |
| (0.125, 0.5, 0.25) | 0.1511 | 0.2966 | 0.4324 | 3.1301 | 3.1546 | 4.9999 |
| (0.125, −0.375, 0.25) | 0.1508 | 0.2962 | 0.4323 | 3.1277 | 3.1564 | 5.0002 |
| (0.125, −0.375, 0.5) | 0.1494 | 0.2957 | 0.4311 | 3.1263 | 3.1565 | 5.0302 |
| (0.125, 0.5, −0.25) | 0.1519 | 0.2960 | 0.4318 | 3.1305 | 3.1546 | 5.0300 |
| (0.125, −0.375, −0.25) | 0.1517 | 0.2956 | 0.4317 | 3.1279 | 3.1564 | 5.0302 |
| (0.25, −0.125, 0.5) | 0.2088 | 0.2975 | 0.4255 | 3.1269 | 3.2021 | 4.7814 |
| (0.125, 0.5, 0.5) | 0.1496 | 0.2961 | 0.4312 | 3.1289 | 3.1548 | 5.0298 |
| (0.25, −0.125, 0.25) | 0.2101 | 0.2977 | 0.4259 | 3.1271 | 3.2027 | 4.6871 |
| (0.25, −0.125, −0.25) | 0.2098 | 0.2980 | 0.4257 | 3.1271 | 3.2033 | 4.7066 |
| (0.25, −0.125, 0) | 0.2110 | 0.2981 | 0.4261 | 3.1273 | 3.2036 | 4.6314 |
| (0.25, 0.375, 0.25) | 0.2106 | 0.3009 | 0.4262 | 3.1299 | 3.2034 | 4.6857 |
| (0.25, 0.375, 0.5) | 0.2092 | 0.3006 | 0.4258 | 3.1299 | 3.2029 | 4.7791 |
| (0.25, 0.375, 0) | 0.2119 | 0.3013 | 0.4264 | 3.1301 | 3.2043 | 4.6311 |
| (0.25, 0.375, −0.25) | 0.2105 | 0.3011 | 0.4261 | 3.1301 | 3.2041 | 4.7059 |
| (0.25, 0.125, 0) | 0.2907 | 0.3035 | 0.4253 | 3.1413 | 3.2429 | 4.1949 |
| (0.25, 0.125, 0.25) | 0.2902 | 0.3035 | 0.4251 | 3.1409 | 3.2430 | 4.2864 |
| (0.25, 0.125, −0.25) | 0.2901 | 0.3030 | 0.4249 | 3.1414 | 3.2425 | 4.3140 |
| (0.25, 0.125, 0.5) | 0.2895 | 0.3029 | 0.4247 | 3.1410 | 3.2426 | 4.4632 |
| (0.125, 0.375, 0) | 0.2091 | 0.2859 | 0.4233 | 3.1469 | 3.1760 | 4.6376 |
| (0.125, −0.25, 0) | 0.2087 | 0.2844 | 0.4232 | 3.1435 | 3.1777 | 4.6378 |
| (0.125, 0.375, 0.25) | 0.2070 | 0.2857 | 0.4231 | 3.1464 | 3.1746 | 4.6984 |
| (0.125, −0.25, 0.25) | 0.2068 | 0.2841 | 0.4230 | 3.1429 | 3.1764 | 4.6992 |
| (0.125, 0.375, −0.25) | 0.2075 | 0.2855 | 0.4227 | 3.1463 | 3.1752 | 4.7123 |
| (0.125, 0.375, 0.5) | 0.2055 | 0.2853 | 0.4226 | 3.1459 | 3.1739 | 4.7949 |
| (0.125, −0.25, −0.25) | 0.2072 | 0.2840 | 0.4224 | 3.1426 | 3.1769 | 4.7124 |
| (0.125, −0.25, 0.5) | 0.2055 | 0.2839 | 0.4223 | 3.1422 | 3.1757 | 4.7960 |
| (0.25, 0, 0.5) | 0.2696 | 0.2962 | 0.4197 | 3.1366 | 3.2295 | 4.5560 |
| (0.25, 0, 0.25) | 0.2708 | 0.2964 | 0.4198 | 3.1368 | 3.2300 | 4.4022 |
| (0.25, 0, −0.25) | 0.2702 | 0.2964 | 0.4199 | 3.1368 | 3.2301 | 4.4247 |
| (0.25, 0, 0) | 0.2714 | 0.2966 | 0.4199 | 3.1370 | 3.2306 | 4.3179 |
| (0.25, 0.25, 0.5) | 0.2698 | 0.2995 | 0.4199 | 3.1375 | 3.2313 | 4.5544 |
| (0, 0.375, 0) | 0.1894 | 0.2811 | 0.4206 | 3.1436 | 3.1590 | 4.7908 |
| (0.25, 0.25, 0.25) | 0.2711 | 0.2997 | 0.4200 | 3.1377 | 3.2320 | 4.4012 |
| (0, 0.375, −0.25) | 0.1871 | 0.2813 | 0.4204 | 3.1420 | 3.1592 | 4.8407 |
| (0.25, 0.25, 0) | 0.2720 | 0.3000 | 0.4200 | 3.1379 | 3.2323 | 4.3175 |
| (0.25, 0.25, −0.25) | 0.2708 | 0.2997 | 0.4200 | 3.1379 | 3.2317 | 4.4242 |
| (0, 0.375, 0.25) | 0.1872 | 0.2813 | 0.4202 | 3.1417 | 3.1592 | 4.8404 |
| (0, 0.375, 0.5) | 0.1849 | 0.2815 | 0.4200 | 3.1402 | 3.1593 | 4.9011 |
| (0.125, 0.25, 0.5) | 0.2754 | 0.2940 | 0.4120 | 3.1529 | 3.2174 | 4.4764 |
| (0.125, 0.25, −0.25) | 0.2759 | 0.2951 | 0.4118 | 3.1528 | 3.2188 | 4.3147 |
| (0.125, 0.25, 0.25) | 0.2755 | 0.2951 | 0.4117 | 3.1530 | 3.2180 | 4.3008 |
| (0.125, −0.125, 0.5) | 0.2719 | 0.2941 | 0.4117 | 3.1520 | 3.2162 | 4.4774 |
| (0.125, −0.125, 0.25) | 0.2719 | 0.2950 | 0.4116 | 3.1523 | 3.2167 | 4.3018 |
| (0, 0.25, 0.5) | 0.2643 | 0.2672 | 0.4115 | 3.1613 | 3.1879 | 4.5746 |
| (0.125, −0.125, −0.25) | 0.2724 | 0.2949 | 0.4115 | 3.1519 | 3.2178 | 4.3147 |
| (0.125, 0.25, 0) | 0.2759 | 0.2963 | 0.4114 | 3.1528 | 3.2193 | 4.2008 |
| (0.125, −0.125, 0) | 0.2723 | 0.2959 | 0.4113 | 3.1521 | 3.2182 | 4.2011 |
| (0, 0.25, −0.25) | 0.2641 | 0.2688 | 0.4112 | 3.1613 | 3.1896 | 4.4248 |
| (0, 0.25, 0.25) | 0.2642 | 0.2688 | 0.4110 | 3.1611 | 3.1896 | 4.4242 |
| (0, 0.25, 0) | 0.2641 | 0.2704 | 0.4108 | 3.1611 | 3.1914 | 4.3262 |
| (0.125, 0.125, 0.5) | 0.2859 | 0.3583 | 0.4103 | 3.1539 | 3.2516 | 4.2598 |
| (0.125, 0.125, −0.25) | 0.2863 | 0.3586 | 0.4103 | 3.1531 | 3.2519 | 4.0576 |
| (0.125, 0, 0) | 0.2841 | 0.3586 | 0.4102 | 3.1524 | 3.2517 | 3.9221 |
| (0.125, 0, −0.25) | 0.2838 | 0.3584 | 0.4102 | 3.1530 | 3.2511 | 4.0575 |
| (0.125, 0.125, 0) | 0.2867 | 0.3589 | 0.4102 | 3.1525 | 3.2525 | 3.9220 |
| (0.125, 0, 0.25) | 0.2838 | 0.3586 | 0.4101 | 3.1533 | 3.2512 | 4.0386 |
| (0.125, 0, 0.5) | 0.2834 | 0.3584 | 0.4101 | 3.1539 | 3.2508 | 4.2602 |
| (0.125, 0.125, 0.25) | 0.2863 | 0.3585 | 0.4101 | 3.1531 | 3.2519 | 4.0381 |
| (0, 0.125, 0.5) | 0.2476 | 0.3599 | 0.4047 | 3.1602 | 3.2385 | 4.2652 |
| (0, 0, 0) | 0.2845 | 0.4007 | 0.4025 | 3.1541 | 3.2611 | 3.7683 |
| (0, 0.125, −0.25) | 0.2478 | 0.3608 | 0.4040 | 3.1595 | 3.2394 | 4.0513 |
| (0, 0.125, 0.25) | 0.2482 | 0.3608 | 0.4039 | 3.1594 | 3.2396 | 4.0508 |
| (0, 0.125, 0) | 0.2480 | 0.3616 | 0.4031 | 3.1584 | 3.2408 | 3.9245 |
| (0, 0, 0.5) | 0.2834 | 0.4012 | 0.4029 | 3.1584 | 3.2608 | 4.1412 |
| (0, 0, 0.25) | 0.2841 | 0.4012 | 0.4025 | 3.1564 | 3.2611 | 3.9043 |

BoltzTraP2 returned 0.4580 eV for the valence band's top and 3.1002 eV for the conduction band's bottom. Their difference is a gap of 2.642 eV, against 1.987 eV in the run that relaxed the cell, which had rVV10 and other settings, and no Hubbard term. The gap is left as it is, with no hybrid's correction.

A series can swing between its points, so 40 further k-points beside the edges were calculated and kept out of the fit:

| k | V1 calculated | V1 fitted | C1 calculated | C1 fitted |
| --- | --- | --- | --- | --- |
| (0.371, −0.37, 0.018) | 0.4560 | 0.4559 | 3.1197 | 3.1196 |
| (0.395, −0.389, 0.013) | 0.4531 | 0.4532 | 3.1158 | 3.1160 |
| (0.387, −0.34, −0.048) | 0.4571 | 0.4572 | 3.1197 | 3.1194 |
| (0.426, −0.403, −0.088) | 0.4486 | 0.4486 | 3.1117 | 3.1118 |
| (0.371, −0.37, 0.268) | 0.4549 | 0.4548 | 3.1201 | 3.1200 |
| (0.395, −0.389, 0.263) | 0.4524 | 0.4523 | 3.1161 | 3.1164 |
| (0.387, −0.34, 0.202) | 0.4567 | 0.4567 | 3.1201 | 3.1198 |
| (0.426, −0.403, 0.162) | 0.4488 | 0.4488 | 3.1119 | 3.1122 |
| (0.371, −0.37, −0.482) | 0.4535 | 0.4535 | 3.1202 | 3.1201 |
| (0.395, −0.389, −0.487) | 0.4512 | 0.4511 | 3.1163 | 3.1164 |
| (0.387, −0.34, 0.452) | 0.4551 | 0.4550 | 3.1205 | 3.1200 |
| (0.426, −0.403, 0.412) | 0.4478 | 0.4477 | 3.1122 | 3.1124 |
| (0.371, −0.245, 0.018) | 0.4546 | 0.4546 | 3.1162 | 3.1163 |
| (0.395, −0.264, 0.013) | 0.4570 | 0.4569 | 3.1177 | 3.1175 |
| (0.387, −0.215, −0.048) | 0.4522 | 0.4522 | 3.1130 | 3.1132 |
| (0.426, −0.278, −0.088) | 0.4571 | 0.4571 | 3.1179 | 3.1175 |
| (0.371, −0.245, 0.268) | 0.4536 | 0.4535 | 3.1165 | 3.1166 |
| (0.395, −0.264, 0.263) | 0.4560 | 0.4559 | 3.1181 | 3.1179 |
| (0.387, −0.215, 0.202) | 0.4519 | 0.4519 | 3.1132 | 3.1134 |
| (0.426, −0.278, 0.162) | 0.4573 | 0.4571 | 3.1183 | 3.1180 |
| (0.496, 0.005, 0.018) | 0.4335 | 0.4336 | 3.1005 | 3.1005 |
| (−0.48, −0.014, 0.013) | 0.4336 | 0.4337 | 3.1011 | 3.1011 |
| (−0.488, 0.035, −0.048) | 0.4345 | 0.4346 | 3.1009 | 3.1009 |
| (−0.449, −0.028, −0.088) | 0.4336 | 0.4337 | 3.1040 | 3.1040 |
| (0.496, 0.005, 0.268) | 0.4335 | 0.4335 | 3.1003 | 3.1002 |
| (−0.48, −0.014, 0.263) | 0.4336 | 0.4336 | 3.1010 | 3.1010 |
| (−0.488, 0.035, 0.202) | 0.4343 | 0.4344 | 3.1007 | 3.1007 |
| (−0.449, −0.028, 0.162) | 0.4337 | 0.4337 | 3.1043 | 3.1042 |
| (0.496, 0.005, −0.482) | 0.4335 | 0.4335 | 3.1004 | 3.1004 |
| (−0.48, −0.014, −0.487) | 0.4336 | 0.4336 | 3.1010 | 3.1011 |
| (−0.488, 0.035, 0.452) | 0.4343 | 0.4344 | 3.1008 | 3.1008 |
| (−0.449, −0.028, 0.412) | 0.4335 | 0.4336 | 3.1041 | 3.1042 |
| (0.496, −0.495, 0.018) | 0.4339 | 0.4339 | 3.1038 | 3.1037 |
| (−0.48, 0.486, 0.013) | 0.4347 | 0.4346 | 3.1041 | 3.1040 |
| (−0.488, −0.465, −0.048) | 0.4343 | 0.4343 | 3.1042 | 3.1043 |
| (−0.449, 0.472, −0.088) | 0.4378 | 0.4378 | 3.1057 | 3.1058 |
| (0.496, −0.495, 0.268) | 0.4340 | 0.4340 | 3.1039 | 3.1039 |
| (−0.48, 0.486, 0.263) | 0.4345 | 0.4346 | 3.1042 | 3.1041 |
| (−0.488, −0.465, 0.202) | 0.4344 | 0.4344 | 3.1043 | 3.1045 |
| (−0.449, 0.472, 0.162) | 0.4375 | 0.4375 | 3.1057 | 3.1057 |

Over all the bands, weighted by how near each level is to its edge, the root mean square miss is 0.1 meV. The series overshoots the calculated edges by 3 meV at most.

#### Valleys and band edges

A valley is a minimum of a band's distance from the gap. Minima with a barrier of under 15 meV between them count as one valley, which is placed at a point of symmetry if it holds one, and its depth is that of its lowest point. These lie within 0.3 eV of their edge. Copies are those that symmetry makes, less any that are joined in that way, and more copies or bands hold more carriers at the same energy. Each band here holds one electron to a cell, since the two spins are counted apart.

| Carriers | k | Depth (eV) | Copies | Bands |
| --- | --- | --- | --- | --- |
| holes | (−0.393, 0.309, −0.042) | 0.000 | 2 | 1 |
| holes | (0, 0, 0.5) | 0.057 | 1 | 1 |
| holes | (0.5, 0.5, 0) | 0.129 | 1 | 1 |
| electrons | (0.5, 0, 0.5) | 0.000 | 1 | 1 |
| electrons | (0, 0.5, 0) | 0.050 | 1 | 1 |

The highest valence band is 0.05 eV wide among the calculated points, and the lowest conduction band 0.06 eV.

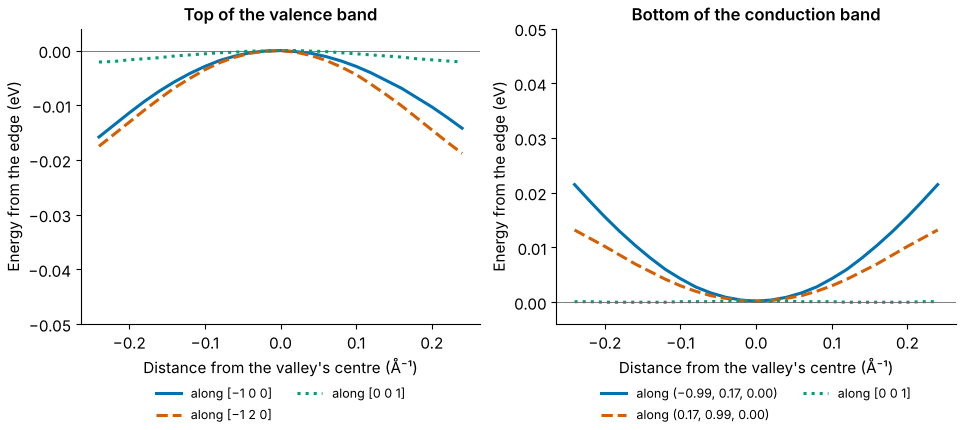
The interpolated bands of state S3 of MnSnOF6 near each edge, in r²SCAN+U, along the three principal axes of that side's conductivity. Thick lines are the band at the edge, and thin ones any of the next three that come into view. The two panels have their own scales.

The band at the holes' edge, in eV from that edge, through k = (−0.393, 0.309, −0.042):

| Distance (Å⁻¹) | Along [−1 0 0] | Along [−1 2 0] | Along [0 0 1] |
| --- | --- | --- | --- |
| −0.24 | −0.0158 | −0.0175 | −0.0021 |
| −0.22 | −0.0136 | −0.0153 | −0.0020 |
| −0.20 | −0.0114 | −0.0131 | −0.0017 |
| −0.18 | −0.0093 | −0.0109 | −0.0015 |
| −0.16 | −0.0074 | −0.0088 | −0.0013 |
| −0.14 | −0.0057 | −0.0068 | −0.0010 |
| −0.12 | −0.0042 | −0.0051 | −0.0008 |
| −0.10 | −0.0029 | −0.0035 | −0.0006 |
| −0.08 | −0.0018 | −0.0022 | −0.0004 |
| −0.06 | −0.0010 | −0.0012 | −0.0003 |
| −0.04 | −0.0004 | −0.0005 | −0.0001 |
| −0.02 | −0.0001 | −0.0001 | −0.0001 |
| 0.00 | 0.0000 | 0.0000 | 0.0000 |
| 0.02 | −0.0002 | −0.0003 | 0.0000 |
| 0.04 | −0.0005 | −0.0009 | −0.0001 |
| 0.06 | −0.0011 | −0.0018 | −0.0002 |
| 0.08 | −0.0019 | −0.0030 | −0.0004 |
| 0.10 | −0.0029 | −0.0044 | −0.0006 |
| 0.12 | −0.0041 | −0.0062 | −0.0008 |
| 0.14 | −0.0055 | −0.0081 | −0.0010 |
| 0.16 | −0.0069 | −0.0101 | −0.0012 |
| 0.18 | −0.0086 | −0.0123 | −0.0015 |
| 0.20 | −0.0103 | −0.0145 | −0.0017 |
| 0.22 | −0.0122 | −0.0167 | −0.0019 |
| 0.24 | −0.0142 | −0.0188 | −0.0021 |

Its rise is its mean move away from the gap at ±0.04 Å⁻¹, and a parabola has m/mₑ = 3.81 eV Å² × k² over that rise. These masses are the fitted series' at this one point, and the next section's average over all the warm carriers.

| Along | Rise (meV) | Mass (mₑ) |
| --- | --- | --- |
| [−1 0 0] | 0.45 | 14 |
| [−1 2 0] | 0.70 | 8.7 |
| [0 0 1] | 0.10 | flat |

The band at the electrons' edge, in eV from that edge, through k = (0.5, 0, 0.5):

| Distance (Å⁻¹) | Along (−0.99, 0.17, 0.00) | Along (0.17, 0.99, 0.00) | Along [0 0 1] |
| --- | --- | --- | --- |
| −0.24 | 0.0215 | 0.0132 | 0.0001 |
| −0.22 | 0.0185 | 0.0117 | 0.0001 |
| −0.20 | 0.0156 | 0.0102 | 0.0000 |
| −0.18 | 0.0129 | 0.0086 | 0.0000 |
| −0.16 | 0.0104 | 0.0070 | 0.0000 |
| −0.14 | 0.0081 | 0.0056 | 0.0000 |
| −0.12 | 0.0060 | 0.0042 | 0.0000 |
| −0.10 | 0.0043 | 0.0030 | 0.0001 |
| −0.08 | 0.0028 | 0.0020 | 0.0001 |
| −0.06 | 0.0017 | 0.0012 | 0.0001 |
| −0.04 | 0.0009 | 0.0007 | 0.0002 |
| −0.02 | 0.0004 | 0.0003 | 0.0002 |
| 0.00 | 0.0002 | 0.0002 | 0.0002 |
| 0.02 | 0.0004 | 0.0003 | 0.0002 |
| 0.04 | 0.0009 | 0.0007 | 0.0002 |
| 0.06 | 0.0017 | 0.0012 | 0.0001 |
| 0.08 | 0.0028 | 0.0020 | 0.0001 |
| 0.10 | 0.0043 | 0.0030 | 0.0001 |
| 0.12 | 0.0060 | 0.0042 | 0.0000 |
| 0.14 | 0.0081 | 0.0056 | 0.0000 |
| 0.16 | 0.0104 | 0.0070 | 0.0000 |
| 0.18 | 0.0129 | 0.0086 | 0.0000 |
| 0.20 | 0.0156 | 0.0102 | 0.0000 |
| 0.22 | 0.0185 | 0.0117 | 0.0001 |
| 0.24 | 0.0215 | 0.0132 | 0.0001 |

Its rises and masses are found in the same way.

| Along | Rise (meV) | Mass (mₑ) |
| --- | --- | --- |
| (−0.99, 0.17, 0.00) | 0.70 | 8.7 |
| (0.17, 0.99, 0.00) | 0.50 | 12 |
| [0 0 1] | 0.00 | flat |

#### Effective masses

The mass that counts for conduction averages over every valley and band that the carriers occupy. With one time τ between collisions, σ = ne²τ/m, so the calculated σ/τ and n give the tensor 1/m without any knowledge of τ.

For holes at 300 K, BoltzTraP2 returned these densities and conductivities, with σ/τ in 10¹⁶ S/(m s):

| Fermi level into the band (eV) | Holes per cm³ | xx | xy | xz | yy | yz | zz |
| --- | --- | --- | --- | --- | --- | --- | --- |
| −0.300 | 1.41×10¹⁶ | 0.0010 | 0.0000 | 0.0000 | 0.0009 | 0.0000 | 0.0000 |
| −0.280 | 3.06×10¹⁶ | 0.0022 | 0.0000 | 0.0000 | 0.0019 | 0.0000 | 0.0000 |
| −0.260 | 6.64×10¹⁶ | 0.0047 | 0.0000 | 0.0000 | 0.0042 | 0.0000 | 0.0000 |
| −0.240 | 1.44×10¹⁷ | 0.0103 | 0.0000 | 0.0000 | 0.0091 | 0.0000 | 0.0001 |
| −0.220 | 3.12×10¹⁷ | 0.0223 | 0.0000 | 0.0000 | 0.0197 | 0.0000 | 0.0001 |
| −0.200 | 6.76×10¹⁷ | 0.0483 | 0.0000 | 0.0000 | 0.0428 | 0.0000 | 0.0003 |
| −0.180 | 1.46×10¹⁸ | 0.1046 | 0.0001 | 0.0000 | 0.0927 | 0.0000 | 0.0006 |
| −0.160 | 3.17×10¹⁸ | 0.2266 | 0.0002 | 0.0001 | 0.2007 | 0.0000 | 0.0012 |
| −0.140 | 6.87×10¹⁸ | 0.4902 | 0.0004 | 0.0002 | 0.4342 | 0.0000 | 0.0027 |
| −0.120 | 1.49×10¹⁹ | 1.0585 | 0.0009 | 0.0004 | 0.9370 | 0.0000 | 0.0057 |
| −0.100 | 3.20×10¹⁹ | 2.2750 | 0.0020 | 0.0009 | 2.0116 | −0.0001 | 0.0122 |
| −0.080 | 6.86×10¹⁹ | 4.8430 | 0.0043 | 0.0019 | 4.2720 | −0.0001 | 0.0256 |

Between those rows, the 1.0×10¹⁷ holes per cm³ of a net doping of 10¹⁷ have this σ/τ, in the same unit:

```
    0.007144     0.000006     0.000003
    0.000006     0.006330     0.000000
    0.000003     0.000000     0.000039
```

Dividing by ne²/mₑ = 0.2818, also in that unit, gives 1/m in 1/mₑ:

```
    0.02535     0.00002     0.00001
    0.00002     0.02246     0.00000
    0.00001     0.00000     0.00014
```

Its principal masses are over 30 along [1 0 0], over 30 along [−1 2 0] and over 30 along [0 0 1]. The conductivity mass of grains side by side is their harmonic mean, 62.6 mₑ, which says only that the band is flat and its carriers are localised. The Fermi level lies 0.249 eV from the edge, inside the gap, where one parabolic band of free electrons would hold 1.62×10¹⁵ per cm³. The density-of-states mass is therefore (1.00×10¹⁷/1.62×10¹⁵)^(2/3) = 15.6 mₑ.

With four different tenths of the k-points left out of the fit, though never the two at the edges, the conductivity mass is 62.61, 62.82, 63.27 and 62.48. Its largest change, 0.70 mₑ, is taken as the error from the sampling.

For electrons at 300 K, BoltzTraP2 returned these densities and conductivities, with σ/τ in 10¹⁶ S/(m s):

| Fermi level into the band (eV) | Electrons per cm³ | xx | xy | xz | yy | yz | zz |
| --- | --- | --- | --- | --- | --- | --- | --- |
| −0.302 | 1.36×10¹⁶ | 0.0013 | −0.0001 | 0.0000 | 0.0008 | 0.0000 | 0.0000 |
| −0.282 | 2.95×10¹⁶ | 0.0028 | −0.0002 | 0.0000 | 0.0018 | 0.0000 | 0.0000 |
| −0.262 | 6.39×10¹⁶ | 0.0060 | −0.0004 | 0.0000 | 0.0039 | 0.0000 | 0.0000 |
| −0.242 | 1.38×10¹⁷ | 0.0130 | −0.0008 | 0.0000 | 0.0084 | 0.0000 | 0.0000 |
| −0.222 | 3.00×10¹⁷ | 0.0281 | −0.0018 | 0.0000 | 0.0182 | 0.0000 | 0.0001 |
| −0.202 | 6.51×10¹⁷ | 0.0609 | −0.0038 | 0.0000 | 0.0394 | 0.0000 | 0.0001 |
| −0.182 | 1.41×10¹⁸ | 0.1319 | −0.0083 | 0.0001 | 0.0853 | 0.0000 | 0.0003 |
| −0.162 | 3.05×10¹⁸ | 0.2857 | −0.0179 | 0.0002 | 0.1847 | 0.0000 | 0.0006 |
| −0.142 | 6.61×10¹⁸ | 0.6182 | −0.0388 | 0.0005 | 0.3999 | −0.0001 | 0.0014 |
| −0.122 | 1.43×10¹⁹ | 1.3352 | −0.0838 | 0.0011 | 0.8642 | −0.0001 | 0.0030 |
| −0.102 | 3.09×10¹⁹ | 2.8713 | −0.1800 | 0.0023 | 1.8615 | −0.0003 | 0.0065 |
| −0.082 | 6.62×10¹⁹ | 6.1189 | −0.3830 | 0.0049 | 3.9810 | −0.0007 | 0.0140 |

Between those rows, the 1.0×10¹⁷ electrons per cm³ of a net doping of 10¹⁷ have this σ/τ, in the same unit:

```
    0.009359    -0.000588     0.000008
   -0.000588     0.006050    -0.000001
    0.000008    -0.000001     0.000021
```

Dividing by ne²/mₑ = 0.2818, also in that unit, gives 1/m in 1/mₑ:

```
    0.03321    -0.00209     0.00003
   -0.00209     0.02147     0.00000
    0.00003     0.00000     0.00008
```

Its principal masses are 30 along (0.99, −0.17, 0.00), over 30 along (0.17, 0.99, 0.00) and over 30 along [0 0 1]. The conductivity mass of grains side by side is their harmonic mean, 54.8 mₑ, which says only that the band is flat and its carriers are localised. The Fermi level lies 0.251 eV from the edge, inside the gap, where one parabolic band of free electrons would hold 1.55×10¹⁵ per cm³. The density-of-states mass is therefore (1.00×10¹⁷/1.55×10¹⁵)^(2/3) = 16.1 mₑ.

With four different tenths of the k-points left out of the fit, though never the two at the edges, the conductivity mass is 55.03, 54.86, 55.02 and 54.85. Its largest change, 0.24 mₑ, is taken as the error from the sampling. BoltzTraP2's four fits and sums, for both carriers, took 16 s on 4 CPUs (AMD EPYC).

Hotter carriers reach further from the edge, where a band is no longer a parabola and other valleys begin:

| Carriers | T (K) | Lightest | Middle | Heaviest | Conductivity mass | Density-of-states mass |
| --- | --- | --- | --- | --- | --- | --- |
| holes | 300 | over 30 | over 30 | over 30 | over 30 | 15.6 |
| holes | 600 | over 30 | over 30 | over 30 | over 30 | 11.3 |
| holes | 900 | over 30 | over 30 | over 30 | over 30 | 9.23 |
| electrons | 300 | 29.8 | over 30 | over 30 | over 30 | 16.1 |
| electrons | 600 | over 30 | over 30 | over 30 | over 30 | 12.1 |
| electrons | 900 | over 30 | over 30 | over 30 | over 30 | 9.64 |

#### Polarons

A carrier in a polar crystal polarises the ions round it, and drags that cloud along. The coupling comes from the gap between the electronic permittivity ε∞ and the static one ε₀, which were calculated with the infrared response:

```
    2.146     0.004     0.045
    0.004     2.102     0.003
    0.045     0.003     2.171
```

```
    6.006    -0.102     0.019
   -0.102     5.566    -0.033
    0.019    -0.033     5.803
```

For long waves along x, y and z the longitudinal modes are the zeros of ε(ω), and each contributes a part of 1/ε∞ − 1/ε₀, here divided by three for the mean over the directions. The strongest are:

| Wave along | Energy (meV) | Frequency (THz) | Part of 1/ε∞ − 1/ε₀ |
| --- | --- | --- | --- |
| z | 79.6 | 19.25 | 0.0370 |
| x | 78.3 | 18.92 | 0.0340 |
| y | 78.7 | 19.03 | 0.0336 |
| z | 39.9 | 9.65 | 0.0268 |
| x | 38.9 | 9.40 | 0.0226 |
| y | 33.3 | 8.06 | 0.0194 |
| y | 31.5 | 7.62 | 0.0175 |
| z | 29.7 | 7.18 | 0.0109 |
| x | 29.2 | 7.05 | 0.0105 |
| y | 29.9 | 7.23 | 0.0074 |
| x | 26.9 | 6.50 | 0.0072 |
| z | 25.9 | 6.27 | 0.0053 |
| y | 37.0 | 8.94 | 0.0048 |
| x | 29.4 | 7.10 | 0.0042 |
| z | 25.5 | 6.17 | 0.0035 |
| x | 36.9 | 8.92 | 0.0035 |
| z | 36.5 | 8.82 | 0.0030 |
| x | 27.3 | 6.60 | 0.0028 |
| z | 33.0 | 7.98 | 0.0027 |
| x | 8.2 | 1.99 | 0.0025 |
| x | 9.5 | 2.30 | 0.0024 |
| y | 34.1 | 8.24 | 0.0023 |
| y | 79.1 | 19.13 | 0.0022 |
| y | 22.4 | 5.42 | 0.0022 |
| x | 22.1 | 5.35 | 0.0020 |
| x | 34.2 | 8.28 | 0.0014 |
| y | 76.5 | 18.50 | 0.0014 |
| z | 34.1 | 8.25 | 0.0014 |
| z | 27.6 | 6.67 | 0.0014 |
| x | 7.7 | 1.86 | 0.0014 |

All of them add up to 0.2946. They are replaced by the one phonon that a slow carrier would absorb as often, which is 38.1 meV at 300 K.

The holes and the electrons have a mass over 30, so they are localised already, and the models of a polaron and a hydrogen-like dopant don't apply to them.

#### The undoped crystal

A band holds carriers as N = 2(m kT/2πħ²)^(3/2) levels at its edge would, with m the density-of-states mass above. Heat then excites nᵢ = √(N_c N_v) exp(−E_g/2kT) of each kind. The gap is 2.642 eV, as these bands have it, and is kept at its value for atoms at rest.

| T (K) | N_c (per cm³) | N_v (per cm³) | E_g/2kT | nᵢ (per cm³) | Fermi level above the valence top (eV) |
| --- | --- | --- | --- | --- | --- |
| 300 | 1.62×10²¹ | 1.55×10²¹ | 51.10 | 0.102 | 1.320 |
| 600 | 2.97×10²¹ | 2.69×10²¹ | 25.55 | 2.26×10¹⁰ | 1.318 |
| 900 | 3.90×10²¹ | 3.66×10²¹ | 17.03 | 1.51×10¹⁴ | 1.319 |

### Ordering S2

#### The bands

The cell, in Å, is the one relaxed in r²SCAN+rVV10, with 18 atoms. Tensors below are in its Cartesian frame, directions in square brackets are the nearest short multiples of its vectors, within 8°, and k-points are fractions of its reciprocal vectors.

```
    4.7151    -2.7966    -0.0030
    4.7151     2.7966    -0.0030
   -0.1872     0.0000     9.5770
```

The density was found in r²SCAN+U without spin–orbit coupling, in VASP, with plane waves to 500 eV on a 5×5×3 mesh. rVV10, which serves the forces, is left out. U − J is 1.7 eV on Mn d, as fixed by matching HSE06's moment in this compound. The moments were started opposed, as in the lowest of the calculated orders that fit this cell, and the cell ended with 2.0 μB. That state is kept at every temperature. That parts the two spins' edges by 133 meV for holes and 717 meV for electrons. Once heat disorders the moments both spins would count alike, which can double a band's effective density of states and add up to (k/e) ln 2 to the size of its Seebeck coefficient.

VASP printed these iterations, with the energy, its change and the residuals:

```
       N       E                     dE             d eps       ncg     rms          rms(c)
DAV:   1     0.292575540403E+04    0.29258E+04   -0.68415E+04 18054   0.779E+03
DAV:   2     0.727407335788E+03   -0.21983E+04   -0.20145E+04 18425   0.195E+03
DAV:   3    -0.521226994938E+02   -0.77953E+03   -0.73517E+03 18533   0.718E+02
DAV:   4    -0.212677212943E+03   -0.16055E+03   -0.15495E+03 18177   0.363E+02
DAV:   5    -0.239385759562E+03   -0.26709E+02   -0.26124E+02 18588   0.182E+02
DAV:   6    -0.243404037867E+03   -0.40183E+01   -0.39407E+01 18600   0.764E+01    0.564E+01
DAV:   7    -0.175696070690E+03    0.67708E+02   -0.24211E+02 17580   0.123E+02    0.347E+01
DAV:   8    -0.174265129501E+03    0.14309E+01   -0.19200E+01 18462   0.658E+01    0.278E+01
DAV:   9    -0.174993444484E+03   -0.72831E+00   -0.43952E+00 17758   0.317E+01    0.226E+01
DAV:  10    -0.175006510617E+03   -0.13066E-01   -0.70187E+00 16768   0.589E+01    0.113E+01
DAV:  11    -0.175554600860E+03   -0.54809E+00   -0.17309E+00 17880   0.209E+01    0.659E+00
DAV:  12    -0.175604149810E+03   -0.49549E-01   -0.35321E-01 18352   0.960E+00    0.339E+00
DAV:  13    -0.175548014079E+03    0.56136E-01   -0.17796E-01 17352   0.986E+00    0.190E+00
DAV:  14    -0.175547251715E+03    0.76236E-03   -0.72090E-02 18448   0.386E+00    0.557E-01
DAV:  15    -0.175548579817E+03   -0.13281E-02   -0.10917E-02 18136   0.186E+00    0.634E-01
DAV:  16    -0.175548300870E+03    0.27895E-03   -0.49294E-03 17472   0.150E+00    0.116E-01
DAV:  17    -0.175548163368E+03    0.13750E-03   -0.11890E-03 16072   0.538E-01    0.553E-02
DAV:  18    -0.175548127221E+03    0.36147E-04   -0.11631E-04  8784   0.219E-01    0.379E-02
DAV:  19    -0.175548132663E+03   -0.54414E-05   -0.44089E-05  7264   0.148E-01    0.274E-02
DAV:  20    -0.175548151720E+03   -0.19057E-04   -0.34449E-05  7032   0.131E-01    0.893E-03
DAV:  21    -0.175548179551E+03   -0.27831E-04   -0.21350E-05  7016   0.115E-01    0.109E-02
DAV:  22    -0.175548175412E+03    0.41388E-05   -0.16202E-05  6952   0.987E-02    0.261E-03
DAV:  23    -0.175548165798E+03    0.96143E-05   -0.13405E-05  6816   0.774E-02    0.410E-03
DAV:  24    -0.175548161541E+03    0.42564E-05   -0.10614E-05  6416   0.786E-02    0.216E-03
DAV:  25    -0.175548153271E+03    0.82706E-05   -0.92281E-06  6424   0.619E-02    0.229E-03
DAV:  26    -0.175548147565E+03    0.57059E-05   -0.75652E-06  6184   0.637E-02    0.982E-04
DAV:  27    -0.175548152606E+03   -0.50411E-05   -0.61252E-06  6136   0.539E-02    0.210E-03
DAV:  28    -0.175548152504E+03    0.10225E-06   -0.53054E-06  6032   0.516E-02
   1 F= -.17554815E+03 E0= -.17554815E+03  d E =-.229022E-93  mag=     2.0000
```

Transport needs the bands' slopes within a few kT of each edge, which a uniform mesh smooths over where a valley is narrow. So the levels were found on an 8×8×4 mesh. No band bends sharply enough near an edge to need a finer spacing there. The mesh has 78 distinct k-points. 12 valence and 4 conduction levels come within 1.2 eV of the edges, and BoltzTraP2 fitted each by a Fourier series that reaches 71 Å in real space.

These are the levels in eV that VASP returned at those k-points, beginning with the nearest to either edge. V1 is the highest valence level and C1 the lowest conduction level.

| k | V3 | V2 | V1 | C1 | C2 | C3 |
| --- | --- | --- | --- | --- | --- | --- |
| (0, 0.5, 0.5) | 0.1443 | 0.2995 | 0.4324 | 3.0686 | 3.1414 | 5.0487 |
| (0.375, −0.375, 0) | 0.1225 | 0.3188 | 0.4517 | 3.0968 | 3.1187 | 5.1663 |
| (0, 0.5, 0.25) | 0.1451 | 0.2994 | 0.4325 | 3.0695 | 3.1414 | 5.0407 |
| (0.5, 0.5, 0.5) | 0.1381 | 0.3179 | 0.4510 | 3.0885 | 3.1502 | 4.9921 |
| (0.5, 0.5, 0.25) | 0.1407 | 0.3181 | 0.4509 | 3.0880 | 3.1506 | 5.0034 |
| (0.375, −0.375, 0.25) | 0.1214 | 0.3179 | 0.4507 | 3.0969 | 3.1184 | 5.1292 |
| (0.5, 0.5, 0) | 0.1432 | 0.3182 | 0.4507 | 3.0869 | 3.1508 | 5.0171 |
| (0, 0.5, 0) | 0.1459 | 0.2994 | 0.4326 | 3.0704 | 3.1414 | 5.0323 |
| (0.375, −0.375, 0.5) | 0.1202 | 0.3172 | 0.4500 | 3.0969 | 3.1182 | 5.1015 |
| (0.375, 0.5, 0) | 0.1431 | 0.3170 | 0.4496 | 3.0930 | 3.1412 | 5.0097 |
| (0.375, 0.5, 0.25) | 0.1408 | 0.3165 | 0.4492 | 3.0940 | 3.1406 | 5.0064 |
| (0.375, 0.5, 0.5) | 0.1388 | 0.3161 | 0.4491 | 3.0943 | 3.1404 | 4.9986 |
| (0.375, 0.5, −0.25) | 0.1410 | 0.3163 | 0.4491 | 3.0933 | 3.1408 | 5.0013 |
| (0.125, −0.375, 0.5) | 0.1422 | 0.3014 | 0.4344 | 3.0717 | 3.1383 | 5.0445 |
| (0.125, −0.375, 0.25) | 0.1428 | 0.3015 | 0.4347 | 3.0725 | 3.1381 | 5.0329 |
| (0.125, −0.375, −0.25) | 0.1425 | 0.3017 | 0.4348 | 3.0729 | 3.1380 | 5.0325 |
| (0.125, −0.375, 0) | 0.1431 | 0.3018 | 0.4352 | 3.0738 | 3.1380 | 5.0208 |
| (0.25, −0.375, 0) | 0.1207 | 0.3133 | 0.4466 | 3.0817 | 3.1246 | 5.1704 |
| (0.25, −0.375, −0.25) | 0.1204 | 0.3127 | 0.4458 | 3.0808 | 3.1247 | 5.1418 |
| (0.25, −0.375, 0.25) | 0.1204 | 0.3125 | 0.4456 | 3.0807 | 3.1250 | 5.1442 |
| (0.25, −0.25, 0.5) | 0.1401 | 0.3032 | 0.4362 | 3.0750 | 3.1347 | 5.0403 |
| (0.25, −0.375, 0.5) | 0.1201 | 0.3120 | 0.4448 | 3.0797 | 3.1252 | 5.1214 |
| (0.25, 0.5, 0) | 0.1430 | 0.3117 | 0.4445 | 3.0977 | 3.1273 | 5.0059 |
| (0.25, −0.25, 0.25) | 0.1403 | 0.3036 | 0.4369 | 3.0762 | 3.1343 | 5.0250 |
| (0.375, 0.375, 0.5) | 0.1656 | 0.3107 | 0.4440 | 3.0973 | 3.1544 | 4.8684 |
| (0.375, 0.375, 0.25) | 0.1679 | 0.3111 | 0.4439 | 3.0973 | 3.1544 | 4.8366 |
| (0.375, 0.375, −0.25) | 0.1683 | 0.3109 | 0.4439 | 3.0963 | 3.1550 | 4.8230 |
| (0.25, 0.5, 0.25) | 0.1415 | 0.3108 | 0.4438 | 3.0976 | 3.1269 | 5.0156 |
| (0.25, 0.5, −0.25) | 0.1420 | 0.3111 | 0.4438 | 3.0974 | 3.1270 | 5.0074 |
| (0.375, 0.375, 0) | 0.1705 | 0.3112 | 0.4436 | 3.0965 | 3.1549 | 4.7947 |
| (0.25, 0.5, 0.5) | 0.1407 | 0.3104 | 0.4432 | 3.0974 | 3.1267 | 5.0166 |
| (0.25, −0.25, 0) | 0.1402 | 0.3041 | 0.4376 | 3.0775 | 3.1340 | 5.0095 |
| (0.125, 0.5, 0.5) | 0.1430 | 0.3031 | 0.4360 | 3.0781 | 3.1358 | 5.0384 |
| (0.125, 0.5, 0.25) | 0.1435 | 0.3030 | 0.4361 | 3.0790 | 3.1357 | 5.0325 |
| (0.125, 0.5, −0.25) | 0.1440 | 0.3035 | 0.4364 | 3.0790 | 3.1355 | 5.0266 |
| (0.125, 0.5, 0) | 0.1445 | 0.3035 | 0.4366 | 3.0797 | 3.1354 | 5.0206 |
| (0, 0.375, 0.5) | 0.1751 | 0.2923 | 0.4252 | 3.0833 | 3.1425 | 4.9117 |
| (0, 0.375, −0.25) | 0.1765 | 0.2924 | 0.4252 | 3.0842 | 3.1424 | 4.8510 |
| (0, 0.375, 0.25) | 0.1756 | 0.2921 | 0.4251 | 3.0844 | 3.1427 | 4.8582 |
| (0.25, 0.375, 0) | 0.1925 | 0.3033 | 0.4357 | 3.1072 | 3.1491 | 4.6504 |
| (0.25, 0.375, 0.25) | 0.1904 | 0.3028 | 0.4356 | 3.1078 | 3.1485 | 4.7205 |
| (0.25, 0.375, 0.5) | 0.1889 | 0.3024 | 0.4356 | 3.1073 | 3.1486 | 4.7869 |
| (0.25, 0.375, −0.25) | 0.1910 | 0.3028 | 0.4356 | 3.1068 | 3.1491 | 4.7013 |
| (0, 0.375, 0) | 0.1770 | 0.2922 | 0.4252 | 3.0853 | 3.1425 | 4.8069 |
| (0.125, −0.25, 0.5) | 0.1967 | 0.2867 | 0.4197 | 3.0914 | 3.1426 | 4.8181 |
| (0.125, −0.25, 0.25) | 0.1974 | 0.2868 | 0.4200 | 3.0927 | 3.1426 | 4.7254 |
| (0.125, −0.25, −0.25) | 0.1967 | 0.2868 | 0.4201 | 3.0927 | 3.1425 | 4.7286 |
| (0.25, 0.25, 0.5) | 0.2411 | 0.2931 | 0.4268 | 3.1159 | 3.1645 | 4.5688 |
| (0.25, 0.25, −0.25) | 0.2431 | 0.2935 | 0.4267 | 3.1157 | 3.1648 | 4.4169 |
| (0.125, −0.25, 0) | 0.1975 | 0.2870 | 0.4202 | 3.0940 | 3.1425 | 4.6585 |
| (0.125, 0.375, 0) | 0.1972 | 0.2940 | 0.4265 | 3.1059 | 3.1401 | 4.6557 |
| (0.25, 0.25, 0.25) | 0.2428 | 0.2937 | 0.4265 | 3.1171 | 3.1642 | 4.4439 |
| (0.125, 0.375, −0.25) | 0.1964 | 0.2938 | 0.4264 | 3.1054 | 3.1398 | 4.7124 |
| (0.125, 0.375, 0.25) | 0.1955 | 0.2933 | 0.4262 | 3.1056 | 3.1401 | 4.7284 |
| (0.125, 0.375, 0.5) | 0.1948 | 0.2933 | 0.4262 | 3.1050 | 3.1399 | 4.8042 |
| (0.25, 0.25, 0) | 0.2445 | 0.2937 | 0.4261 | 3.1163 | 3.1643 | 4.3361 |
| (0.125, 0.25, 0.5) | 0.2716 | 0.2813 | 0.4148 | 3.1248 | 3.1585 | 4.4888 |
| (0.125, 0.25, −0.25) | 0.2729 | 0.2816 | 0.4144 | 3.1247 | 3.1585 | 4.3114 |
| (0.125, 0.25, 0.25) | 0.2723 | 0.2814 | 0.4142 | 3.1253 | 3.1582 | 4.3356 |
| (0.125, 0.25, 0) | 0.2738 | 0.2818 | 0.4140 | 3.1254 | 3.1585 | 4.2173 |
| (0.125, 0.125, 0.5) | 0.2751 | 0.3280 | 0.4092 | 3.1306 | 3.1741 | 4.2779 |
| (0.125, 0.125, −0.25) | 0.2754 | 0.3285 | 0.4088 | 3.1300 | 3.1742 | 4.0545 |
| (0.125, 0.125, 0.25) | 0.2754 | 0.3285 | 0.4085 | 3.1307 | 3.1738 | 4.0771 |
| (0.125, 0.125, 0) | 0.2756 | 0.3291 | 0.4079 | 3.1305 | 3.1739 | 3.9394 |
| (0, 0.25, 0.5) | 0.2563 | 0.2748 | 0.4077 | 3.1182 | 3.1454 | 4.5903 |
| (0, 0.25, 0.25) | 0.2565 | 0.2746 | 0.4076 | 3.1190 | 3.1459 | 4.4482 |
| (0, 0.25, −0.25) | 0.2574 | 0.2749 | 0.4075 | 3.1191 | 3.1452 | 4.4347 |
| (0, 0.25, 0) | 0.2577 | 0.2747 | 0.4073 | 3.1198 | 3.1455 | 4.3433 |
| (0, 0, 0.5) | 0.2675 | 0.3669 | 0.4018 | 3.1349 | 3.1783 | 4.1608 |
| (0, 0, 0.25) | 0.2678 | 0.3670 | 0.4012 | 3.1340 | 3.1780 | 3.9225 |
| (0, 0, 0) | 0.2681 | 0.3670 | 0.4004 | 3.1328 | 3.1777 | 3.7858 |
| (0.125, −0.125, 0.5) | 0.2657 | 0.2843 | 0.3989 | 3.1260 | 3.1447 | 4.5028 |
| (0.125, −0.125, 0) | 0.2657 | 0.2846 | 0.3988 | 3.1281 | 3.1446 | 4.2218 |
| (0.125, −0.125, 0.25) | 0.2656 | 0.2844 | 0.3987 | 3.1270 | 3.1445 | 4.3305 |
| (0, 0.125, 0.5) | 0.2595 | 0.3431 | 0.3931 | 3.1357 | 3.1635 | 4.2840 |
| (0, 0.125, 0.25) | 0.2595 | 0.3433 | 0.3927 | 3.1357 | 3.1636 | 4.0746 |
| (0, 0.125, −0.25) | 0.2597 | 0.3435 | 0.3926 | 3.1356 | 3.1633 | 4.0634 |
| (0, 0.125, 0) | 0.2597 | 0.3437 | 0.3921 | 3.1356 | 3.1636 | 3.9417 |

BoltzTraP2 returned 0.4519 eV for the valence band's top and 3.0686 eV for the conduction band's bottom. Their difference is a gap of 2.617 eV, against 1.964 eV in the run that relaxed the cell, which had rVV10 and other settings, and no Hubbard term. The gap is left as it is, with no hybrid's correction.

A series can swing between its points, so 40 further k-points beside the edges were calculated and kept out of the fit:

| k | V1 calculated | V1 fitted | C1 calculated | C1 fitted |
| --- | --- | --- | --- | --- |
| (0.005, −0.491, −0.007) | 0.4326 | 0.4326 | 3.0705 | 3.0704 |
| (−0.014, −0.494, 0.039) | 0.4326 | 0.4326 | 3.0707 | 3.0706 |
| (0.035, 0.476, 0.024) | 0.4322 | 0.4323 | 3.0729 | 3.0727 |
| (−0.028, 0.456, 0.102) | 0.4323 | 0.4324 | 3.0710 | 3.0710 |
| (0.005, −0.491, 0.243) | 0.4325 | 0.4325 | 3.0696 | 3.0696 |
| (−0.014, −0.494, 0.289) | 0.4325 | 0.4325 | 3.0696 | 3.0695 |
| (0.035, 0.476, 0.274) | 0.4321 | 0.4321 | 3.0718 | 3.0718 |
| (−0.028, 0.456, 0.352) | 0.4322 | 0.4322 | 3.0697 | 3.0697 |
| (0.005, −0.491, 0.493) | 0.4324 | 0.4324 | 3.0686 | 3.0686 |
| (−0.014, −0.494, −0.461) | 0.4324 | 0.4324 | 3.0689 | 3.0689 |
| (0.035, 0.476, −0.476) | 0.4321 | 0.4321 | 3.0711 | 3.0709 |
| (−0.028, 0.456, −0.398) | 0.4322 | 0.4322 | 3.0695 | 3.0694 |
| (0.13, −0.366, 0.243) | 0.4346 | 0.4346 | 3.0730 | 3.0730 |
| (0.111, −0.369, 0.289) | 0.4327 | 0.4328 | 3.0732 | 3.0731 |
| (0.16, −0.399, 0.274) | 0.4390 | 0.4390 | 3.0730 | 3.0730 |
| (0.097, −0.419, 0.352) | 0.4344 | 0.4346 | 3.0703 | 3.0703 |
| (0.13, −0.366, 0.493) | 0.4343 | 0.4342 | 3.0721 | 3.0721 |
| (0.111, −0.369, −0.461) | 0.4326 | 0.4326 | 3.0727 | 3.0726 |
| (0.16, −0.399, −0.476) | 0.4387 | 0.4387 | 3.0724 | 3.0723 |
| (0.097, −0.419, −0.398) | 0.4345 | 0.4346 | 3.0702 | 3.0703 |
| (0.38, −0.366, −0.007) | 0.4516 | 0.4516 | 3.0967 | 3.0966 |
| (0.361, −0.369, 0.039) | 0.4515 | 0.4514 | 3.0959 | 3.0955 |
| (0.41, −0.399, 0.024) | 0.4518 | 0.4519 | 3.0951 | 3.0961 |
| (0.347, −0.419, 0.102) | 0.4510 | 0.4509 | 3.0970 | 3.0972 |
| (0.38, −0.366, 0.243) | 0.4508 | 0.4507 | 3.0967 | 3.0967 |
| (0.361, −0.369, 0.289) | 0.4502 | 0.4502 | 3.0956 | 3.0954 |
| (0.41, −0.399, 0.274) | 0.4510 | 0.4510 | 3.0957 | 3.0966 |
| (0.347, −0.419, 0.352) | 0.4500 | 0.4498 | 3.0975 | 3.0974 |
| (−0.495, −0.491, −0.007) | 0.4506 | 0.4507 | 3.0870 | 3.0869 |
| (0.486, −0.494, 0.039) | 0.4507 | 0.4507 | 3.0872 | 3.0870 |
| (−0.465, 0.476, 0.024) | 0.4509 | 0.4510 | 3.0880 | 3.0878 |
| (0.472, 0.456, 0.102) | 0.4502 | 0.4502 | 3.0882 | 3.0880 |
| (−0.495, −0.491, 0.243) | 0.4509 | 0.4509 | 3.0879 | 3.0879 |
| (0.486, −0.494, 0.289) | 0.4509 | 0.4509 | 3.0883 | 3.0883 |
| (−0.465, 0.476, 0.274) | 0.4510 | 0.4509 | 3.0890 | 3.0889 |
| (0.472, 0.456, 0.352) | 0.4504 | 0.4504 | 3.0894 | 3.0892 |
| (−0.495, −0.491, 0.493) | 0.4509 | 0.4510 | 3.0885 | 3.0885 |
| (0.486, −0.494, −0.461) | 0.4510 | 0.4510 | 3.0886 | 3.0886 |
| (−0.465, 0.476, −0.476) | 0.4510 | 0.4510 | 3.0894 | 3.0894 |
| (0.472, 0.456, −0.398) | 0.4503 | 0.4504 | 3.0890 | 3.0890 |

Over all the bands, weighted by how near each level is to its edge, the root mean square miss is 0.2 meV. The series doesn't overshoot the calculated edges.

#### Valleys and band edges

A valley is a minimum of a band's distance from the gap. Minima with a barrier of under 15 meV between them count as one valley, which is placed at a point of symmetry if it holds one, and its depth is that of its lowest point. These lie within 0.3 eV of their edge. Copies are those that symmetry makes, less any that are joined in that way, and more copies or bands hold more carriers at the same energy. Each band here holds one electron to a cell, since the two spins are counted apart.

| Carriers | k | Depth (eV) | Copies | Bands |
| --- | --- | --- | --- | --- |
| holes | (0.5, 0.5, 0.5) | 0.000 | 1 | 1 |
| holes | (0, 0, 0) | 0.085 | 1 | 1 |
| holes | (0.5, 0.5, 0) | 0.133 | 1 | 1 |
| holes | (0, 0, 0.5) | 0.217 | 1 | 1 |
| electrons | (0, 0.5, 0.5) | 0.000 | 1 | 1 |
| electrons | (−0.357, 0.357, 0.5) | 0.048 | 2 | 1 |

The highest valence band is 0.06 eV wide among the calculated points, and the lowest conduction band 0.07 eV.

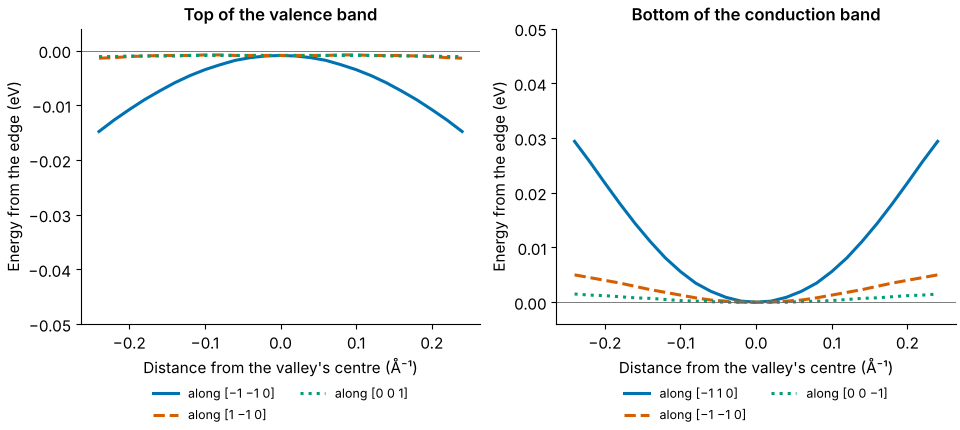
The interpolated bands of state S2 of MnSnOF6 (S3) near each edge, in r²SCAN+U, along the three principal axes of that side's conductivity. Thick lines are the band at the edge, and thin ones any of the next three that come into view. The two panels have their own scales.

The band at the holes' edge, in eV from that edge, through k = (0.5, 0.5, 0.5):

| Distance (Å⁻¹) | Along [−1 −1 0] | Along [1 −1 0] | Along [0 0 1] |
| --- | --- | --- | --- |
| −0.24 | −0.0148 | −0.0014 | −0.0011 |
| −0.22 | −0.0127 | −0.0013 | −0.0011 |
| −0.20 | −0.0108 | −0.0011 | −0.0010 |
| −0.18 | −0.0090 | −0.0010 | −0.0010 |
| −0.16 | −0.0074 | −0.0009 | −0.0010 |
| −0.14 | −0.0059 | −0.0009 | −0.0010 |
| −0.12 | −0.0046 | −0.0009 | −0.0009 |
| −0.10 | −0.0035 | −0.0008 | −0.0009 |
| −0.08 | −0.0026 | −0.0008 | −0.0009 |
| −0.06 | −0.0018 | −0.0009 | −0.0009 |
| −0.04 | −0.0013 | −0.0009 | −0.0009 |
| −0.02 | −0.0010 | −0.0009 | −0.0009 |
| 0.00 | −0.0009 | −0.0009 | −0.0009 |
| 0.02 | −0.0010 | −0.0009 | −0.0009 |
| 0.04 | −0.0013 | −0.0009 | −0.0009 |
| 0.06 | −0.0018 | −0.0009 | −0.0009 |
| 0.08 | −0.0026 | −0.0008 | −0.0009 |
| 0.10 | −0.0035 | −0.0008 | −0.0009 |
| 0.12 | −0.0046 | −0.0009 | −0.0009 |
| 0.14 | −0.0059 | −0.0009 | −0.0010 |
| 0.16 | −0.0074 | −0.0009 | −0.0010 |
| 0.18 | −0.0090 | −0.0010 | −0.0010 |
| 0.20 | −0.0108 | −0.0011 | −0.0010 |
| 0.22 | −0.0127 | −0.0013 | −0.0011 |
| 0.24 | −0.0148 | −0.0014 | −0.0011 |

Its rise is its mean move away from the gap at ±0.04 Å⁻¹, and a parabola has m/mₑ = 3.81 eV Å² × k² over that rise. These masses are the fitted series' at this one point, and the next section's average over all the warm carriers.

| Along | Rise (meV) | Mass (mₑ) |
| --- | --- | --- |
| [−1 −1 0] | 0.40 | 15 |
| [1 −1 0] | 0.00 | flat |
| [0 0 1] | 0.00 | flat |

The band at the electrons' edge, in eV from that edge, through k = (0, 0.5, 0.5):

| Distance (Å⁻¹) | Along [−1 1 0] | Along [−1 −1 0] | Along [0 0 −1] |
| --- | --- | --- | --- |
| −0.24 | 0.0294 | 0.0050 | 0.0015 |
| −0.22 | 0.0257 | 0.0045 | 0.0013 |
| −0.20 | 0.0218 | 0.0040 | 0.0012 |
| −0.18 | 0.0180 | 0.0035 | 0.0010 |
| −0.16 | 0.0144 | 0.0029 | 0.0008 |
| −0.14 | 0.0111 | 0.0023 | 0.0007 |
| −0.12 | 0.0081 | 0.0018 | 0.0005 |
| −0.10 | 0.0056 | 0.0013 | 0.0003 |
| −0.08 | 0.0035 | 0.0008 | 0.0002 |
| −0.06 | 0.0020 | 0.0004 | 0.0001 |
| −0.04 | 0.0009 | 0.0002 | 0.0000 |
| −0.02 | 0.0002 | 0.0000 | 0.0000 |
| 0.00 | 0.0000 | 0.0000 | 0.0000 |
| 0.02 | 0.0002 | 0.0000 | 0.0000 |
| 0.04 | 0.0009 | 0.0002 | 0.0000 |
| 0.06 | 0.0020 | 0.0004 | 0.0001 |
| 0.08 | 0.0035 | 0.0008 | 0.0002 |
| 0.10 | 0.0056 | 0.0013 | 0.0003 |
| 0.12 | 0.0081 | 0.0018 | 0.0005 |
| 0.14 | 0.0111 | 0.0023 | 0.0007 |
| 0.16 | 0.0144 | 0.0029 | 0.0008 |
| 0.18 | 0.0180 | 0.0035 | 0.0010 |
| 0.20 | 0.0218 | 0.0040 | 0.0012 |
| 0.22 | 0.0257 | 0.0045 | 0.0013 |
| 0.24 | 0.0294 | 0.0050 | 0.0015 |

Its rises and masses are found in the same way.

| Along | Rise (meV) | Mass (mₑ) |
| --- | --- | --- |
| [−1 1 0] | 0.90 | 6.8 |
| [−1 −1 0] | 0.20 | flat |
| [0 0 −1] | 0.00 | flat |

#### Effective masses

The mass that counts for conduction averages over every valley and band that the carriers occupy. With one time τ between collisions, σ = ne²τ/m, so the calculated σ/τ and n give the tensor 1/m without any knowledge of τ.

For holes at 300 K, BoltzTraP2 returned these densities and conductivities, with σ/τ in 10¹⁶ S/(m s):

| Fermi level into the band (eV) | Holes per cm³ | xx | xy | xz | yy | yz | zz |
| --- | --- | --- | --- | --- | --- | --- | --- |
| −0.310 | 1.17×10¹⁶ | 0.0008 | 0.0000 | 0.0000 | 0.0004 | 0.0000 | 0.0000 |
| −0.290 | 2.53×10¹⁶ | 0.0018 | 0.0000 | 0.0000 | 0.0009 | 0.0000 | 0.0000 |
| −0.270 | 5.48×10¹⁶ | 0.0040 | 0.0000 | 0.0000 | 0.0020 | 0.0000 | 0.0000 |
| −0.250 | 1.19×10¹⁷ | 0.0086 | 0.0000 | 0.0000 | 0.0043 | 0.0000 | 0.0000 |
| −0.230 | 2.58×10¹⁷ | 0.0186 | 0.0000 | 0.0000 | 0.0092 | 0.0000 | 0.0000 |
| −0.210 | 5.58×10¹⁷ | 0.0404 | 0.0000 | 0.0000 | 0.0200 | 0.0000 | 0.0001 |
| −0.190 | 1.21×10¹⁸ | 0.0874 | 0.0000 | −0.0001 | 0.0434 | 0.0000 | 0.0002 |
| −0.170 | 2.62×10¹⁸ | 0.1894 | 0.0000 | −0.0002 | 0.0940 | 0.0000 | 0.0004 |
| −0.150 | 5.68×10¹⁸ | 0.4099 | 0.0000 | −0.0004 | 0.2036 | 0.0000 | 0.0009 |
| −0.130 | 1.23×10¹⁹ | 0.8857 | 0.0000 | −0.0008 | 0.4403 | 0.0000 | 0.0020 |
| −0.110 | 2.65×10¹⁹ | 1.9066 | 0.0000 | −0.0017 | 0.9492 | 0.0000 | 0.0043 |
| −0.090 | 5.69×10¹⁹ | 4.0717 | 0.0000 | −0.0036 | 2.0334 | 0.0000 | 0.0091 |

Between those rows, the 1.0×10¹⁷ holes per cm³ of a net doping of 10¹⁷ have this σ/τ, in the same unit:

```
    0.007229     0.000000    -0.000006
    0.000000     0.003589     0.000000
   -0.000006     0.000000     0.000016
```

Dividing by ne²/mₑ = 0.2818, also in that unit, gives 1/m in 1/mₑ:

```
    0.02566     0.00000    -0.00002
    0.00000     0.01274     0.00000
   -0.00002     0.00000     0.00006
```

Its principal masses are over 30 along [1 1 0], over 30 along [−1 1 0] and over 30 along [0 0 1]. The conductivity mass of grains side by side is their harmonic mean, 78.0 mₑ, which says only that the band is flat and its carriers are localised. The Fermi level lies 0.254 eV from the edge, inside the gap, where one parabolic band of free electrons would hold 1.33×10¹⁵ per cm³. The density-of-states mass is therefore (1.00×10¹⁷/1.33×10¹⁵)^(2/3) = 17.8 mₑ.

With four different tenths of the k-points left out of the fit, though never the two at the edges, the conductivity mass is 78.52, 77.88, 77.97 and 77.80. Its largest change, 0.50 mₑ, is taken as the error from the sampling.

For electrons at 300 K, BoltzTraP2 returned these densities and conductivities, with σ/τ in 10¹⁶ S/(m s):

| Fermi level into the band (eV) | Electrons per cm³ | xx | xy | xz | yy | yz | zz |
| --- | --- | --- | --- | --- | --- | --- | --- |
| −0.307 | 1.23×10¹⁶ | 0.0004 | 0.0000 | 0.0000 | 0.0019 | 0.0000 | 0.0000 |
| −0.287 | 2.67×10¹⁶ | 0.0008 | 0.0000 | 0.0000 | 0.0042 | 0.0000 | 0.0000 |
| −0.267 | 5.79×10¹⁶ | 0.0017 | 0.0000 | 0.0000 | 0.0091 | 0.0000 | 0.0000 |
| −0.247 | 1.25×10¹⁷ | 0.0037 | 0.0000 | 0.0000 | 0.0197 | 0.0000 | 0.0001 |
| −0.227 | 2.72×10¹⁷ | 0.0080 | 0.0000 | 0.0000 | 0.0427 | 0.0000 | 0.0001 |
| −0.207 | 5.89×10¹⁷ | 0.0174 | 0.0000 | 0.0000 | 0.0924 | 0.0000 | 0.0003 |
| −0.187 | 1.28×10¹⁸ | 0.0377 | 0.0000 | −0.0001 | 0.2003 | 0.0000 | 0.0006 |
| −0.167 | 2.77×10¹⁸ | 0.0818 | 0.0000 | −0.0002 | 0.4339 | 0.0000 | 0.0013 |
| −0.147 | 5.99×10¹⁸ | 0.1771 | 0.0000 | −0.0003 | 0.9390 | 0.0000 | 0.0028 |
| −0.127 | 1.30×10¹⁹ | 0.3829 | 0.0000 | −0.0007 | 2.0284 | 0.0000 | 0.0060 |
| −0.107 | 2.80×10¹⁹ | 0.8259 | 0.0000 | −0.0016 | 4.3640 | 0.0000 | 0.0128 |
| −0.087 | 6.01×10¹⁹ | 1.7712 | 0.0000 | −0.0035 | 9.3083 | 0.0000 | 0.0271 |

Between those rows, the 1.0×10¹⁷ electrons per cm³ of a net doping of 10¹⁷ have this σ/τ, in the same unit:

```
    0.002956     0.000000    -0.000006
    0.000000     0.015689     0.000000
   -0.000006     0.000000     0.000046
```

Dividing by ne²/mₑ = 0.2818, also in that unit, gives 1/m in 1/mₑ:

```
    0.01049     0.00000    -0.00002
    0.00000     0.05568     0.00000
   -0.00002     0.00000     0.00016
```

Its principal masses are 18 along [−1 1 0], over 30 along [1 1 0] and over 30 along [0 0 1]. The conductivity mass of grains side by side is their harmonic mean, 45.2 mₑ, which says only that the band is flat and its carriers are localised. The Fermi level lies 0.253 eV from the edge, inside the gap, where one parabolic band of free electrons would hold 1.43×10¹⁵ per cm³. The density-of-states mass is therefore (1.00×10¹⁷/1.43×10¹⁵)^(2/3) = 16.9 mₑ.

With four different tenths of the k-points left out of the fit, though never the two at the edges, the conductivity mass is 45.18, 45.40, 45.37 and 45.44. Its largest change, 0.21 mₑ, is taken as the error from the sampling. BoltzTraP2's four fits and sums, for both carriers, took 22 s on 4 CPUs (AMD EPYC).

Hotter carriers reach further from the edge, where a band is no longer a parabola and other valleys begin:

| Carriers | T (K) | Lightest | Middle | Heaviest | Conductivity mass | Density-of-states mass |
| --- | --- | --- | --- | --- | --- | --- |
| holes | 300 | over 30 | over 30 | over 30 | over 30 | 17.8 |
| holes | 600 | over 30 | over 30 | over 30 | over 30 | 11.8 |
| holes | 900 | over 30 | over 30 | over 30 | over 30 | 9.45 |
| electrons | 300 | 18.0 | over 30 | over 30 | over 30 | 16.9 |
| electrons | 600 | over 30 | over 30 | over 30 | over 30 | 12.8 |
| electrons | 900 | over 30 | over 30 | over 30 | over 30 | 10.2 |

#### The undoped crystal

A band holds carriers as N = 2(m kT/2πħ²)^(3/2) levels at its edge would, with m the density-of-states mass above. Heat then excites nᵢ = √(N_c N_v) exp(−E_g/2kT) of each kind. The gap is 2.617 eV, as these bands have it, and is kept at its value for atoms at rest.

| T (K) | N_c (per cm³) | N_v (per cm³) | E_g/2kT | nᵢ (per cm³) | Fermi level above the valence top (eV) |
| --- | --- | --- | --- | --- | --- |
| 300 | 1.75×10²¹ | 1.88×10²¹ | 50.61 | 0.190 | 1.309 |
| 600 | 3.25×10²¹ | 2.90×10²¹ | 25.30 | 3.14×10¹⁰ | 1.305 |
| 900 | 4.23×10²¹ | 3.79×10²¹ | 16.87 | 1.89×10¹⁴ | 1.304 |

#### Limits

A mass's error bar is its largest change when a tenth of the k-points is left out of the fit. That covers the sampling alone, and not the functional or the model. U − J is 1.7 eV on Mn d, as fixed by matching HSE06's moment in this compound. For S3: The moments were started opposed, as in the lowest of the calculated orders that fit this cell, and the cell ended with 2.0 μB. That state is kept at every temperature. That parts the two spins' edges by 128 meV for holes and 668 meV for electrons. For S2: The moments were started opposed, as in the lowest of the calculated orders that fit this cell, and the cell ended with 2.0 μB. That state is kept at every temperature. That parts the two spins' edges by 133 meV for holes and 717 meV for electrons. Once heat disorders the moments both spins would count alike, which can double a band's effective density of states and add up to (k/e) ln 2 to the size of its Seebeck coefficient. Any open shell's filling is the one in which the run settled, and wasn't compared with others. No Boltzmann mobility is given. Moments that heat has disordered would scatter the carriers and change their bands, which this calculation leaves out. Whether the crystal can be doped is a question for its defects.

## The gap against temperature of MnSnOF6 in polymorph S3

Structure: S2 (Cm), 18 atoms
Spins: collinear, with opposed sublattices (O↑, O↑, Mn↓, Mn↑), held fully ordered at every temperature; U − J: Mn 1.7 eV, from the calculation of the Hubbard U

Atoms move even at 0 K, and that moves the band edges. The shift is found here by freezing the motion. In a supercell every phonon is given its root mean square amplitude at a temperature, with a random sign, and DFT gives the levels of that one arrangement. Each pattern of signs is calculated forward and reversed, which cancels every term that is odd in the displacements, and several patterns show how much is left of the cross terms between modes. The same signs serve at every temperature. Freezing the atoms is sound between levels that lie far more than a phonon's energy apart, and is rough for closer ones.

The levels are from VASP with r²SCAN+rVV10+U at a cutoff of 500 eV. The density is summed at the one wave vector (¼, ¼, ¼) of the supercell, which can split degenerate levels a little, and the wave vectors of the band edges are added with no weight. The weighted point alone sets the Fermi level, so the occupations that VASP prints at the others mean nothing, and the edges are found by counting bands. Only differences from the same supercell at rest are used. A single edge's shift is measured from the cell's mean electrostatic potential, and only the gap's is free of that reference.

### The magnetic state

The crystal's own cell was first run in r²SCAN+rVV10+U with its moment free, at 600 eV and on a 5×5×3 mesh. VASP's last line, and its levels at the edges, were:

```
   1 F= -.17020461E+03 E0= -.17020461E+03  d E =-.988986E-18  mag=     1.9999
 spin component 1
 k-point     9 :      -0.4000    0.4000    0.0000
  band No.  band energies     occupation
     77       0.1263      1.00000
     78       0.4501      1.00000
     79       5.1044      0.00000
     80       5.4016      0.00000
 spin component 2
 k-point    17 :      -0.4000    0.2000    0.3333
  band No.  band energies     occupation
     75      -0.0023      1.00000
     76       0.3119      1.00000
     77       3.0739      0.00000
     78       3.1270      0.00000
```

The moments within the atoms' spheres, in μB, are +0.58 on O, +0.57 on O, −4.27 on Mn and +4.28 on Mn, and the gap is 2.624 eV. Every supercell is held at this cell's net moment, 2 μB for each cell in it, and takes these edges' wave vectors. The supercells' energies can't be compared with this one, as their cutoff and wave vectors differ.

### The supercells and their phonons

A displaced supercell samples only the phonons whose waves fit it, so it should be wide in every direction. Among the multiples of the cell of its size, the roundest was taken, and a smaller one to show how much the size matters.

| Supercell | Atoms | Rows, in the cell's vectors | Lengths (Å) | Volume (Å³) |
| --- | --- | --- | --- | --- |
| Main | 72 | 2 0 0; 0 2 0; −1 1 1 | 10.96, 10.96, 11.09 | 1010 |
| Small | 36 | 1 −1 0; 1 1 0; 0 0 1 | 5.59, 9.43, 9.58 | 505 |

The phonons come from PET-MAD, a potential learned from r²SCAN, which is the one meant here unless another is named, by displacements of 0.02 Å at DFT's lattice. Relaxed in it, the atoms moved by up to 1.05 Å, to another structure, so its curvatures were taken at DFT's own positions, where its forces reach 1.27 eV/Å. The main supercell has 213 modes besides the translations, of which 14 lie under 0.25 THz or are imaginary and are given no amplitude. Their frequencies in THz are:

```
7.32i 7.23i 6.58i 6.52i 5.45i 5.38i 5.02i 4.96i 3.24i 2.65i 2.24i 2.22i 1.74i 1.70i 0.82 1.43
1.46 1.51 1.80 1.81 1.83 1.87 2.00 2.09 2.32 2.34 2.37 2.45 2.46 2.48 2.63 2.63
2.68 2.75 2.92 2.96 2.98 3.00 3.02 3.06 3.08 3.08 3.12 3.19 3.20 3.26 3.45 3.46
3.52 3.53 3.53 3.55 3.59 3.59 3.67 3.69 3.72 3.83 3.86 3.90 3.90 3.98 4.09 4.12
4.17 4.29 4.32 4.43 4.44 4.44 4.46 4.46 4.61 4.70 4.74 4.75 4.78 4.79 4.79 4.82
4.86 4.90 5.03 5.03 5.10 5.12 5.21 5.32 5.34 5.40 5.40 5.41 5.43 5.51 5.57 5.58
5.62 5.63 5.70 5.71 5.77 5.78 5.80 5.81 5.83 5.83 5.97 6.12 6.17 6.17 6.17 6.21
6.22 6.26 6.40 6.44 6.46 6.47 6.49 6.62 6.65 6.70 6.76 6.84 6.86 6.88 6.89 6.89
7.18 7.21 7.22 7.23 7.24 7.26 7.29 7.37 7.41 7.42 7.57 7.62 7.63 7.67 7.77 7.79
7.79 7.80 8.01 8.01 8.02 8.08 8.15 8.17 8.23 8.25 8.29 8.29 8.65 8.67 8.75 8.82
8.85 11.94 11.95 12.27 12.52 12.55 12.65 12.66 12.91 12.92 12.96 13.02 13.05 13.17 13.19 13.25
13.25 14.87 14.91 14.96 15.00 15.00 15.04 15.24 15.24 15.35 15.37 15.39 15.46 15.47 15.54 15.54
15.56 15.56 15.61 15.66 15.70 15.79 15.80 15.80 15.82 15.94 15.99 16.07 16.07 16.16 16.17 16.23
16.36 42.91 42.91 42.92 43.35
```

A mode of angular frequency ω has the mean square amplitude σ² = (ħ/2ω) coth(ħω/2kT), in coordinates weighted by the square root of the mass. Summed over the modes, that gives each element's root mean square displacement along one axis, in pm:

| T (K) | O | F | Mn | Sn |
| --- | --- | --- | --- | --- |
| 0 | 6.7 | 6.7 | 4.7 | 3.1 |
| 75 | 7.9 | 7.6 | 5.6 | 3.8 |
| 150 | 10.1 | 9.4 | 7.2 | 4.9 |
| 300 | 13.8 | 12.6 | 9.9 | 6.8 |
| 600 | 19.2 | 17.5 | 13.9 | 9.5 |

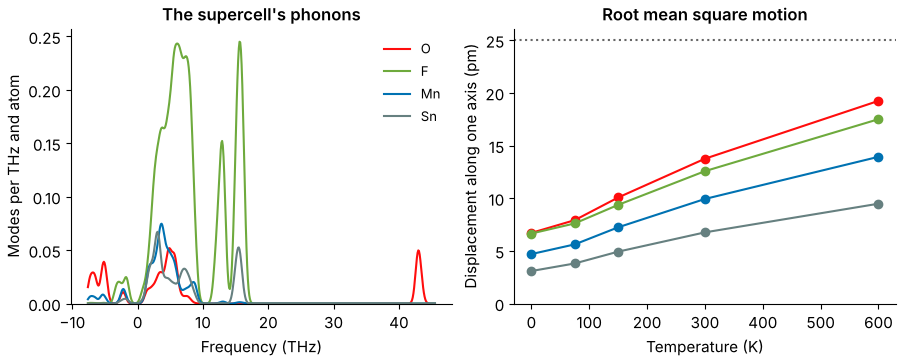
The phonons from which the supercell of 72 atoms is displaced, divided among the elements by their shares of each mode's kinetic energy (left), and each element's harmonic motion (right). Temperatures at which any element passes the dotted line aren't used.

Harmonic motion is taken as a guide only up to 25 pm, and the supercells are displaced as at 0, 300 and 600 K.

### The main supercell, of 72 atoms

At rest its 616 electrons fill 312 and 304 bands in the two spins. VASP's settings, its cycles and its levels round the gap were:

```
ENCUT = 500
EDIFF = 2.16e-05
NBANDS = 377
ISMEAR = 0
SIGMA = 0.02
ISPIN = 2
NUPDOWN = 8
LDAU = True
LDAUL = -1 -1 2 -1
LDAUU = 0.0 0.0 1.7 0.0
METAGGA = R2SCAN
LUSE_VDW = True
BPARAM = 11.95
CPARAM = 0.0093
ISYM = -1
```

```
       N       E                     dE             d eps       ncg     rms          rms(c)
DAV:   1     0.225513830392E+05    0.22551E+05   -0.14210E+05  8090   0.798E+03
DAV:   2     0.952195426793E+04   -0.13029E+05   -0.11077E+05  5320   0.200E+03
DAV:   3     0.255021886325E+04   -0.69717E+04   -0.65147E+04  6310   0.858E+02
DAV:   4     0.797069668039E+02   -0.24705E+04   -0.22614E+04  8910   0.708E+02
DAV:   5    -0.638909516437E+03   -0.71862E+03   -0.66505E+03  9040   0.556E+02
DAV:   6    -0.861041198502E+03   -0.22213E+03   -0.20841E+03  9120   0.325E+02    0.945E+01
DAV:   7    -0.654716154616E+03    0.20633E+03   -0.73027E+02  8470   0.223E+02    0.617E+01
DAV:   8    -0.674623987811E+03   -0.19908E+02   -0.24426E+02  8990   0.118E+02    0.529E+01
DAV:   9    -0.675883651518E+03   -0.12597E+01   -0.96387E+01  8950   0.885E+01    0.287E+01
DAV:  10    -0.678819608222E+03   -0.29360E+01   -0.45705E+01  9060   0.548E+01    0.244E+01
DAV:  11    -0.680848477084E+03   -0.20289E+01   -0.10090E+01  8600   0.322E+01    0.166E+01
DAV:  12    -0.680854196595E+03   -0.57195E-02   -0.47120E+00  8940   0.227E+01    0.491E+00
DAV:  13    -0.680882326094E+03   -0.28129E-01   -0.11530E+00  8110   0.101E+01    0.239E+00
DAV:  14    -0.680929012569E+03   -0.46686E-01   -0.63526E-01  8990   0.407E+00    0.118E+00
DAV:  15    -0.680933764915E+03   -0.47523E-02   -0.10765E-01  8900   0.301E+00    0.760E-01
DAV:  16    -0.680932958572E+03    0.80634E-03   -0.37253E-02  8960   0.162E+00    0.385E-01
DAV:  17    -0.680934834163E+03   -0.18756E-02   -0.15862E-02  9070   0.946E-01    0.234E-01
DAV:  18    -0.680934823698E+03    0.10465E-04   -0.48935E-03  8270   0.632E-01    0.895E-02
DAV:  19    -0.680934764208E+03    0.59490E-04   -0.18822E-03  8230   0.322E-01    0.478E-02
DAV:  20    -0.680934730864E+03    0.33344E-04   -0.45489E-04  5850   0.186E-01    0.264E-02
DAV:  21    -0.680934877476E+03   -0.14661E-03   -0.15756E-04  4670   0.102E-01    0.189E-02
DAV:  22    -0.680935028486E+03   -0.15101E-03   -0.82875E-05  4000   0.777E-02    0.989E-03
DAV:  23    -0.680935329728E+03   -0.30124E-03   -0.91623E-05  4310   0.750E-02    0.167E-02
DAV:  24    -0.680935355600E+03   -0.25873E-04   -0.30124E-05  3810   0.619E-02    0.635E-03
DAV:  25    -0.680935363838E+03   -0.82376E-05   -0.21363E-05  3640   0.569E-02
   1 F= -.68093536E+03 E0= -.68093536E+03  d E =-.292817E-27  mag=     8.0000
```

```
 spin component 1
 k-point     2 :       0.2000   -0.2000   -0.2000
  band No.  band energies     occupation
    307       0.1838      1.00000
    308       0.3226      1.00000
    309       0.3961      1.00000
    310       0.4325      1.00000
    311       0.4326      1.00000
    312       0.4566      1.00000
    313       4.0301      0.00000
    314       4.8506      0.00000
    315       4.8509      0.00000
    316       5.1057      0.00000
    317       5.1830      0.00000
    318       5.2658      0.00000
 spin component 2
 k-point     1 :       0.2500    0.2500    0.2500
  band No.  band energies     occupation
    299       0.0377      1.00000
    300       0.2003      1.00000
    301       0.2798      1.00000
    302       0.3061      1.00000
    303       0.3064      1.00000
    304       0.3154      1.00000
    305       3.0659      0.00000
    306       3.0660      0.00000
    307       3.0893      0.00000
    308       3.1243      0.00000
    309       3.1319      0.00000
    310       3.1321      0.00000
```
The first 8 valence levels, from the gap outwards: 0.4566 0.4326 0.4325 0.3961 0.3226 0.1838 0.1836 0.1327
The first 8 conduction levels, from the gap outwards: 3.0659 3.0660 3.0893 3.1243 3.1319 3.1321 3.1496 3.1687

In the supercell's zone the valence edge lies at (0.2, −0.2, −0.2) in spin 1, and the conduction edge at (0.25, 0.25, 0.25) in spin 2. The gap at rest is 3.0659 − 0.4566 = 2.6093 eV, the energy is −680.9354 eV, and the root mean square force 0.043 eV/Å.

Vibrations mix levels that are closer than a phonon's energy, which here reaches 179 meV. So each edge is followed as the mean of a group of levels, cut off at the widest spacing that starts within 100 meV of the edge and ends beyond 35 meV. That is the mean of 4 levels within 0.060 eV for the valence edge, at 0.4294 eV, and the mean of 3 levels within 0.023 eV for the conduction edge, at 3.0737 eV. Their separation at rest is 2.6443 eV, and its change is taken as the gap's shift.

#### Main supercell at 0 K

Pattern 1, forward: 24 cycles, energy −678.7592 eV, root mean square force 0.790 eV/Å.

```
 spin component 1
 k-point     2 :       0.2000   -0.2000   -0.2000
  band No.  band energies     occupation
    307       0.1227      1.00000
    308       0.1841      1.00000
    309       0.2729      1.00000
    310       0.5070      1.00000
    311       0.5652      1.00000
    312       0.6913      1.00000
    313       3.8466      0.00000
    314       4.5246      0.00000
    315       4.7134      0.00000
    316       4.8069      0.00000
    317       4.8942      0.00000
    318       5.2080      0.00000
 spin component 2
 k-point     1 :       0.2500    0.2500    0.2500
  band No.  band energies     occupation
    299       0.3310      1.00000
    300       0.4443      1.00000
    301       0.5022      1.00000
    302       0.5916      1.00000
    303       0.6881      1.00000
    304       0.8958      1.00000
    305       2.5088      0.00000
    306       2.5421      0.00000
    307       3.2311      0.00000
    308       3.2503      0.00000
    309       3.2793      0.00000
    310       3.3060      0.00000
```
The first 8 valence levels, from the gap outwards: 0.6913 0.5652 0.5070 0.2729 0.1841 0.1227 0.0725 0.0321
The first 8 conduction levels, from the gap outwards: 2.5088 2.5421 3.2311 3.2503 3.2793 3.3060 3.3251 3.3424

Pattern 1, reversed: 25 cycles, energy −678.7931 eV, root mean square force 0.944 eV/Å.

```
 spin component 1
 k-point     2 :       0.2000   -0.2000   -0.2000
  band No.  band energies     occupation
    307       0.4578      1.00000
    308       0.4683      1.00000
    309       0.4963      1.00000
    310       0.5838      1.00000
    311       0.8509      1.00000
    312       1.0125      1.00000
    313       3.9745      0.00000
    314       4.5956      0.00000
    315       4.7910      0.00000
    316       5.0817      0.00000
    317       5.1727      0.00000
    318       5.3264      0.00000
 spin component 2
 k-point     1 :       0.2500    0.2500    0.2500
  band No.  band energies     occupation
    299      -0.1487      1.00000
    300      -0.0310      1.00000
    301       0.0309      1.00000
    302       0.0516      1.00000
    303       0.1490      1.00000
    304       0.2290      1.00000
    305       2.8690      0.00000
    306       2.9117      0.00000
    307       2.9221      0.00000
    308       2.9546      0.00000
    309       3.0038      0.00000
    310       3.0127      0.00000
```
The first 8 valence levels, from the gap outwards: 1.0125 0.8509 0.5838 0.4963 0.4683 0.4578 0.3369 0.2613
The first 8 conduction levels, from the gap outwards: 2.8690 2.9117 2.9221 2.9546 3.0038 3.0127 3.7458 3.7976

Pattern 2, forward: 23 cycles, energy −678.7941 eV, root mean square force 0.750 eV/Å.

```
 spin component 1
 k-point     2 :       0.2000   -0.2000   -0.2000
  band No.  band energies     occupation
    307       0.3021      1.00000
    308       0.5085      1.00000
    309       0.5537      1.00000
    310       0.8122      1.00000
    311       0.9070      1.00000
    312       1.0214      1.00000
    313       3.8632      0.00000
    314       4.5319      0.00000
    315       4.7396      0.00000
    316       4.8306      0.00000
    317       4.8881      0.00000
    318       5.0956      0.00000
 spin component 2
 k-point     1 :       0.2500    0.2500    0.2500
  band No.  band energies     occupation
    299       0.0512      1.00000
    300       0.0883      1.00000
    301       0.1827      1.00000
    302       0.3374      1.00000
    303       0.5063      1.00000
    304       0.6706      1.00000
    305       2.5316      0.00000
    306       2.5855      0.00000
    307       2.8999      0.00000
    308       2.9557      0.00000
    309       3.0447      0.00000
    310       3.0761      0.00000
```
The first 8 valence levels, from the gap outwards: 1.0214 0.9070 0.8122 0.5537 0.5085 0.3021 0.2402 0.1987
The first 8 conduction levels, from the gap outwards: 2.5316 2.5855 2.8999 2.9557 3.0447 3.0761 3.1006 3.1139

Pattern 2, reversed: 26 cycles, energy −678.7926 eV, root mean square force 0.885 eV/Å.

```
 spin component 1
 k-point     2 :       0.2000   -0.2000   -0.2000
  band No.  band energies     occupation
    307       0.1879      1.00000
    308       0.3531      1.00000
    309       0.3583      1.00000
    310       0.4009      1.00000
    311       0.6963      1.00000
    312       0.7806      1.00000
    313       4.0087      0.00000
    314       4.7731      0.00000
    315       4.8071      0.00000
    316       5.1489      0.00000
    317       5.1850      0.00000
    318       5.2464      0.00000
 spin component 2
 k-point     1 :       0.2500    0.2500    0.2500
  band No.  band energies     occupation
    299       0.1683      1.00000
    300       0.2271      1.00000
    301       0.3719      1.00000
    302       0.4478      1.00000
    303       0.6394      1.00000
    304       0.8139      1.00000
    305       3.0742      0.00000
    306       3.0937      0.00000
    307       3.1465      0.00000
    308       3.1588      0.00000
    309       3.2618      0.00000
    310       3.3002      0.00000
```
The first 8 valence levels, from the gap outwards: 0.7806 0.6963 0.4009 0.3583 0.3531 0.1879 0.1210 0.0969
The first 8 conduction levels, from the gap outwards: 3.0742 3.0937 3.1465 3.1588 3.2618 3.3002 3.6533 3.7166

Pattern 3, forward: 25 cycles, energy −678.7329 eV, root mean square force 0.998 eV/Å.

```
 spin component 1
 k-point     2 :       0.2000   -0.2000   -0.2000
  band No.  band energies     occupation
    307       0.4248      1.00000
    308       0.5230      1.00000
    309       0.5625      1.00000
    310       0.5768      1.00000
    311       0.7173      1.00000
    312       0.7963      1.00000
    313       3.9813      0.00000
    314       4.7041      0.00000
    315       4.9013      0.00000
    316       4.9305      0.00000
    317       5.1425      0.00000
    318       5.2986      0.00000
 spin component 2
 k-point     1 :       0.2500    0.2500    0.2500
  band No.  band energies     occupation
    299      -0.2606      1.00000
    300      -0.0619      1.00000
    301       0.0000      1.00000
    302       0.0969      1.00000
    303       0.3116      1.00000
    304       0.3937      1.00000
    305       2.8966      0.00000
    306       2.9065      0.00000
    307       2.9655      0.00000
    308       3.0043      0.00000
    309       3.0748      0.00000
    310       3.0912      0.00000
```
The first 8 valence levels, from the gap outwards: 0.7963 0.7173 0.5768 0.5625 0.5230 0.4248 0.3073 0.2516
The first 8 conduction levels, from the gap outwards: 2.8966 2.9065 2.9655 3.0043 3.0748 3.0912 3.8174 3.8656

Pattern 3, reversed: 22 cycles, energy −678.8271 eV, root mean square force 0.730 eV/Å.

```
 spin component 1
 k-point     2 :       0.2000   -0.2000   -0.2000
  band No.  band energies     occupation
    307       0.0904      1.00000
    308       0.2512      1.00000
    309       0.3728      1.00000
    310       0.4741      1.00000
    311       0.5700      1.00000
    312       0.6802      1.00000
    313       3.8666      0.00000
    314       4.5592      0.00000
    315       4.6741      0.00000
    316       4.9151      0.00000
    317       4.9850      0.00000
    318       5.0715      0.00000
 spin component 2
 k-point     1 :       0.2500    0.2500    0.2500
  band No.  band energies     occupation
    299       0.3444      1.00000
    300       0.3823      1.00000
    301       0.5459      1.00000
    302       0.6379      1.00000
    303       0.8771      1.00000
    304       0.9441      1.00000
    305       2.4530      0.00000
    306       2.4953      0.00000
    307       3.0253      0.00000
    308       3.0309      0.00000
    309       3.1967      0.00000
    310       3.2297      0.00000
```
The first 8 valence levels, from the gap outwards: 0.6802 0.5700 0.4741 0.3728 0.2512 0.0904 0.0298 0.0133
The first 8 conduction levels, from the gap outwards: 2.4530 2.4953 3.0253 3.0309 3.1967 3.2297 3.3029 3.3126

| Pattern | Separation, forward (eV) | Reversed (eV) | Their mean (eV) | Less that at rest (meV) | Valence edge's shift (meV) | Conduction edge's shift (meV) |
| --- | --- | --- | --- | --- | --- | --- |
| 1 | 2.2516 | 2.1651 | 2.2083 | −436.0 | +193.0 | −242.9 |
| 2 | 1.8488 | 2.5458 | 2.1973 | −447.0 | +261.9 | −185.2 |
| 3 | 2.2596 | 2.1336 | 2.1966 | −447.7 | +164.3 | −283.4 |

The mean shift of the gap is −443.6 meV, with a standard error of 3.8 meV over the 3 patterns.

#### Main supercell at 300 K

Pattern 1, forward: 23 cycles, energy −676.4034 eV, root mean square force 0.969 eV/Å.

```
 spin component 1
 k-point     2 :       0.2000   -0.2000   -0.2000
  band No.  band energies     occupation
    307       0.2491      1.00000
    308       0.2917      1.00000
    309       0.2993      1.00000
    310       0.5114      1.00000
    311       0.7185      1.00000
    312       0.7456      1.00000
    313       3.7102      0.00000
    314       4.3547      0.00000
    315       4.5451      0.00000
    316       4.6502      0.00000
    317       4.7404      0.00000
    318       5.0283      0.00000
 spin component 2
 k-point     1 :       0.2500    0.2500    0.2500
  band No.  band energies     occupation
    299       0.4211      1.00000
    300       0.5327      1.00000
    301       0.6033      1.00000
    302       0.7272      1.00000
    303       0.9084      1.00000
    304       1.2748      1.00000
    305       2.3806      0.00000
    306       2.4395      0.00000
    307       3.2125      0.00000
    308       3.2342      0.00000
    309       3.2638      0.00000
    310       3.2817      0.00000
```
The first 8 valence levels, from the gap outwards: 0.7456 0.7185 0.5114 0.2993 0.2917 0.2491 0.2032 0.0327
The first 8 conduction levels, from the gap outwards: 2.3806 2.4395 3.2125 3.2342 3.2638 3.2817 3.5232 3.5545

Pattern 1, reversed: 22 cycles, energy −676.5008 eV, root mean square force 0.961 eV/Å.

```
 spin component 1
 k-point     2 :       0.2000   -0.2000   -0.2000
  band No.  band energies     occupation
    307       0.4115      1.00000
    308       0.4360      1.00000
    309       0.4693      1.00000
    310       0.7889      1.00000
    311       0.9788      1.00000
    312       1.1836      1.00000
    313       3.8706      0.00000
    314       4.4651      0.00000
    315       4.6449      0.00000
    316       4.9613      0.00000
    317       5.0430      0.00000
    318       5.2107      0.00000
 spin component 2
 k-point     1 :       0.2500    0.2500    0.2500
  band No.  band energies     occupation
    299      -0.2170      1.00000
    300      -0.1402      1.00000
    301      -0.0464      1.00000
    302       0.0324      1.00000
    303       0.1050      1.00000
    304       0.2568      1.00000
    305       2.7411      0.00000
    306       2.8220      0.00000
    307       2.8555      0.00000
    308       2.9158      0.00000
    309       2.9515      0.00000
    310       2.9886      0.00000
```
The first 8 valence levels, from the gap outwards: 1.1836 0.9788 0.7889 0.4693 0.4360 0.4115 0.3673 0.3510
The first 8 conduction levels, from the gap outwards: 2.7411 2.8220 2.8555 2.9158 2.9515 2.9886 3.6231 3.7250

Pattern 2, forward: 26 cycles, energy −676.2101 eV, root mean square force 0.987 eV/Å.

```
 spin component 1
 k-point     2 :       0.2000   -0.2000   -0.2000
  band No.  band energies     occupation
    307       0.3414      1.00000
    308       0.4711      1.00000
    309       0.5923      1.00000
    310       0.8987      1.00000
    311       0.9638      1.00000
    312       1.1680      1.00000
    313       3.7486      0.00000
    314       4.3799      0.00000
    315       4.5968      0.00000
    316       4.6857      0.00000
    317       4.7627      0.00000
    318       4.9293      0.00000
 spin component 2
 k-point     1 :       0.2500    0.2500    0.2500
  band No.  band energies     occupation
    299       0.0830      1.00000
    300       0.2148      1.00000
    301       0.2876      1.00000
    302       0.4548      1.00000
    303       0.4842      1.00000
    304       0.8153      1.00000
    305       2.3899      0.00000
    306       2.5072      0.00000
    307       2.8327      0.00000
    308       2.9454      0.00000
    309       2.9783      0.00000
    310       3.0163      0.00000
```
The first 8 valence levels, from the gap outwards: 1.1680 0.9638 0.8987 0.5923 0.4711 0.3414 0.2372 0.2137
The first 8 conduction levels, from the gap outwards: 2.3899 2.5072 2.8327 2.9454 2.9783 3.0163 3.0554 3.0768

Pattern 2, reversed: 24 cycles, energy −676.7002 eV, root mean square force 0.785 eV/Å.

```
 spin component 1
 k-point     2 :       0.2000   -0.2000   -0.2000
  band No.  band energies     occupation
    307       0.1933      1.00000
    308       0.2066      1.00000
    309       0.2334      1.00000
    310       0.5012      1.00000
    311       0.8455      1.00000
    312       0.9395      1.00000
    313       3.9111      0.00000
    314       4.6256      0.00000
    315       4.7307      0.00000
    316       5.0074      0.00000
    317       5.0562      0.00000
    318       5.0818      0.00000
 spin component 2
 k-point     1 :       0.2500    0.2500    0.2500
  band No.  band energies     occupation
    299       0.2825      1.00000
    300       0.3529      1.00000
    301       0.4168      1.00000
    302       0.5010      1.00000
    303       0.8265      1.00000
    304       1.0637      1.00000
    305       3.0175      0.00000
    306       3.0470      0.00000
    307       3.1650      0.00000
    308       3.1784      0.00000
    309       3.2537      0.00000
    310       3.3678      0.00000
```
The first 8 valence levels, from the gap outwards: 0.9395 0.8455 0.5012 0.2334 0.2066 0.1933 0.1614 0.1347
The first 8 conduction levels, from the gap outwards: 3.0175 3.0470 3.1650 3.1784 3.2537 3.3678 3.3965 3.4458

Pattern 3, forward: 21 cycles, energy −676.4641 eV, root mean square force 1.018 eV/Å.

```
 spin component 1
 k-point     2 :       0.2000   -0.2000   -0.2000
  band No.  band energies     occupation
    307       0.4781      1.00000
    308       0.4966      1.00000
    309       0.5589      1.00000
    310       0.5814      1.00000
    311       0.8245      1.00000
    312       0.8812      1.00000
    313       3.8492      0.00000
    314       4.5557      0.00000
    315       4.7406      0.00000
    316       4.8184      0.00000
    317       4.9859      0.00000
    318       5.1304      0.00000
 spin component 2
 k-point     1 :       0.2500    0.2500    0.2500
  band No.  band energies     occupation
    299      -0.3110      1.00000
    300      -0.1846      1.00000
    301      -0.0844      1.00000
    302       0.1326      1.00000
    303       0.2802      1.00000
    304       0.4944      1.00000
    305       2.7876      0.00000
    306       2.8118      0.00000
    307       2.8204      0.00000
    308       2.9148      0.00000
    309       2.9755      0.00000
    310       3.0032      0.00000
```
The first 8 valence levels, from the gap outwards: 0.8812 0.8245 0.5814 0.5589 0.4966 0.4781 0.4333 0.2443
The first 8 conduction levels, from the gap outwards: 2.7876 2.8118 2.8204 2.9148 2.9755 3.0032 3.7616 3.8363

Pattern 3, reversed: 24 cycles, energy −676.2254 eV, root mean square force 0.976 eV/Å.

```
 spin component 1
 k-point     2 :       0.2000   -0.2000   -0.2000
  band No.  band energies     occupation
    307       0.1759      1.00000
    308       0.2888      1.00000
    309       0.4258      1.00000
    310       0.5249      1.00000
    311       0.6891      1.00000
    312       0.8424      1.00000
    313       3.7764      0.00000
    314       4.4546      0.00000
    315       4.5845      0.00000
    316       4.7816      0.00000
    317       4.8358      0.00000
    318       4.9597      0.00000
 spin component 2
 k-point     1 :       0.2500    0.2500    0.2500
  band No.  band energies     occupation
    299       0.4532      1.00000
    300       0.5437      1.00000
    301       0.6752      1.00000
    302       0.7429      1.00000
    303       1.1011      1.00000
    304       1.4144      1.00000
    305       2.3341      0.00000
    306       2.3997      0.00000
    307       2.7794      0.00000
    308       2.7885      0.00000
    309       3.1970      0.00000
    310       3.2453      0.00000
```
The first 8 valence levels, from the gap outwards: 0.8424 0.6891 0.5249 0.4258 0.2888 0.1759 0.1468 0.1223
The first 8 conduction levels, from the gap outwards: 2.3341 2.3997 2.7794 2.7885 3.1970 3.2453 3.4296 3.4587

| Pattern | Separation, forward (eV) | Reversed (eV) | Their mean (eV) | Less that at rest (meV) | Valence edge's shift (meV) | Conduction edge's shift (meV) |
| --- | --- | --- | --- | --- | --- | --- |
| 1 | 2.1088 | 1.9511 | 2.0299 | −614.3 | +282.5 | −331.9 |
| 2 | 1.6709 | 2.4466 | 2.0588 | −585.5 | +338.4 | −247.2 |
| 3 | 2.0951 | 1.8838 | 1.9895 | −654.8 | +236.6 | −418.2 |

The mean shift of the gap is −618.2 meV, with a standard error of 20.1 meV over the 3 patterns.

#### Main supercell at 600 K

Pattern 1, forward: 29 cycles, energy −672.6438 eV, root mean square force 1.267 eV/Å.

```
 spin component 1
 k-point     2 :       0.2000   -0.2000   -0.2000
  band No.  band energies     occupation
    307       0.2883      1.00000
    308       0.4357      1.00000
    309       0.5256      1.00000
    310       0.5399      1.00000
    311       0.8575      1.00000
    312       0.8955      1.00000
    313       3.4961      0.00000
    314       4.0942      0.00000
    315       4.2656      0.00000
    316       4.4361      0.00000
    317       4.5312      0.00000
    318       4.8222      0.00000
 spin component 2
 k-point     1 :       0.2500    0.2500    0.2500
  band No.  band energies     occupation
    299       0.4849      1.00000
    300       0.6780      1.00000
    301       0.7595      1.00000
    302       0.8791      1.00000
    303       1.1350      1.00000
    304       1.6320      1.00000
    305       2.2665      0.00000
    306       2.3454      0.00000
    307       3.1739      0.00000
    308       3.2264      0.00000
    309       3.2581      0.00000
    310       3.2938      0.00000
```
The first 8 valence levels, from the gap outwards: 0.8955 0.8575 0.5399 0.5256 0.4357 0.2883 0.2034 0.0475
The first 8 conduction levels, from the gap outwards: 2.2665 2.3454 3.1739 3.2264 3.2581 3.2938 3.5845 3.6947

Pattern 1, reversed: 22 cycles, energy −672.6892 eV, root mean square force 1.163 eV/Å.

```
 spin component 1
 k-point     2 :       0.2000   -0.2000   -0.2000
  band No.  band energies     occupation
    307       0.4627      1.00000
    308       0.5250      1.00000
    309       0.6774      1.00000
    310       1.0067      1.00000
    311       1.1724      1.00000
    312       1.4854      1.00000
    313       3.7210      0.00000
    314       4.2875      0.00000
    315       4.3922      0.00000
    316       4.8024      0.00000
    317       4.8910      0.00000
    318       5.0978      0.00000
 spin component 2
 k-point     1 :       0.2500    0.2500    0.2500
  band No.  band energies     occupation
    299      -0.2962      1.00000
    300      -0.2166      1.00000
    301      -0.1072      1.00000
    302       0.0186      1.00000
    303       0.0780      1.00000
    304       0.3044      1.00000
    305       2.5845      0.00000
    306       2.6972      0.00000
    307       2.8289      0.00000
    308       2.9136      0.00000
    309       2.9306      0.00000
    310       2.9799      0.00000
```
The first 8 valence levels, from the gap outwards: 1.4854 1.1724 1.0067 0.6774 0.5250 0.4627 0.3748 0.3617
The first 8 conduction levels, from the gap outwards: 2.5845 2.6972 2.8289 2.9136 2.9306 2.9799 3.4954 3.6304

Pattern 2, forward: 24 cycles, energy −671.9770 eV, root mean square force 1.351 eV/Å.

```
 spin component 1
 k-point     2 :       0.2000   -0.2000   -0.2000
  band No.  band energies     occupation
    307       0.4497      1.00000
    308       0.4971      1.00000
    309       0.6769      1.00000
    310       1.0265      1.00000
    311       1.1046      1.00000
    312       1.3807      1.00000
    313       3.5722      0.00000
    314       4.1456      0.00000
    315       4.3497      0.00000
    316       4.5023      0.00000
    317       4.5668      0.00000
    318       4.6807      0.00000
 spin component 2
 k-point     1 :       0.2500    0.2500    0.2500
  band No.  band energies     occupation
    299       0.0593      1.00000
    300       0.3155      1.00000
    301       0.4042      1.00000
    302       0.5291      1.00000
    303       0.6552      1.00000
    304       1.0143      1.00000
    305       2.2753      0.00000
    306       2.4452      0.00000
    307       2.7243      0.00000
    308       2.8875      0.00000
    309       2.9058      0.00000
    310       2.9304      0.00000
```
The first 8 valence levels, from the gap outwards: 1.3807 1.1046 1.0265 0.6769 0.4971 0.4497 0.3400 0.3091
The first 8 conduction levels, from the gap outwards: 2.2753 2.4452 2.7243 2.8875 2.9058 2.9304 3.0235 3.0558

Pattern 2, reversed: 24 cycles, energy −672.9058 eV, root mean square force 1.101 eV/Å.

```
 spin component 1
 k-point     2 :       0.2000   -0.2000   -0.2000
  band No.  band energies     occupation
    307       0.3232      1.00000
    308       0.3807      1.00000
    309       0.4046      1.00000
    310       0.6185      1.00000
    311       1.0355      1.00000
    312       1.1434      1.00000
    313       3.7666      0.00000
    314       4.4108      0.00000
    315       4.5878      0.00000
    316       4.8170      0.00000
    317       4.8835      0.00000
    318       4.9163      0.00000
 spin component 2
 k-point     1 :       0.2500    0.2500    0.2500
  band No.  band energies     occupation
    299       0.3666      1.00000
    300       0.4323      1.00000
    301       0.5498      1.00000
    302       0.6989      1.00000
    303       0.9995      1.00000
    304       1.3859      1.00000
    305       2.8956      0.00000
    306       2.9447      0.00000
    307       2.9807      0.00000
    308       3.0144      0.00000
    309       3.2056      0.00000
    310       3.2288      0.00000
```
The first 8 valence levels, from the gap outwards: 1.1434 1.0355 0.6185 0.4046 0.3807 0.3232 0.2472 0.2329
The first 8 conduction levels, from the gap outwards: 2.8956 2.9447 2.9807 3.0144 3.2056 3.2288 3.5211 3.6102

Pattern 3, forward: 22 cycles, energy −672.6480 eV, root mean square force 1.237 eV/Å.

```
 spin component 1
 k-point     2 :       0.2000   -0.2000   -0.2000
  band No.  band energies     occupation
    307       0.4706      1.00000
    308       0.5251      1.00000
    309       0.5739      1.00000
    310       0.7971      1.00000
    311       0.9369      1.00000
    312       1.0744      1.00000
    313       3.6546      0.00000
    314       4.3473      0.00000
    315       4.4755      0.00000
    316       4.6741      0.00000
    317       4.8133      0.00000
    318       4.9242      0.00000
 spin component 2
 k-point     1 :       0.2500    0.2500    0.2500
  band No.  band energies     occupation
    299      -0.3240      1.00000
    300      -0.2915      1.00000
    301      -0.1331      1.00000
    302       0.0992      1.00000
    303       0.3596      1.00000
    304       0.5769      1.00000
    305       2.5708      0.00000
    306       2.6780      0.00000
    307       2.7144      0.00000
    308       2.7393      0.00000
    309       2.9342      0.00000
    310       2.9786      0.00000
```
The first 8 valence levels, from the gap outwards: 1.0744 0.9369 0.7971 0.5739 0.5251 0.4706 0.4367 0.2645
The first 8 conduction levels, from the gap outwards: 2.5708 2.6780 2.7144 2.7393 2.9342 2.9786 3.6924 3.7409

Pattern 3, reversed: 25 cycles, energy −672.0629 eV, root mean square force 1.339 eV/Å.

```
 spin component 1
 k-point     2 :       0.2000   -0.2000   -0.2000
  band No.  band energies     occupation
    307       0.3170      1.00000
    308       0.3384      1.00000
    309       0.4557      1.00000
    310       0.6067      1.00000
    311       0.8371      1.00000
    312       1.0609      1.00000
    313       3.6182      0.00000
    314       4.2569      0.00000
    315       4.4241      0.00000
    316       4.5497      0.00000
    317       4.6340      0.00000
    318       4.7940      0.00000
 spin component 2
 k-point     1 :       0.2500    0.2500    0.2500
  band No.  band energies     occupation
    299       0.5554      1.00000
    300       0.6139      1.00000
    301       0.7969      1.00000
    302       0.9339      1.00000
    303       1.3582      1.00000
    304       1.7731      1.00000
    305       2.2399      0.00000
    306       2.3098      0.00000
    307       2.5834      0.00000
    308       2.5949      0.00000
    309       3.2001      0.00000
    310       3.2733      0.00000
```
The first 8 valence levels, from the gap outwards: 1.0609 0.8371 0.6067 0.4557 0.3384 0.3170 0.2694 0.1653
The first 8 conduction levels, from the gap outwards: 2.2399 2.3098 2.5834 2.5949 3.2001 3.2733 3.5416 3.5881

| Pattern | Separation, forward (eV) | Reversed (eV) | Their mean (eV) | Less that at rest (meV) | Valence edge's shift (meV) | Conduction edge's shift (meV) |
| --- | --- | --- | --- | --- | --- | --- |
| 1 | 1.8906 | 1.6181 | 1.7544 | −889.9 | +465.6 | −424.3 |
| 2 | 1.4344 | 2.1398 | 1.7871 | −857.2 | +494.4 | −362.8 |
| 3 | 1.8088 | 1.6376 | 1.7232 | −921.1 | +363.4 | −557.7 |

The mean shift of the gap is −889.4 meV, with a standard error of 18.5 meV over the 3 patterns.

### The small supercell, of 36 atoms

At rest its 308 electrons fill 156 and 152 bands in the two spins. VASP's settings, its cycles and its levels round the gap were:

```
ENCUT = 500
EDIFF = 1.08e-05
NBANDS = 189
ISMEAR = 0
SIGMA = 0.02
ISPIN = 2
NUPDOWN = 4
LDAU = True
LDAUL = -1 -1 2 -1
LDAUU = 0.0 0.0 1.7 0.0
METAGGA = R2SCAN
LUSE_VDW = True
BPARAM = 11.95
CPARAM = 0.0093
ISYM = -1
```

```
       N       E                     dE             d eps       ncg     rms          rms(c)
DAV:   1     0.833791303945E+04    0.83379E+04   -0.10559E+05  4352   0.793E+03
DAV:   2     0.322488417123E+04   -0.51130E+04   -0.45130E+04  3872   0.223E+03
DAV:   3     0.637255179314E+03   -0.25876E+04   -0.24053E+04  4184   0.878E+02
DAV:   4    -0.207980220865E+03   -0.84524E+03   -0.78972E+03  4472   0.588E+02
DAV:   5    -0.407435430698E+03   -0.19946E+03   -0.18934E+03  4544   0.450E+02
DAV:   6    -0.462057019540E+03   -0.54622E+02   -0.52566E+02  4608   0.244E+02    0.761E+01
DAV:   7    -0.337018148049E+03    0.12504E+03   -0.18954E+02  4176   0.179E+02    0.517E+01
DAV:   8    -0.333934568713E+03    0.30836E+01   -0.69904E+01  4344   0.114E+02    0.396E+01
DAV:   9    -0.335054000991E+03   -0.11194E+01   -0.30523E+01  4576   0.570E+01    0.361E+01
DAV:  10    -0.339054111828E+03   -0.40001E+01   -0.10082E+01  4560   0.321E+01    0.290E+01
DAV:  11    -0.337295514507E+03    0.17586E+01   -0.18023E+01  4272   0.660E+01    0.187E+01
DAV:  12    -0.340172606325E+03   -0.28771E+01   -0.51645E+00  4512   0.371E+01    0.120E+01
DAV:  13    -0.339055457723E+03    0.11171E+01   -0.14815E+00  4592   0.132E+01    0.129E+01
DAV:  14    -0.340458822694E+03   -0.14034E+01   -0.59432E-01  4392   0.128E+01    0.293E+00
DAV:  15    -0.340460602352E+03   -0.17797E-02   -0.25682E-01  4608   0.403E+00    0.200E+00
DAV:  16    -0.340463823352E+03   -0.32210E-02   -0.51456E-02  4496   0.309E+00    0.179E+00
DAV:  17    -0.340462312240E+03    0.15111E-02   -0.28369E-02  4592   0.282E+00    0.566E-01
DAV:  18    -0.340463071248E+03   -0.75901E-03   -0.10127E-02  4608   0.108E+00    0.359E-01
DAV:  19    -0.340463278835E+03   -0.20759E-03   -0.22813E-03  4576   0.630E-01    0.200E-01
DAV:  20    -0.340463328022E+03   -0.49188E-04   -0.14101E-03  4312   0.386E-01    0.766E-02
DAV:  21    -0.340463298293E+03    0.29730E-04   -0.71429E-04  4088   0.322E-01    0.875E-02
DAV:  22    -0.340463299657E+03   -0.13639E-05   -0.27396E-04  3744   0.154E-01    0.495E-02
DAV:  23    -0.340463280766E+03    0.18891E-04   -0.48983E-05  2280   0.102E-01    0.217E-02
DAV:  24    -0.340463256134E+03    0.24632E-04   -0.30666E-05  2168   0.632E-02    0.885E-03
DAV:  25    -0.340463255852E+03    0.28198E-06   -0.94547E-06  1912   0.666E-02
   1 F= -.34046326E+03 E0= -.34046326E+03  d E =-.872413E-26  mag=     4.0000
```

```
 spin component 1
 k-point     2 :       0.2000    0.0000    0.0000
  band No.  band energies     occupation
    151      -0.1527      1.00000
    152      -0.1354      1.00000
    153       0.1301      1.00000
    154       0.3205      1.00000
    155       0.3934      1.00000
    156       0.4543      1.00000
    157       4.0270      0.00000
    158       5.1046      0.00000
    159       5.1812      0.00000
    160       5.4020      0.00000
    161       6.4797      0.00000
    162       6.5152      0.00000
 spin component 2
 k-point     3 :       0.4000   -0.2000    0.3333
  band No.  band energies     occupation
    147      -0.4119      1.00000
    148      -0.3959      1.00000
    149      -0.0004      1.00000
    150       0.0537      1.00000
    151       0.2957      1.00000
    152       0.3137      1.00000
    153       3.0678      0.00000
    154       3.0765      0.00000
    155       3.1211      0.00000
    156       3.1337      0.00000
    157       4.9031      0.00000
    158       5.1501      0.00000
```

In the supercell's zone the valence edge lies at (0.2, 0, 0) in spin 1, and the conduction edge at (0.4, −0.2, 0.333) in spin 2. The gap at rest is 3.0678 − 0.4543 = 2.6135 eV, the energy is −340.4633 eV, and the root mean square force 0.041 eV/Å.

Vibrations mix levels that are closer than a phonon's energy, which here reaches 179 meV. So each edge is followed as the mean of a group of levels, cut off at the widest spacing that starts within 100 meV of the edge and ends beyond 35 meV. That is the mean of 2 levels within 0.061 eV for the valence edge, at 0.4239 eV, and the mean of 4 levels within 0.066 eV for the conduction edge, at 3.0998 eV. Their separation at rest is 2.6759 eV, and its change is taken as the gap's shift.

#### Small supercell at 300 K

Pattern 1, forward: 28 cycles, energy −338.1447 eV, root mean square force 0.883 eV/Å.

```
 spin component 1
 k-point     2 :       0.2000    0.0000    0.0000
  band No.  band energies     occupation
    151       0.0230      1.00000
    152       0.0639      1.00000
    153       0.1158      1.00000
    154       0.3221      1.00000
    155       0.6222      1.00000
    156       0.8994      1.00000
    157       3.9631      0.00000
    158       5.0031      0.00000
    159       5.1264      0.00000
    160       5.3887      0.00000
    161       6.1389      0.00000
    162       6.2503      0.00000
 spin component 2
 k-point     3 :       0.4000   -0.2000    0.3333
  band No.  band energies     occupation
    147      -0.6756      1.00000
    148      -0.6057      1.00000
    149      -0.4854      1.00000
    150      -0.3816      1.00000
    151       0.1590      1.00000
    152       0.3927      1.00000
    153       2.6841      0.00000
    154       2.7836      0.00000
    155       2.8241      0.00000
    156       2.9831      0.00000
    157       4.7567      0.00000
    158       5.0633      0.00000
```

Pattern 1, reversed: 27 cycles, energy −337.7447 eV, root mean square force 1.183 eV/Å.

```
 spin component 1
 k-point     2 :       0.2000    0.0000    0.0000
  band No.  band energies     occupation
    151      -0.3257      1.00000
    152      -0.2010      1.00000
    153      -0.1546      1.00000
    154      -0.0732      1.00000
    155       0.1207      1.00000
    156       0.3551      1.00000
    157       3.6781      0.00000
    158       4.6349      0.00000
    159       4.8177      0.00000
    160       5.0700      0.00000
    161       6.6013      0.00000
    162       6.6394      0.00000
 spin component 2
 k-point     3 :       0.4000   -0.2000    0.3333
  band No.  band energies     occupation
    147      -0.0537      1.00000
    148      -0.0121      1.00000
    149       0.1420      1.00000
    150       0.5061      1.00000
    151       0.7769      1.00000
    152       0.8420      1.00000
    153       2.4953      0.00000
    154       2.5206      0.00000
    155       3.0578      0.00000
    156       3.0738      0.00000
    157       4.5399      0.00000
    158       4.7563      0.00000
```

Pattern 2, forward: 28 cycles, energy −338.2033 eV, root mean square force 1.070 eV/Å.

```
 spin component 1
 k-point     2 :       0.2000    0.0000    0.0000
  band No.  band energies     occupation
    151      -0.2380      1.00000
    152      -0.1668      1.00000
    153      -0.1296      1.00000
    154      -0.0186      1.00000
    155       0.1450      1.00000
    156       0.6195      1.00000
    157       3.9142      0.00000
    158       4.8917      0.00000
    159       5.0670      0.00000
    160       5.5720      0.00000
    161       6.5829      0.00000
    162       6.6716      0.00000
 spin component 2
 k-point     3 :       0.4000   -0.2000    0.3333
  band No.  band energies     occupation
    147      -0.1669      1.00000
    148      -0.0289      1.00000
    149       0.1880      1.00000
    150       0.4027      1.00000
    151       0.5102      1.00000
    152       0.7251      1.00000
    153       2.8651      0.00000
    154       2.8697      0.00000
    155       3.0010      0.00000
    156       3.0379      0.00000
    157       4.7151      0.00000
    158       5.0554      0.00000
```

Pattern 2, reversed: 29 cycles, energy −338.5317 eV, root mean square force 0.875 eV/Å.

```
 spin component 1
 k-point     2 :       0.2000    0.0000    0.0000
  band No.  band energies     occupation
    151       0.0867      1.00000
    152       0.2912      1.00000
    153       0.4280      1.00000
    154       0.4602      1.00000
    155       0.6062      1.00000
    156       0.7946      1.00000
    157       3.7281      0.00000
    158       4.6335      0.00000
    159       4.9150      0.00000
    160       5.2854      0.00000
    161       6.2085      0.00000
    162       6.2606      0.00000
 spin component 2
 k-point     3 :       0.4000   -0.2000    0.3333
  band No.  band energies     occupation
    147      -0.7204      1.00000
    148      -0.6854      1.00000
    149      -0.3768      1.00000
    150      -0.2697      1.00000
    151       0.0808      1.00000
    152       0.1346      1.00000
    153       2.9698      0.00000
    154       3.0478      0.00000
    155       3.5489      0.00000
    156       3.7146      0.00000
    157       4.4007      0.00000
    158       4.7484      0.00000
```

| Pattern | Separation, forward (eV) | Reversed (eV) | Their mean (eV) | Less that at rest (meV) | Valence edge's shift (meV) | Conduction edge's shift (meV) |
| --- | --- | --- | --- | --- | --- | --- |
| 1 | 2.0579 | 2.5490 | 2.3035 | −372.5 | +75.5 | −297.0 |
| 2 | 2.5612 | 2.6199 | 2.5905 | −85.4 | +117.5 | +32.1 |

The mean shift of the gap is −228.9 meV, with a standard error of 143.5 meV over the 2 patterns.

### Wider groups of levels

Displacements also make the edge's levels repel those a little further out. That narrows the gap in the real crystal too, but a supercell holds only a few of those levels, and one that happens to lie close can push far too hard. In a flat band the outermost level is also just that of the site which the displacements favour most. The mean of a wider group, cut off at the widest spacing between 0.15 and 0.35 eV from the edge, has none of these effects among its own levels, real or not, though it keeps those with deeper ones, and may take in other bands that move differently. Its difference from the edge's own shift is counted as an error. In the main supercell the wide groups have 8 and 8 of the valence and conduction levels, whose means lie 2.7984 eV apart at rest. In the small supercell the wide groups have 4 and 4 of the valence and conduction levels, whose means lie 2.7752 eV apart at rest.

| Supercell | T (K) | Pattern | Separation, forward (eV) | Reversed (eV) | Their mean less that at rest (meV) |
| --- | --- | --- | --- | --- | --- |
| Main | 0 | 1 | 2.7922 | 2.5937 | −105.5 |
| Main | 0 | 2 | 2.3455 | 2.9263 | −162.5 |
| Main | 0 | 3 | 2.6828 | 2.6956 | −109.2 |
| Main | 300 | 1 | 2.7298 | 2.4545 | −206.2 |
| Main | 300 | 2 | 2.2395 | 2.8320 | −262.7 |
| Main | 300 | 3 | 2.5516 | 2.5520 | −246.6 |
| Main | 600 | 1 | 2.6312 | 2.2493 | −358.1 |
| Main | 600 | 2 | 2.0579 | 2.6269 | −456.0 |
| Main | 600 | 3 | 2.3712 | 2.4101 | −407.8 |
| Small | 300 | 1 | 2.3289 | 2.7249 | −248.3 |
| Small | 300 | 2 | 2.7893 | 2.7480 | −6.5 |

### The amplitudes against DFT's forces

The displaced supercells also test the amplitudes. DFT's forces F do the work W = −F·u against the displacements u, which for harmonic motion is twice the energy E above rest. So 2E − W/2 is the quadratic part of DFT's energy, which should equal the potential's harmonic energy, and W/2 − E is the quartic part.

| T (K) | Pattern | Potential's harmonic energy (eV) | E, mean of the pair (eV) | W, mean of the pair (eV) | Quadratic part (eV) | Quartic part (eV) |
| --- | --- | --- | --- | --- | --- | --- |
| 0 | 1 | 1.693 | 2.159 | 4.401 | 2.118 | 0.041 |
| 0 | 2 | 1.693 | 2.142 | 4.350 | 2.109 | 0.033 |
| 0 | 3 | 1.693 | 2.155 | 4.384 | 2.119 | 0.037 |
| 300 | 1 | 3.084 | 4.483 | 9.192 | 4.371 | 0.113 |
| 300 | 2 | 3.084 | 4.480 | 9.313 | 4.304 | 0.176 |
| 300 | 3 | 3.084 | 4.591 | 9.562 | 4.400 | 0.190 |
| 600 | 1 | 5.433 | 8.269 | 17.316 | 7.880 | 0.389 |
| 600 | 2 | 5.433 | 8.494 | 18.400 | 7.788 | 0.706 |
| 600 | 3 | 5.433 | 8.580 | 18.391 | 7.964 | 0.616 |

The mean work over twice the potential's mean harmonic energy is r = 1.293 at 0 K, r = 1.517 at 300 K and r = 1.660 at 600 K. A ratio above 1, from either part, means that DFT's own amplitudes would be smaller. Their squares, and with them the shift, go as 1/√r at 0 K and nearer to 1/r when warm.

### Polar waves longer than the supercell

The Born charges haven't been calculated, so the part of the polar phonons whose waves are longer than the supercell isn't given. It would narrow the gap further.

### Thermal expansion

The supercells keep the static lattice. In the calculation of compression and biaxial strain, VASP's relaxations under pressure changed this polymorph's gap by dE/d ln V = 4.16 eV. The calculation of thermal expansion and heat capacity works to first order in the phonons' Grüneisen tensors, in the structure search's learned potential, which isn't PET-MAD. It gave the volume's expansion coefficient, in 10⁻⁶/K, as 40.6 at 100 K, 57.5 at 200 K, 63.7 at 300 K, 66.5 at 400 K and 68.8 at 600 K. That is joined by straight lines from zero at 0 K and integrated. This leaves out the expansion by zero-point motion, and takes the cell to swell in the shape in which it shrinks under pressure.

| T (K) | ΔV/V | Shift of the gap (meV) |
| --- | --- | --- |
| 300 | 0.01299 | 4.16 eV × 0.01299 = +54.0 |
| 600 | 0.03304 | 4.16 eV × 0.03304 = +137.4 |

### Error bars and the sum

The sampling error is the standard error over the patterns. The error from the choice of levels is the difference from the wide groups' mean shifts, of −125.7 meV at 0 K, −238.5 meV at 300 K and −407.3 meV at 600 K. The error from the size is the difference between the two supercells' wide groups at 300 K, |−238.5 − (−127.4)| = 111.1 meV, or that difference's standard error of 122.1 meV if it is more. It includes the smaller supercell's sampling noise and its coarser sum over the electrons' wave vectors, and tests no direction in which the two are equally long. At another temperature it is multiplied by the ratio of the wide groups' shifts, capped at 2. The error from the amplitudes is the shift times |1/√r − 1| at 0 K, and times |1/r − 1| above.

| T (K) | Sampling (meV) | Choice of levels (meV) | Supercell's size, by the wider groups (meV) | Amplitudes (meV) | In quadrature (meV) | DFT's restoring work over the harmonic one |
| --- | --- | --- | --- | --- | --- | --- |
| 0 | 3.8 | 317.8 | 64.4 | 53.5 | 328.7 | 1.29 |
| 300 | 20.1 | 379.7 | 122.1 | 210.6 | 451.5 | 1.52 |
| 600 | 18.5 | 482.1 | 208.5 | 353.6 | 633.4 | 1.66 |

The parts add up as follows, and their bars in quadrature.

| T (K) | In the supercell (meV) | By expansion (meV) | In all (meV) |
| --- | --- | --- | --- |
| 0 | −444 ± 329 | 0 | −444 ± 329 |
| 300, with strained bonds | −618 ± 452 | +54 | −564 ± 452 |
| 600, with strained bonds | −889 ± 633 | +137 | −752 ± 633 |

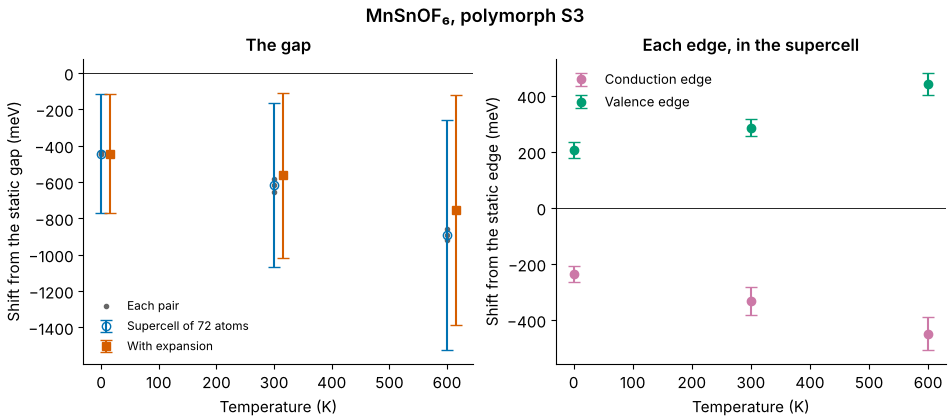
The gap's shift from its value with the atoms at rest, with its error bars (left), and each edge's shift in the main supercell, with its standard error (right). Points of one temperature are set a little apart. The harmonic points at 300 and 600 K have strained bonds.

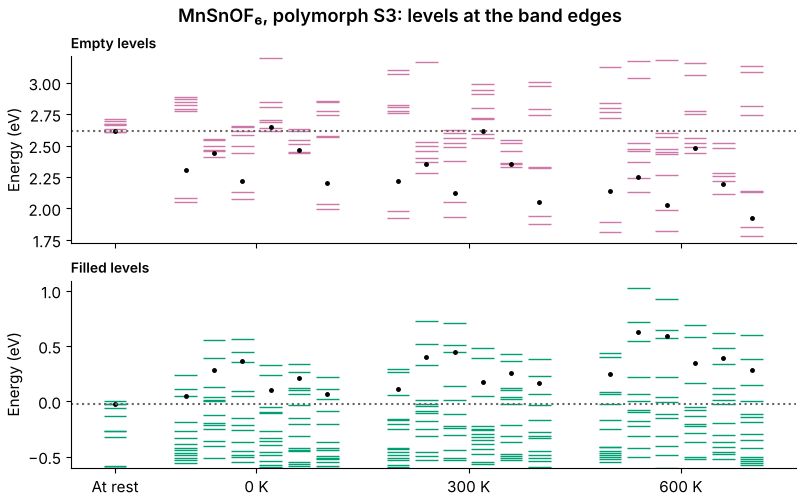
The levels at each band edge's wave vector in the main supercell, at rest and in each displaced arrangement that is used, measured from the highest filled level at rest. Black dots are the means that stand for the edges, and the dotted lines are those at rest.

### Limits

No bar covers the functional's error in the coupling, or the error of the expansion's part. Self-trapping, spin disorder and spin–orbit coupling are left out. Each edge is followed at one wave vector and in one spin, and another may pass it.

The conduction edge lies among many close levels, so its outermost ones pick out whichever sites the displacements favour. Reversal doesn't cancel that, and it grows with the supercell. Its wider group moves by −4, −59 and −117 meV, which that edge's standard errors don't cover, and the error from the choice of levels is one-sided, towards a smaller shift.

14 of the supercell's 213 modes are imaginary or under 0.25 THz in the potential. They are given no amplitude, so their part of the harmonic shift is missing and no bar covers it.

The potential has no minimum at this structure, as relaxing moved its atoms by up to 1.05 Å. Its curvatures were taken at DFT's positions, where its forces reach 1.27 eV/Å, and no dynamics was run in it. It has no spins.

At 0, 300 and 600 K DFT's restoring work is over 1.25 times the harmonic one. The amplitudes' error is then one-sided, towards a smaller shift. Rows where it is over 1.5 times are marked as strained. At 600 K the most shortened contact, F–F, closes from 3.91 to 2.86 Å.

The polar waves longer than the supercell are left out, and would narrow the gap further.

The expansion by zero-point motion is left out.

### Wall time and hardware

Phonons by finite displacements in PET-MAD, supercells of 72 and 36 atoms: 416 s of wall time on 16 virtual x86-64 CPUs (AMD EPYC), loading included

## Molecular dynamics of MnSnOF6, polymorph S3

Classical molecular dynamics in a learned interatomic potential, by velocity Verlet with stochastic rescaling of the velocities and of the cell, which sample the constant-temperature, constant-pressure ensemble. It asks whether the structure survives heat, where it melts, and how its atoms move. The nuclei are classical, which overstates the heat capacity and the expansion of light or stiffly bound atoms near room temperature, and understates their motion. The potential has no explicit electrons or spins. The runs last tens of picoseconds in small boxes, so surviving them shows that nothing happens quickly, and says nothing of slow decomposition.

### The box

Relaxed again in the learned potential, the cell has 18 atoms, with a = 5.490, b = 5.554 and c = 9.636 Å, α = 89.4°, β = 89.0° and γ = 60.5°. Its volume is 14.205 Å³ per atom, 1.2% more than in r²SCAN+rVV10. This is the smallest cell with its shortest edges, and all directions below refer to it.

| Atom | Element | x | y | z |
| --- | --- | --- | --- | --- |
| 1 | O | 0.6793 | 0.0969 | 0.2579 |
| 2 | O | 0.5800 | 0.0879 | 0.1488 |
| 3 | F | 0.2411 | 0.2857 | 0.6003 |
| 4 | F | 0.6729 | 0.5935 | 0.3132 |
| 5 | F | 0.8617 | 0.7652 | 0.8421 |
| 6 | F | 0.1544 | 0.6165 | 0.3744 |
| 7 | F | 0.7283 | 0.7604 | 0.5724 |
| 8 | F | 0.1785 | 0.1094 | 0.3418 |
| 9 | F | 0.3366 | 0.2517 | 0.8719 |
| 10 | F | 0.0682 | 0.1029 | 0.0654 |
| 11 | F | 0.0891 | 0.5870 | 0.0999 |
| 12 | F | 0.8251 | 0.2900 | 0.8087 |
| 13 | F | 0.5847 | 0.6093 | 0.0381 |
| 14 | F | 0.7677 | 0.2469 | 0.5375 |
| 15 | Mn | 0.2900 | 0.7728 | 0.2055 |
| 16 | Mn | 0.6274 | 0.0987 | 0.7055 |
| 17 | Sn | 0.9600 | 0.4356 | 0.9543 |
| 18 | Sn | 0.9571 | 0.4363 | 0.4567 |

It was repeated 3×3×2 times, which gives 324 atoms and a box 14.3 Å wide at its narrowest. The time step was 2 fs, set by the lightest atom.

### Heating until it flows

Three independent runs began at 100 K and were heated at 20 K/ps at zero pressure, with the cell free to change size and shape. The first run's table has every element. Each row is a mean over 2 ps. An element's order is the projection of its 20 strongest Bragg amplitudes on those of the crystal at rest, Re Σ F(hkl) F₀(hkl)* / Σ |F₀(hkl)|². Vibration lowers it gently, and melting takes it to 0. Its move is the mean squared shift, in Å², of its atoms' mean positions since two rows before. The order counts as lost from where its mean over the atoms stays under 0.25, which sliding layers or turning groups can bring about too. The box flows from where every element's move stays over 1.5 Å².

| T (K) | Enthalpy (meV/atom) | V (Å³/atom) | O order | F order | Mn order | Sn order | Mean order | O move | F move | Mn move | Sn move |
| --- | --- | --- | --- | --- | --- | --- | --- | --- | --- | --- | --- |
| 120 | 0.0 | 14.349 | 0.97 | 0.96 | 0.99 | 1.00 | 0.97 | 0.00 | 0.00 | 0.00 | 0.00 |
| 160 | 9.7 | 14.376 | 0.96 | 0.95 | 0.99 | 0.99 | 0.96 | 0.00 | 0.00 | 0.00 | 0.00 |
| 200 | 21.1 | 14.391 | 0.95 | 0.91 | 0.99 | 0.99 | 0.93 | 0.00 | 0.01 | 0.00 | 0.00 |
| 240 | 31.4 | 14.479 | 0.93 | 0.86 | 0.99 | 0.99 | 0.89 | 0.02 | 0.02 | 0.00 | 0.00 |
| 280 | 43.5 | 14.547 | 0.90 | 0.77 | 0.99 | 0.99 | 0.83 | 0.04 | 0.03 | 0.00 | 0.00 |
| 320 | 56.9 | 14.698 | 0.89 | 0.77 | 0.98 | 0.99 | 0.83 | 0.02 | 0.04 | 0.00 | 0.00 |
| 360 | 64.6 | 14.728 | 0.88 | 0.74 | 0.98 | 0.99 | 0.81 | 0.03 | 0.02 | 0.00 | 0.00 |
| 400 | 73.2 | 14.714 | 0.85 | 0.63 | 0.98 | 0.98 | 0.73 | 0.20 | 0.09 | 0.00 | 0.00 |
| 440 | 87.7 | 14.801 | 0.86 | 0.74 | 0.97 | 0.98 | 0.80 | 0.12 | 0.02 | 0.00 | 0.00 |
| 480 | 97.3 | 14.797 | 0.86 | 0.75 | 0.97 | 0.98 | 0.81 | 0.16 | 0.04 | 0.00 | 0.00 |
| 520 | 109.5 | 14.896 | 0.85 | 0.69 | 0.97 | 0.98 | 0.77 | 0.39 | 0.01 | 0.00 | 0.00 |
| 560 | 117.4 | 14.719 | 0.86 | 0.72 | 0.97 | 0.98 | 0.79 | 0.36 | 0.01 | 0.00 | 0.00 |
| 600 | 123.0 | 14.820 | 0.84 | 0.69 | 0.97 | 0.98 | 0.77 | 0.25 | 0.01 | 0.00 | 0.00 |
| 640 | 136.5 | 14.861 | 0.83 | 0.67 | 0.96 | 0.97 | 0.75 | 0.23 | 0.02 | 0.00 | 0.00 |
| 680 | 148.1 | 14.876 | 0.84 | 0.67 | 0.96 | 0.97 | 0.75 | 0.19 | 0.01 | 0.00 | 0.00 |
| 720 | 159.2 | 14.869 | 0.81 | 0.64 | 0.96 | 0.97 | 0.73 | 0.32 | 0.01 | 0.00 | 0.00 |
| 760 | 166.2 | 14.945 | 0.82 | 0.66 | 0.96 | 0.97 | 0.74 | 0.21 | 0.01 | 0.00 | 0.00 |
| 800 | 182.4 | 14.988 | 0.81 | 0.68 | 0.96 | 0.96 | 0.76 | 0.28 | 0.01 | 0.00 | 0.00 |
| 840 | 197.4 | 15.080 | 0.81 | 0.65 | 0.95 | 0.96 | 0.74 | 0.22 | 0.01 | 0.00 | 0.00 |
| 880 | 204.1 | 15.045 | 0.82 | 0.64 | 0.94 | 0.96 | 0.73 | 0.46 | 0.01 | 0.00 | 0.00 |
| 920 | 208.8 | 15.116 | 0.80 | 0.64 | 0.94 | 0.96 | 0.72 | 0.18 | 0.01 | 0.00 | 0.00 |
| 960 | 222.5 | 14.986 | 0.82 | 0.60 | 0.94 | 0.95 | 0.70 | 0.30 | 0.01 | 0.00 | 0.00 |
| 1000 | 231.3 | 15.061 | 0.78 | 0.62 | 0.93 | 0.95 | 0.71 | 0.17 | 0.01 | 0.00 | 0.00 |
| 1040 | 244.5 | 14.907 | 0.77 | 0.58 | 0.93 | 0.95 | 0.68 | 0.17 | 0.01 | 0.00 | 0.00 |
| 1080 | 263.0 | 15.002 | 0.77 | 0.58 | 0.92 | 0.94 | 0.68 | 0.23 | 0.01 | 0.00 | 0.00 |
| 1120 | 264.1 | 15.109 | 0.78 | 0.56 | 0.91 | 0.93 | 0.67 | 0.08 | 0.01 | 0.00 | 0.00 |
| 1160 | 274.5 | 15.136 | 0.76 | 0.57 | 0.91 | 0.94 | 0.67 | 0.16 | 0.01 | 0.01 | 0.00 |
| 1200 | 291.6 | 15.093 | 0.75 | 0.56 | 0.91 | 0.94 | 0.66 | 0.12 | 0.01 | 0.01 | 0.00 |
| 1240 | 297.9 | 15.220 | 0.75 | 0.56 | 0.92 | 0.94 | 0.66 | 0.21 | 0.01 | 0.01 | 0.00 |
| 1280 | 303.3 | 15.192 | 0.77 | 0.58 | 0.92 | 0.95 | 0.68 | 0.19 | 0.01 | 0.01 | 0.01 |
| 1320 | 321.5 | 15.257 | 0.76 | 0.53 | 0.91 | 0.93 | 0.64 | 0.16 | 0.02 | 0.01 | 0.01 |
| 1360 | 332.9 | 15.207 | 0.75 | 0.53 | 0.90 | 0.93 | 0.64 | 0.13 | 0.01 | 0.01 | 0.01 |
| 1400 | 333.9 | 15.175 | 0.74 | 0.53 | 0.89 | 0.92 | 0.64 | 0.12 | 0.02 | 0.01 | 0.01 |
| 1440 | 352.0 | 15.209 | 0.74 | 0.52 | 0.89 | 0.92 | 0.63 | 0.12 | 0.02 | 0.01 | 0.01 |
| 1480 | 368.1 | 15.332 | 0.74 | 0.51 | 0.88 | 0.91 | 0.62 | 0.11 | 0.02 | 0.01 | 0.01 |
| 1520 | 377.3 | 15.289 | 0.75 | 0.51 | 0.88 | 0.91 | 0.62 | 0.15 | 0.02 | 0.01 | 0.01 |
| 1560 | 387.6 | 15.318 | 0.73 | 0.49 | 0.87 | 0.90 | 0.61 | 0.10 | 0.03 | 0.01 | 0.01 |
| 1600 | 409.4 | 15.409 | 0.72 | 0.47 | 0.84 | 0.87 | 0.58 | 0.14 | 0.04 | 0.02 | 0.02 |
| 1640 | 418.3 | 15.397 | 0.67 | 0.43 | 0.81 | 0.85 | 0.55 | 1.52 | 0.27 | 0.06 | 0.13 |
| 1680 | 422.8 | 15.490 | 0.67 | 0.46 | 0.82 | 0.87 | 0.57 | 2.07 | 0.34 | 0.09 | 0.03 |
| 1720 | 470.8 | 15.800 | 0.57 | 0.30 | 0.65 | 0.73 | 0.42 | 0.65 | 0.85 | 0.33 | 0.48 |
| 1760 | 509.4 | 16.470 | 0.34 | 0.15 | 0.36 | 0.44 | 0.22 | 4.18 | 2.90 | 1.80 | 1.82 |
| 1800 | 546.1 | 18.056 | 0.09 | 0.02 | 0.10 | 0.11 | 0.04 | 19.12 | 7.99 | 5.22 | 4.75 |
| 1840 | 572.1 | 19.139 | 0.01 | 0.00 | 0.02 | 0.02 | 0.00 | 28.84 | 10.93 | 7.56 | 6.01 |
| 1880 | 604.6 | 20.593 | 0.02 | -0.01 | 0.00 | 0.01 | 0.00 | 30.18 | 13.99 | 12.05 | 7.96 |
| 1920 | 605.2 | 22.011 | 0.00 | -0.01 | 0.00 | 0.00 | -0.01 | 36.88 | 19.41 | 15.49 | 12.85 |
| 1960 | 652.0 | 23.189 | -0.03 | 0.00 | 0.01 | 0.02 | 0.00 | 67.68 | 21.02 | 17.32 | 17.01 |

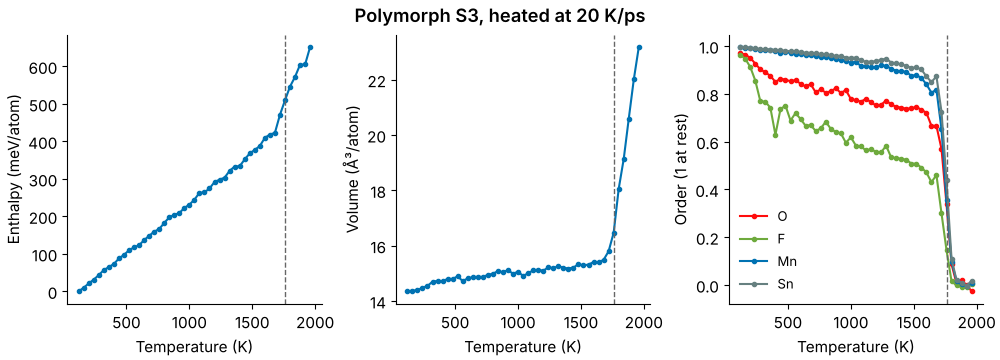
The enthalpy (from the first point), volume and each element's order as polymorph S3 is heated at 20 K/ps in the learned potential. The dashed line, at 1760 K, is where the order's mean over the atoms falls under 0.25 for good.

Heated at 20 K/ps, the crystal lost its order at about 1760 K and flowed from there. A perfect crystal with no surface superheats at this rate, so it would melt below where it flowed.

Another run, with the order's mean over the atoms, and the least move among the elements:

| T (K) | Enthalpy (meV/atom) | V (Å³/atom) | Mean order | Move |
| --- | --- | --- | --- | --- |
| 120 | 0.0 | 14.269 | 0.96 | 0.00 |
| 160 | 10.2 | 14.365 | 0.96 | 0.00 |
| 200 | 19.0 | 14.408 | 0.93 | 0.00 |
| 240 | 30.2 | 14.480 | 0.92 | 0.00 |
| 280 | 41.2 | 14.436 | 0.90 | 0.00 |
| 320 | 50.6 | 14.498 | 0.86 | 0.00 |
| 360 | 64.5 | 14.599 | 0.89 | 0.00 |
| 400 | 76.1 | 14.741 | 0.83 | 0.00 |
| 440 | 88.2 | 14.774 | 0.81 | 0.00 |
| 480 | 98.4 | 14.803 | 0.79 | 0.00 |
| 520 | 112.7 | 14.806 | 0.76 | 0.00 |
| 560 | 116.8 | 14.887 | 0.77 | 0.00 |
| 600 | 125.8 | 14.830 | 0.76 | 0.00 |
| 640 | 137.0 | 14.931 | 0.78 | 0.00 |
| 680 | 149.2 | 14.893 | 0.78 | 0.00 |
| 720 | 157.0 | 14.862 | 0.75 | 0.00 |
| 760 | 170.7 | 14.979 | 0.74 | 0.00 |
| 800 | 181.4 | 14.879 | 0.73 | 0.00 |
| 840 | 188.5 | 14.892 | 0.73 | 0.00 |
| 880 | 201.5 | 14.923 | 0.72 | 0.00 |
| 920 | 215.4 | 15.060 | 0.71 | 0.00 |
| 960 | 225.0 | 15.020 | 0.71 | 0.00 |
| 1000 | 235.4 | 15.089 | 0.69 | 0.00 |
| 1040 | 242.8 | 15.115 | 0.69 | 0.00 |
| 1080 | 257.5 | 15.131 | 0.69 | 0.00 |
| 1120 | 271.3 | 15.154 | 0.68 | 0.00 |
| 1160 | 275.2 | 15.245 | 0.68 | 0.00 |
| 1200 | 276.9 | 15.078 | 0.66 | 0.01 |
| 1240 | 300.4 | 15.335 | 0.67 | 0.01 |
| 1280 | 308.0 | 15.084 | 0.66 | 0.00 |
| 1320 | 328.3 | 15.217 | 0.65 | 0.01 |
| 1360 | 339.0 | 15.204 | 0.64 | 0.01 |
| 1400 | 352.0 | 15.456 | 0.64 | 0.01 |
| 1440 | 350.8 | 15.334 | 0.62 | 0.01 |
| 1480 | 368.4 | 15.260 | 0.63 | 0.01 |
| 1520 | 381.0 | 15.444 | 0.61 | 0.01 |
| 1560 | 407.6 | 15.470 | 0.60 | 0.01 |
| 1600 | 412.3 | 15.359 | 0.58 | 0.02 |
| 1640 | 405.1 | 15.497 | 0.58 | 0.01 |
| 1680 | 454.8 | 15.650 | 0.54 | 0.04 |
| 1720 | 474.2 | 16.078 | 0.42 | 0.18 |
| 1760 | 495.8 | 16.235 | 0.25 | 1.21 |
| 1800 | 547.5 | 17.088 | 0.07 | 2.08 |
| 1840 | 594.3 | 18.599 | 0.01 | 4.80 |
| 1880 | 610.9 | 19.631 | 0.00 | 9.58 |
| 1920 | 614.8 | 20.825 | 0.00 | 10.03 |
| 1960 | 614.6 | 21.707 | 0.00 | 11.24 |

Another run, with the order's mean over the atoms, and the least move among the elements:

| T (K) | Enthalpy (meV/atom) | V (Å³/atom) | Mean order | Move |
| --- | --- | --- | --- | --- |
| 120 | 0.0 | 14.376 | 0.96 | 0.00 |
| 160 | 9.1 | 14.393 | 0.94 | 0.00 |
| 200 | 17.9 | 14.321 | 0.93 | 0.00 |
| 240 | 31.1 | 14.358 | 0.91 | 0.00 |
| 280 | 42.6 | 14.491 | 0.91 | 0.00 |
| 320 | 54.2 | 14.510 | 0.91 | 0.00 |
| 360 | 63.8 | 14.610 | 0.91 | 0.00 |
| 400 | 71.0 | 14.614 | 0.88 | 0.00 |
| 440 | 84.5 | 14.798 | 0.81 | 0.00 |
| 480 | 92.8 | 14.799 | 0.82 | 0.00 |
| 520 | 108.5 | 14.764 | 0.77 | 0.00 |
| 560 | 120.1 | 14.790 | 0.77 | 0.00 |
| 600 | 130.0 | 14.847 | 0.76 | 0.00 |
| 640 | 140.9 | 14.798 | 0.73 | 0.00 |
| 680 | 146.7 | 14.718 | 0.74 | 0.00 |
| 720 | 163.5 | 14.869 | 0.73 | 0.00 |
| 760 | 167.5 | 14.976 | 0.73 | 0.00 |
| 800 | 178.0 | 14.993 | 0.74 | 0.00 |
| 840 | 187.7 | 14.982 | 0.73 | 0.00 |
| 880 | 200.8 | 14.969 | 0.72 | 0.00 |
| 920 | 215.0 | 15.095 | 0.69 | 0.00 |
| 960 | 226.0 | 15.183 | 0.71 | 0.00 |
| 1000 | 227.8 | 15.002 | 0.70 | 0.00 |
| 1040 | 242.7 | 14.992 | 0.70 | 0.00 |
| 1080 | 253.8 | 15.080 | 0.71 | 0.00 |
| 1120 | 262.7 | 14.998 | 0.68 | 0.00 |
| 1160 | 267.9 | 15.138 | 0.69 | 0.00 |
| 1200 | 284.3 | 15.111 | 0.66 | 0.00 |
| 1240 | 296.3 | 15.129 | 0.66 | 0.00 |
| 1280 | 311.2 | 15.155 | 0.65 | 0.01 |
| 1320 | 320.7 | 15.149 | 0.66 | 0.01 |
| 1360 | 339.3 | 15.344 | 0.64 | 0.01 |
| 1400 | 344.1 | 15.392 | 0.66 | 0.00 |
| 1440 | 354.2 | 15.378 | 0.63 | 0.01 |
| 1480 | 357.8 | 15.297 | 0.65 | 0.01 |
| 1520 | 371.3 | 15.204 | 0.63 | 0.01 |
| 1560 | 386.5 | 15.578 | 0.60 | 0.01 |
| 1600 | 401.7 | 15.543 | 0.57 | 0.02 |
| 1640 | 428.7 | 15.540 | 0.54 | 0.03 |
| 1680 | 441.4 | 15.486 | 0.54 | 0.03 |
| 1720 | 431.0 | 15.592 | 0.57 | 0.03 |
| 1760 | 453.3 | 15.538 | 0.54 | 0.05 |
| 1800 | 458.6 | 15.520 | 0.57 | 0.02 |
| 1840 | 478.3 | 15.578 | 0.53 | 0.08 |
| 1880 | 488.0 | 15.958 | 0.48 | 0.10 |
| 1920 | 556.7 | 16.591 | 0.17 | 1.51 |
| 1960 | 609.5 | 18.298 | 0.01 | 7.67 |
| 2000 | 631.5 | 19.444 | 0.00 | 10.30 |
| 2040 | 664.2 | 21.028 | -0.01 | 10.97 |
| 2080 | 658.2 | 22.287 | 0.00 | 14.51 |
| 2120 | 687.7 | 22.404 | 0.00 | 16.59 |

Read in the same way, the runs give:

| Run | Order lost (K) | Flows (K) |
| --- | --- | --- |
| 1 | 1760 | 1760 |
| 2 | 1760 | 1800 |
| 3 | 1920 | 1920 |

Over 3 independent heating runs the order was lost at 1813 ± 53 K. That error is the runs' scatter, and leaves out the potential's own. It is the standard error of the mean, or half the step between rows if that is larger.

### The crystal beside its own melt

A second copy of the box was melted, and cooled to 1240 K. That melt and the crystal were each followed there for 8 ps at zero pressure. The enthalpy is from the crystal at rest. Errors are from five blocks, and are doubled, since blocks so short are correlated.

|  | Enthalpy (meV/atom) | V (Å³/atom) |
| --- | --- | --- |
| Crystal | 326.3 ± 5.2 | 15.132 ± 0.100 |
| Melt | 435.6 ± 8.1 | 20.931 ± 0.576 |

So the difference in enthalpy at that temperature is 435.6 − 326.3 = 109 ± 10 meV per atom, and the volume changes by 20.931/15.132 − 1 = 38%. A melt that is thick at that temperature may not have had time to settle, which those errors leave out. This is not given as a heat of melting, since a separate melt at 1590 K boiled.

That separate melt had volumes of 30.20, 30.94, 35.68, 38.32, 40.39, 40.78, 43.47, 52.40, 57.36 and 66.11 Å³ per atom in successive tenths of its run.

A surface takes away the barrier to melting, so such a melt was stacked on a slab of the crystal 39.6 Å thick, cut across the c axis where that leaves the least dipole. That gave 972 atoms, 68.9 Å long, with two interfaces of 249 Å². Copies settled for 4 ps at each temperature and then ran for 40 ps at zero pressure. Melting takes up heat and freezing gives it out, so the enthalpy shows which side grows. The table has it in meV per atom, from the mean of each run's first three values.

| Time (ps) | 1010 K | 1130 K | 1260 K | 1390 K | 1510 K | 1640 K |
| --- | --- | --- | --- | --- | --- | --- |
| 1 | 3.3 | -0.6 | 2.2 | -0.7 | 3.0 | -7.3 |
| 3 | -0.7 | 3.3 | 3.3 | -1.0 | -4.4 | -0.2 |
| 5 | -2.7 | -2.7 | -5.5 | 1.7 | 1.5 | 7.6 |
| 7 | -0.5 | -16.4 | -9.6 | 0.6 | 11.4 | 12.6 |
| 9 | -7.3 | -16.3 | -8.8 | 4.9 | 21.2 | 11.9 |
| 11 | -7.2 | -16.8 | -11.3 | 7.4 | 16.2 | 17.0 |
| 13 | -8.0 | -15.1 | -5.6 | 12.9 | 14.7 | 28.4 |
| 15 | -8.0 | -18.4 | -5.7 | 8.4 | 22.2 | 19.8 |
| 17 | -7.3 | -19.3 | -5.6 | 4.5 | 30.1 | 30.9 |
| 19 | -9.8 | -16.9 | -10.1 | 2.7 | 31.3 | 20.1 |
| 21 | -15.5 | -17.4 | -16.7 | -4.6 | 38.4 | 15.8 |
| 23 | -10.2 | -26.0 | -14.1 | 2.3 | 36.6 | 35.5 |
| 25 | -5.1 | -20.9 | -8.2 | 7.9 | 49.7 | 18.6 |
| 27 | -11.0 | -22.2 | -17.3 | -6.2 | 37.1 | 21.4 |
| 29 | -18.2 | -25.9 | -15.3 | 2.2 | 54.4 | 21.9 |
| 31 | -14.9 | -23.2 | -14.5 | -4.6 | 49.8 | 30.9 |
| 33 | -17.3 | -24.1 | -11.4 | -7.9 | 40.3 | 31.1 |
| 35 | -23.3 | -18.8 | -10.7 | -2.6 | 44.0 | 25.0 |
| 37 | -16.4 | -27.7 | -21.9 | -10.1 | 45.9 | 29.3 |
| 39 | -21.2 | -20.0 | -26.7 | -5.0 | 40.0 | 17.8 |

The mean of the last three values, over the melt's excess enthalpy of 109 meV per atom, is the run's rise. It misses what melted sooner, so it can be small in a hot run whose slab has gone. Its error is from the scatter between successive values, taken 1.6 times since they are correlated. The table also gives the share of each element's atoms in the slab that ended within 1.5 Å of where they began, and the share of the melt's atoms within 0.7 Å of the crystal's lattice, carried on beyond its faces, at the start and at the end. A run melts if its rise is over 6% and over twice its error. If instead no element kept 30% of its places, its slab counts as gone, by melting while it settled, provided that a colder run melted. Otherwise it has only left its places, as sliding would do too. It grows if half the melt ends on the lattice, or if the enthalpy fell by 6% and the share on the lattice rose by 10 points, since a cold melt also gives out heat by relaxing.

| T (K) | Rise (%) | O kept (%) | F kept (%) | Mn kept (%) | Sn kept (%) | Melt on the lattice (%) | Verdict |
| --- | --- | --- | --- | --- | --- | --- | --- |
| 1010 | -19 ± 4 | 75 | 91 | 94 | 96 | 5 to 5 | steady |
| 1130 | -20 ± 4 | 75 | 81 | 93 | 90 | 6 to 5 | steady |
| 1260 | -18 ± 4 | 72 | 71 | 85 | 75 | 3 to 4 | steady |
| 1390 | -5 ± 5 | 51 | 55 | 74 | 67 | 6 to 5 | steady |
| 1510 | 40 ± 7 | 0 | 1 | 0 | 1 | 4 to 4 | melts |
| 1640 | 22 ± 8 | 0 | 1 | 0 | 0 | 6 to 5 | melts |

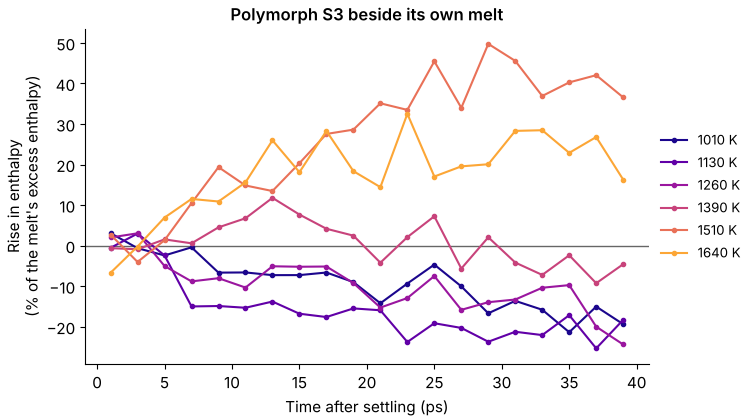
The enthalpy of a box of polymorph S3 and its melt against time, at 6 temperatures, from each run's start and as a share of the melt's excess enthalpy. A rising line is melting, and a falling one is growth or a relaxing melt. A level line is a slab that neither melts nor grows, or one that has already gone.

Beside its own melt it melted from 1510 K, and at 1390 K did not clearly melt in 40 ps. It was never seen to grow, so the melting point may be well below 1510 K, and below runs in which the slab stood. A complex crystal grows far more slowly than it melts, and a slab this thin can melt a little below the bulk. This is melting to a liquid of the same composition, and a real sample may first split into other compounds, which takes longer than any of these runs.

### Runs at fixed temperatures

Independent runs began from the crystal at rest. Each settled for 10 ps and was measured for 20 ps at zero pressure, and then ran for 20 ps in its mean cell with a weak thermostat, so that the vibrations are undisturbed. The temperatures were chosen from the runs above. The enthalpy is measured from the crystal at rest, and errors are from five blocks.

| T set (K) | T found (K) | Enthalpy (meV/atom) | V (Å³/atom) | a (Å) | b (Å) | c (Å) | α (°) | β (°) | γ (°) |
| --- | --- | --- | --- | --- | --- | --- | --- | --- | --- |
| 300 | 298 | 78.5 ± 0.3 | 14.572 ± 0.013 | 5.584 ± 0.008 | 5.574 ± 0.016 | 9.728 ± 0.006 | 90.55 ± 0.19 | 90.37 ± 0.12 | 60.04 ± 0.14 |
| 575 | 571 | 151.9 ± 1.8 | 14.873 ± 0.011 | 5.607 ± 0.010 | 5.613 ± 0.009 | 9.822 ± 0.006 | 89.97 ± 0.05 | 89.81 ± 0.14 | 60.02 ± 0.12 |
| 850 | 849 | 224.5 ± 1.4 | 14.994 ± 0.018 | 5.624 ± 0.008 | 5.623 ± 0.007 | 9.836 ± 0.009 | 90.25 ± 0.08 | 90.43 ± 0.09 | 60.22 ± 0.18 |
| 1125 | 1126 | 299.6 ± 3.3 | 15.143 ± 0.026 | 5.642 ± 0.009 | 5.661 ± 0.008 | 9.854 ± 0.017 | 89.81 ± 0.29 | 90.08 ± 0.08 | 60.03 ± 0.14 |
| 1400 | 1390 | 372.3 ± 3.8 | 15.262 ± 0.011 | 5.660 ± 0.013 | 5.659 ± 0.013 | 9.898 ± 0.022 | 89.85 ± 0.45 | 90.31 ± 0.39 | 60.11 ± 0.26 |

A run that is still changing shows a drift. These are successive tenths of each measured stretch, as the enthalpy in meV per atom and V in Å³ per atom.

| Tenth | 300 K | 575 K | 850 K | 1125 K | 1400 K |
| --- | --- | --- | --- | --- | --- |
| 1 | 80.5, 14.669 | 148.1, 14.853 | 215.3, 14.999 | 292.8, 15.081 | 375.0, 15.375 |
| 2 | 77.2, 14.511 | 148.8, 14.821 | 228.5, 15.034 | 294.4, 15.076 | 361.9, 15.167 |
| 3 | 78.6, 14.567 | 150.9, 14.863 | 224.6, 14.962 | 317.6, 15.240 | 365.7, 15.291 |
| 4 | 79.3, 14.622 | 157.6, 14.934 | 219.1, 15.098 | 306.4, 15.193 | 356.9, 15.178 |
| 5 | 79.6, 14.633 | 155.8, 14.915 | 225.9, 15.015 | 295.1, 15.085 | 368.2, 15.250 |
| 6 | 76.2, 14.543 | 159.6, 14.853 | 227.3, 14.938 | 292.7, 15.111 | 388.5, 15.229 |
| 7 | 77.7, 14.562 | 146.3, 14.948 | 231.7, 15.068 | 297.8, 15.116 | 386.5, 15.364 |
| 8 | 77.4, 14.494 | 149.6, 14.826 | 226.3, 14.965 | 300.6, 15.171 | 379.3, 15.224 |
| 9 | 79.5, 14.622 | 152.5, 14.842 | 223.6, 14.916 | 302.7, 15.279 | 367.5, 15.229 |
| 10 | 78.9, 14.501 | 150.0, 14.874 | 222.7, 14.948 | 295.9, 15.082 | 373.3, 15.313 |

Straight lines were put through the runs at 300, 575, 850, 1125 and 1400 K. They take the two coldest runs, and further ones for as long as the framework stands, no element diffuses and the relaxed frame stays within 3 meV per atom of the coldest's (below). A line's slope is Σ (T − T̄) y / Σ (T − T̄)², where T is the temperature found and Σ (T − T̄)² = 750271 K². With y = ln V, the volume's expansion is 30.277/750271 = 40 ± 5 × 10⁻⁶/K. The same for a, b and c gives 12 ± 2, 14 ± 3 and 14 ± 3 × 10⁻⁶/K. With y the enthalpy in meV, the heat capacity is 201379/750271 = 0.2684 meV/K per atom, or 3.11 ± 0.04 k. The errors are from the blocks' errors, or from the points' scatter about the line where that is larger. These are means over that range with classical nuclei, and a classical harmonic crystal has exactly 3 k.

### Whether it survives

The last frame of each run was relaxed at 0 K, cell and all. A crystal that only vibrated returns to its starting energy, one that gathered defects ends above it, and an end below it is a lower structure or distortion that this box can hold. The framework counts as standing if the order's mean over the atoms is over 0.2 and some element's is over 0.3.

| T (K) | O order | F order | Mn order | Sn order | Mean order | Relaxed energy (meV/atom) | Relaxed V (Å³/atom) | Atoms off their sites |
| --- | --- | --- | --- | --- | --- | --- | --- | --- |
| 300 | 0.85 | 0.59 | 0.98 | 0.99 | 0.71 | -0.2 | 14.224 | 72 F |
| 575 | 0.84 | 0.69 | 0.97 | 0.98 | 0.77 | -0.2 | 14.226 | 0 |
| 850 | 0.81 | 0.62 | 0.95 | 0.96 | 0.72 | -0.2 | 14.226 | 72 F |
| 1125 | 0.77 | 0.58 | 0.92 | 0.94 | 0.68 | -0.2 | 14.226 | 0 |
| 1400 | 0.74 | 0.52 | 0.88 | 0.92 | 0.63 | -0.2 | 14.227 | 0 |

The framework stood for 50 ps at 300, 575, 850, 1125 and 1400 K. Relaxed at 0 K, the last frame from 575, 1125 and 1400 K returned to the starting structure. That from 300 K ended level with the starting structure, with 72 atoms more than 0.7 Å from any starting site of their element, and 850 K gave such a state too. Most O atoms were at some time over 1 Å from their first site at 575, 850, 1125 and 1400 K, though no D was resolved. Wide swings, groups that turn or tilt, and a few hops can each do that. No element's own diffusion was resolved while the framework stood.

### Thermal motion

The atoms' paths were followed over the last 40 ps of each run.

The mean squared displacement of O, in Å²:

| Time (ps) | 300 K | 575 K | 850 K | 1125 K | 1400 K |
| --- | --- | --- | --- | --- | --- |
| 0.05 | 0.088 | 0.163 | 0.246 | 0.326 | 0.400 |
| 0.10 | 0.253 | 0.475 | 0.704 | 0.917 | 1.097 |
| 0.15 | 0.366 | 0.714 | 1.032 | 1.315 | 1.534 |
| 0.25 | 0.395 | 0.861 | 1.180 | 1.448 | 1.632 |
| 0.45 | 0.320 | 0.774 | 1.034 | 1.301 | 1.526 |
| 0.75 | 0.317 | 0.707 | 1.020 | 1.302 | 1.496 |
| 1.35 | 0.330 | 0.801 | 1.119 | 1.415 | 1.544 |
| 2.30 | 0.332 | 0.946 | 1.208 | 1.408 | 1.567 |
| 4.00 | 0.354 | 1.029 | 1.219 | 1.404 | 1.576 |
| 6.00 | 0.371 | 1.048 | 1.253 | 1.398 | 1.556 |
| 8.00 | 0.381 | 1.100 | 1.277 | 1.430 | 1.639 |
| 10.00 | 0.368 | 1.070 | 1.327 | 1.356 | 1.542 |
| 12.00 | 0.365 | 1.076 | 1.286 | 1.424 | 1.630 |
| 14.00 | 0.381 | 1.085 | 1.249 | 1.457 | 1.550 |
| 16.00 | 0.398 | 1.004 | 1.272 | 1.442 | 1.690 |

The mean squared displacement of F, in Å²:

| Time (ps) | 300 K | 575 K | 850 K | 1125 K | 1400 K |
| --- | --- | --- | --- | --- | --- |
| 0.05 | 0.054 | 0.101 | 0.151 | 0.202 | 0.255 |
| 0.10 | 0.109 | 0.204 | 0.303 | 0.403 | 0.503 |
| 0.15 | 0.130 | 0.246 | 0.370 | 0.496 | 0.623 |
| 0.25 | 0.150 | 0.290 | 0.431 | 0.574 | 0.736 |
| 0.45 | 0.131 | 0.268 | 0.379 | 0.495 | 0.660 |
| 0.75 | 0.137 | 0.255 | 0.332 | 0.440 | 0.590 |
| 1.35 | 0.138 | 0.245 | 0.350 | 0.477 | 0.625 |
| 2.30 | 0.142 | 0.252 | 0.351 | 0.470 | 0.624 |
| 4.00 | 0.155 | 0.248 | 0.353 | 0.479 | 0.637 |
| 6.00 | 0.162 | 0.255 | 0.341 | 0.481 | 0.667 |
| 8.00 | 0.182 | 0.253 | 0.356 | 0.487 | 0.674 |
| 10.00 | 0.184 | 0.254 | 0.345 | 0.500 | 0.688 |
| 12.00 | 0.178 | 0.258 | 0.357 | 0.478 | 0.689 |
| 14.00 | 0.183 | 0.257 | 0.357 | 0.498 | 0.691 |
| 16.00 | 0.194 | 0.258 | 0.345 | 0.487 | 0.687 |

The mean squared displacement of Mn, in Å²:

| Time (ps) | 300 K | 575 K | 850 K | 1125 K | 1400 K |
| --- | --- | --- | --- | --- | --- |
| 0.05 | 0.025 | 0.047 | 0.072 | 0.099 | 0.124 |
| 0.10 | 0.044 | 0.089 | 0.146 | 0.212 | 0.278 |
| 0.15 | 0.042 | 0.084 | 0.151 | 0.233 | 0.327 |
| 0.25 | 0.055 | 0.099 | 0.166 | 0.243 | 0.344 |
| 0.45 | 0.042 | 0.081 | 0.139 | 0.210 | 0.317 |
| 0.75 | 0.037 | 0.072 | 0.123 | 0.197 | 0.296 |
| 1.35 | 0.038 | 0.075 | 0.132 | 0.209 | 0.310 |
| 2.30 | 0.035 | 0.074 | 0.130 | 0.203 | 0.300 |
| 4.00 | 0.042 | 0.077 | 0.135 | 0.208 | 0.302 |
| 6.00 | 0.039 | 0.078 | 0.132 | 0.196 | 0.317 |
| 8.00 | 0.043 | 0.081 | 0.136 | 0.209 | 0.313 |
| 10.00 | 0.038 | 0.074 | 0.127 | 0.200 | 0.304 |
| 12.00 | 0.040 | 0.076 | 0.138 | 0.192 | 0.305 |
| 14.00 | 0.039 | 0.081 | 0.135 | 0.201 | 0.324 |
| 16.00 | 0.039 | 0.078 | 0.135 | 0.201 | 0.328 |

The mean squared displacement of Sn, in Å²:

| Time (ps) | 300 K | 575 K | 850 K | 1125 K | 1400 K |
| --- | --- | --- | --- | --- | --- |
| 0.05 | 0.011 | 0.020 | 0.031 | 0.041 | 0.051 |
| 0.10 | 0.026 | 0.047 | 0.075 | 0.101 | 0.128 |
| 0.15 | 0.039 | 0.073 | 0.118 | 0.162 | 0.206 |
| 0.25 | 0.047 | 0.088 | 0.152 | 0.219 | 0.293 |
| 0.45 | 0.032 | 0.067 | 0.122 | 0.181 | 0.270 |
| 0.75 | 0.031 | 0.057 | 0.095 | 0.144 | 0.212 |
| 1.35 | 0.031 | 0.060 | 0.106 | 0.164 | 0.233 |
| 2.30 | 0.027 | 0.061 | 0.105 | 0.156 | 0.225 |
| 4.00 | 0.033 | 0.063 | 0.109 | 0.157 | 0.224 |
| 6.00 | 0.031 | 0.062 | 0.103 | 0.151 | 0.248 |
| 8.00 | 0.034 | 0.065 | 0.113 | 0.158 | 0.228 |
| 10.00 | 0.031 | 0.065 | 0.107 | 0.161 | 0.224 |
| 12.00 | 0.032 | 0.063 | 0.115 | 0.153 | 0.231 |
| 14.00 | 0.033 | 0.063 | 0.111 | 0.160 | 0.232 |
| 16.00 | 0.032 | 0.064 | 0.111 | 0.152 | 0.222 |

U is the variance of an atom's position along one direction, for the atoms that kept to one site, with their mean position over each picosecond within 1 Å of it, and B = 8π²U is the thermal factor that diffraction would measure. Their errors are from the scatter among copies of one site, and from how far the run was off its temperature, and are doubled, since the copies don't move independently. The counts and the furthest move compare an atom's mean position in the last picosecond with that in the first, so they leave out vibration and fast turning. D is a sixth of the slope of the mean squared displacement, between a tenth and four tenths of the run. It is resolved if it's over three times its error, from resampling the atoms, and ten atoms went beyond 2 Å, or if it's over twice its error and five went beyond 6 Å. The element then diffuses if two went beyond 6 Å, and otherwise D is an upper limit. Short of that, it changes place if any atom went beyond 2 Å, and strays if over a quarter of its atoms didn't keep to one site. Otherwise it vibrates, off its site if half its atoms ended over 0.5 Å from any.

| T (K) | Element | Atoms | Kept one site | Median from a site (Å) | U (Å²) | B (Å²) | Over 2 Å | Over 6 Å | Furthest (Å) | D (cm²/s) | Verdict |
| --- | --- | --- | --- | --- | --- | --- | --- | --- | --- | --- | --- |
| 300 | O | 36 | 29 | 0.46 | 0.0573 ± 0.0015 | 4.52 ± 0.12 | 0 | 0 | 1.2 | not resolved | vibrates |
| 300 | F | 216 | 216 | 0.50 | 0.0285 ± 0.0004 | 2.25 ± 0.03 | 0 | 0 | 0.6 | not resolved | vibrates off its site |
| 300 | Mn | 36 | 36 | 0.02 | 0.0066 ± 0.0001 | 0.52 ± 0.01 | 0 | 0 | 0.1 | not resolved | vibrates |
| 300 | Sn | 36 | 36 | 0.02 | 0.0054 ± 0.0001 | 0.43 ± 0.01 | 0 | 0 | 0.1 | not resolved | vibrates |
| 575 | O | 36 | 0 | 0.33 | none | none | 0 | 0 | 1.2 | not resolved | strays |
| 575 | F | 216 | 216 | 0.40 | 0.0420 ± 0.0006 | 3.31 ± 0.05 | 0 | 0 | 0.3 | not resolved | vibrates |
| 575 | Mn | 36 | 36 | 0.02 | 0.0129 ± 0.0003 | 1.02 ± 0.02 | 0 | 0 | 0.1 | not resolved | vibrates |
| 575 | Sn | 36 | 36 | 0.03 | 0.0106 ± 0.0002 | 0.83 ± 0.02 | 0 | 0 | 0.1 | not resolved | vibrates |
| 850 | O | 36 | 0 | 0.43 | none | none | 0 | 0 | 1.0 | not resolved | strays |
| 850 | F | 216 | 216 | 0.40 | 0.0587 ± 0.0004 | 4.64 ± 0.03 | 0 | 0 | 0.3 | not resolved | vibrates |
| 850 | Mn | 36 | 36 | 0.04 | 0.0225 ± 0.0004 | 1.78 ± 0.03 | 0 | 0 | 0.1 | not resolved | vibrates |
| 850 | Sn | 36 | 36 | 0.04 | 0.0182 ± 0.0003 | 1.44 ± 0.03 | 0 | 0 | 0.1 | not resolved | vibrates |
| 1125 | O | 36 | 0 | 0.39 | none | none | 0 | 0 | 0.9 | not resolved | strays |
| 1125 | F | 216 | 212 | 0.39 | 0.0781 ± 0.0005 | 6.17 ± 0.04 | 4 | 0 | 2.8 | not resolved | changes place |
| 1125 | Mn | 36 | 36 | 0.04 | 0.0346 ± 0.0006 | 2.73 ± 0.05 | 0 | 0 | 0.2 | not resolved | vibrates |
| 1125 | Sn | 36 | 36 | 0.06 | 0.0270 ± 0.0006 | 2.13 ± 0.04 | 0 | 0 | 0.2 | not resolved | vibrates |
| 1400 | O | 36 | 0 | 0.46 | none | none | 0 | 0 | 1.0 | not resolved | strays |
| 1400 | F | 216 | 207 | 0.42 | 0.1030 ± 0.0016 | 8.13 ± 0.13 | 7 | 0 | 2.8 | not resolved | changes place |
| 1400 | Mn | 36 | 36 | 0.08 | 0.0512 ± 0.0012 | 4.04 ± 0.10 | 0 | 0 | 0.3 | not resolved | vibrates |
| 1400 | Sn | 36 | 36 | 0.09 | 0.0387 ± 0.0008 | 3.05 ± 0.07 | 0 | 0 | 0.3 | not resolved | vibrates |

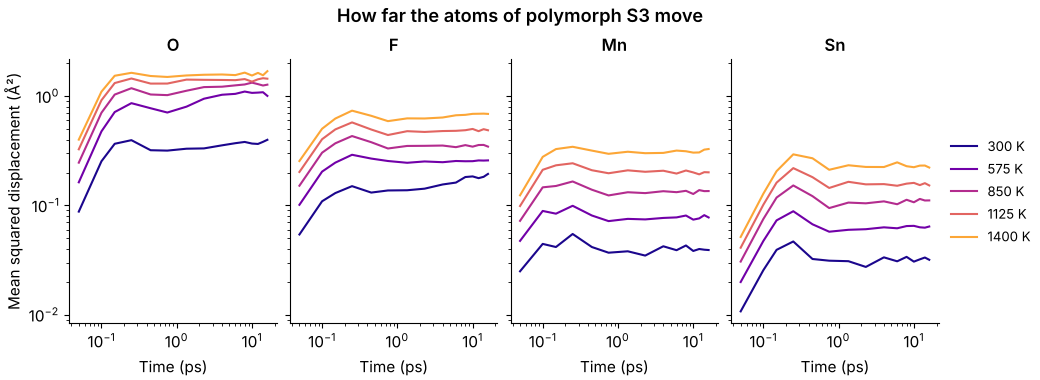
Each element's mean squared displacement against time in polymorph S3, with no defects put in. A level line is bounded motion, such as vibration or a group's turning, and one that keeps rising is hopping, diffusion or the sliding of layers or chains.

### Radial distributions

g(r) is the density of one element's atoms at a distance r from another's, over their mean density. It was gathered in the mean cell in steps of 0.05 Å, and is printed in steps of 0.1 Å from the first that isn't empty.

At 300 K:

| r (Å) | O–O | O–F | O–Mn | O–Sn | F–F | F–Mn | F–Sn | Mn–Mn | Mn–Sn | Sn–Sn |
| --- | --- | --- | --- | --- | --- | --- | --- | --- | --- | --- |
| 1.15 | 25.78 | 0 | 0 | 0 | 0 | 0 | 0 | 0 | 0 | 0 |
| 1.25 | 45.73 | 0 | 0 | 0 | 0 | 0 | 0 | 0 | 0 | 0 |
| 1.35 | 0 | 0 | 0 | 0 | 0 | 0 | 0 | 0 | 0 | 0 |
| 1.45 | 0 | 0 | 0 | 0 | 0 | 0 | 0 | 0 | 0 | 0 |
| 1.55 | 0 | 0 | 0 | 0 | 0 | 0 | 0 | 0 | 0 | 0 |
| 1.65 | 0 | 0 | 0 | 0 | 0 | 0 | 0 | 0 | 0 | 0 |
| 1.75 | 0 | 0 | 0 | 0 | 0 | 0 | 0 | 0 | 0 | 0 |
| 1.85 | 0 | 0 | 0 | 0 | 0 | 0 | 1.65 | 0 | 0 | 0 |
| 1.95 | 0 | 0 | 0 | 0 | 0 | 0.74 | 21.58 | 0 | 0 | 0 |
| 2.05 | 0 | 0 | 0 | 0 | 0 | 7.85 | 3.94 | 0 | 0 | 0 |
| 2.15 | 0 | 0 | 0 | 0 | 0 | 10.42 | 0.02 | 0 | 0 | 0 |
| 2.25 | 0 | 0 | 0 | 0 | 0 | 3.45 | 0 | 0 | 0 | 0 |
| 2.35 | 0 | 0.04 | 0.03 | 0 | 0.01 | 0.48 | 0 | 0 | 0 | 0 |
| 2.45 | 0 | 0.18 | 0.10 | 0 | 0.19 | 0.05 | 0 | 0 | 0 | 0 |
| 2.55 | 0 | 0.71 | 0.27 | 0 | 1.09 | 0 | 0 | 0 | 0 | 0 |
| 2.65 | 0 | 1.69 | 0.53 | 0 | 3.21 | 0 | 0 | 0 | 0 | 0 |
| 2.75 | 0 | 2.66 | 1.06 | 0 | 4.89 | 0 | 0 | 0 | 0 | 0 |
| 2.85 | 0 | 3.17 | 2.09 | 0 | 3.87 | 0 | 0 | 0 | 0 | 0 |
| 2.95 | 0 | 3.13 | 2.28 | 0 | 1.82 | 0 | 0 | 0 | 0 | 0 |
| 3.05 | 0 | 2.73 | 2.81 | 0.01 | 0.70 | 0 | 0 | 0 | 0 | 0 |
| 3.15 | 0 | 2.20 | 3.33 | 0.04 | 0.36 | 0 | 0 | 0 | 0 | 0 |
| 3.25 | 0 | 1.91 | 4.03 | 0.25 | 0.34 | 0 | 0 | 0 | 0 | 0 |
| 3.35 | 0 | 1.52 | 3.98 | 1.02 | 0.35 | 0 | 0.01 | 0 | 0 | 0 |
| 3.45 | 0 | 1.30 | 3.81 | 2.28 | 0.42 | 0 | 0.04 | 0 | 0 | 0 |
| 3.55 | 0 | 1.26 | 2.80 | 3.22 | 0.40 | 0 | 0.17 | 0 | 0 | 0 |
| 3.65 | 0 | 1.13 | 1.62 | 3.62 | 0.46 | 0 | 0.39 | 0 | 0 | 0 |
| 3.75 | 0 | 1.02 | 0.86 | 3.52 | 0.65 | 0.01 | 0.62 | 0 | 0.05 | 0 |
| 3.85 | 0 | 0.79 | 0.38 | 3.26 | 1.32 | 0.08 | 0.81 | 0 | 1.63 | 0 |
| 3.95 | 0 | 0.64 | 0.38 | 3.12 | 1.54 | 0.31 | 0.95 | 0 | 11.12 | 0 |
| 4.05 | 0 | 0.52 | 0.47 | 2.95 | 0.80 | 0.87 | 1.34 | 0 | 17.38 | 0 |
| 4.15 | 0 | 0.44 | 0.64 | 2.77 | 0.55 | 1.65 | 1.89 | 0 | 7.21 | 0 |
| 4.25 | 0.01 | 0.42 | 0.66 | 2.73 | 0.49 | 2.56 | 2.34 | 0 | 0.96 | 0 |
| 4.35 | 0 | 0.44 | 0.82 | 2.56 | 0.55 | 2.98 | 2.40 | 0 | 0.06 | 0 |
| 4.45 | 0.01 | 0.46 | 0.73 | 2.26 | 0.62 | 3.10 | 2.08 | 0 | 0 | 0 |
| 4.55 | 0.03 | 0.68 | 0.57 | 1.92 | 0.75 | 3.14 | 1.73 | 0 | 0 | 0.01 |
| 4.65 | 0.11 | 0.84 | 0.46 | 1.36 | 0.85 | 2.82 | 1.24 | 0 | 0 | 0.30 |
| 4.75 | 0.21 | 1.20 | 0.33 | 0.93 | 1.00 | 2.01 | 0.68 | 0 | 0 | 1.89 |
| 4.85 | 0.45 | 1.46 | 0.21 | 0.54 | 1.15 | 0.98 | 0.26 | 0 | 0 | 3.66 |
| 4.95 | 0.94 | 1.58 | 0.26 | 0.22 | 1.17 | 0.34 | 0.07 | 0 | 0 | 2.31 |
| 5.05 | 1.29 | 1.50 | 0.30 | 0.06 | 1.14 | 0.06 | 0.01 | 0 | 0 | 0.60 |
| 5.15 | 2.01 | 1.34 | 0.44 | 0.02 | 1.12 | 0.01 | 0.01 | 0.02 | 0 | 0.04 |
| 5.25 | 2.66 | 1.18 | 0.50 | 0 | 1.11 | 0.01 | 0.03 | 0.15 | 0 | 0.06 |
| 5.35 | 3.80 | 1.05 | 0.49 | 0 | 1.21 | 0.03 | 0.16 | 1.00 | 0 | 0.69 |
| 5.45 | 4.17 | 1.00 | 0.51 | 0 | 1.35 | 0.13 | 0.59 | 3.84 | 0 | 3.56 |
| 5.55 | 4.46 | 0.96 | 0.38 | 0 | 1.42 | 0.32 | 1.36 | 6.99 | 0 | 7.50 |
| 5.65 | 4.27 | 0.87 | 0.31 | 0 | 1.39 | 0.67 | 2.15 | 7.38 | 0 | 5.98 |
| 5.75 | 3.96 | 0.80 | 0.18 | 0 | 1.24 | 1.11 | 2.51 | 7.28 | 0 | 2.05 |
| 5.85 | 3.26 | 0.73 | 0.17 | 0.01 | 1.10 | 1.82 | 2.25 | 6.73 | 0 | 0.27 |
| 5.95 | 2.48 | 0.70 | 0.26 | 0.01 | 1.05 | 2.60 | 1.83 | 3.83 | 0 | 0.02 |

At 575 K:

| r (Å) | O–O | O–F | O–Mn | O–Sn | F–F | F–Mn | F–Sn | Mn–Mn | Mn–Sn | Sn–Sn |
| --- | --- | --- | --- | --- | --- | --- | --- | --- | --- | --- |
| 1.15 | 31.19 | 0 | 0 | 0 | 0 | 0 | 0 | 0 | 0 | 0 |
| 1.25 | 42.14 | 0 | 0 | 0 | 0 | 0 | 0 | 0 | 0 | 0 |
| 1.35 | 0 | 0 | 0 | 0 | 0 | 0 | 0 | 0 | 0 | 0 |
| 1.45 | 0 | 0 | 0 | 0 | 0 | 0 | 0 | 0 | 0 | 0 |
| 1.55 | 0 | 0 | 0 | 0 | 0 | 0 | 0 | 0 | 0 | 0 |
| 1.65 | 0 | 0 | 0 | 0 | 0 | 0 | 0 | 0 | 0 | 0 |
| 1.75 | 0 | 0 | 0 | 0 | 0 | 0 | 0.02 | 0 | 0 | 0 |
| 1.85 | 0 | 0 | 0 | 0 | 0 | 0.06 | 3.38 | 0 | 0 | 0 |
| 1.95 | 0 | 0 | 0 | 0 | 0 | 1.80 | 17.41 | 0 | 0 | 0 |
| 2.05 | 0 | 0 | 0 | 0 | 0 | 6.98 | 6.40 | 0 | 0 | 0 |
| 2.15 | 0 | 0 | 0 | 0 | 0 | 7.94 | 0.39 | 0 | 0 | 0 |
| 2.25 | 0 | 0.02 | 0.01 | 0 | 0.01 | 4.31 | 0.01 | 0 | 0 | 0 |
| 2.35 | 0 | 0.18 | 0.04 | 0 | 0.12 | 1.53 | 0 | 0 | 0 | 0 |
| 2.45 | 0 | 0.57 | 0.29 | 0 | 0.52 | 0.41 | 0 | 0 | 0 | 0 |
| 2.55 | 0 | 1.19 | 0.47 | 0 | 1.57 | 0.09 | 0 | 0 | 0 | 0 |
| 2.65 | 0 | 1.75 | 0.94 | 0 | 3.09 | 0.02 | 0 | 0 | 0 | 0 |
| 2.75 | 0 | 2.25 | 1.51 | 0 | 3.81 | 0 | 0 | 0 | 0 | 0 |
| 2.85 | 0 | 2.48 | 1.79 | 0 | 3.22 | 0 | 0 | 0 | 0 | 0 |
| 2.95 | 0 | 2.47 | 1.91 | 0.01 | 2.06 | 0 | 0 | 0 | 0 | 0 |
| 3.05 | 0 | 2.35 | 2.85 | 0.05 | 1.07 | 0 | 0 | 0 | 0 | 0 |
| 3.15 | 0 | 2.11 | 2.90 | 0.22 | 0.51 | 0 | 0 | 0 | 0 | 0 |
| 3.25 | 0 | 1.98 | 3.28 | 0.60 | 0.33 | 0 | 0 | 0 | 0 | 0 |
| 3.35 | 0 | 1.73 | 3.79 | 1.26 | 0.30 | 0 | 0.01 | 0 | 0 | 0 |
| 3.45 | 0 | 1.57 | 3.28 | 1.84 | 0.33 | 0 | 0.03 | 0 | 0 | 0 |
| 3.55 | 0 | 1.48 | 2.73 | 2.85 | 0.44 | 0 | 0.09 | 0 | 0 | 0 |
| 3.65 | 0 | 1.32 | 1.97 | 3.42 | 0.57 | 0 | 0.18 | 0 | 0.01 | 0 |
| 3.75 | 0 | 1.11 | 1.55 | 3.24 | 0.84 | 0.05 | 0.37 | 0 | 0.24 | 0 |
| 3.85 | 0 | 0.90 | 0.97 | 3.22 | 1.36 | 0.12 | 0.67 | 0 | 2.25 | 0 |
| 3.95 | 0 | 0.73 | 0.64 | 2.95 | 1.48 | 0.29 | 1.01 | 0 | 8.89 | 0 |
| 4.05 | 0 | 0.58 | 0.52 | 3.04 | 1.01 | 0.64 | 1.50 | 0 | 13.55 | 0 |
| 4.15 | 0.01 | 0.49 | 0.45 | 2.74 | 0.70 | 1.27 | 1.88 | 0 | 9.35 | 0 |
| 4.25 | 0 | 0.45 | 0.45 | 2.67 | 0.53 | 2.09 | 2.28 | 0 | 3.30 | 0 |
| 4.35 | 0.02 | 0.46 | 0.52 | 2.42 | 0.49 | 2.91 | 2.44 | 0 | 0.87 | 0 |
| 4.45 | 0.07 | 0.51 | 0.50 | 2.02 | 0.56 | 3.42 | 2.25 | 0 | 0.18 | 0 |
| 4.55 | 0.10 | 0.69 | 0.49 | 1.94 | 0.65 | 3.39 | 1.76 | 0 | 0.01 | 0.05 |
| 4.65 | 0.26 | 0.86 | 0.48 | 1.47 | 0.79 | 2.90 | 1.24 | 0 | 0 | 0.34 |
| 4.75 | 0.45 | 1.05 | 0.52 | 1.11 | 0.91 | 2.02 | 0.75 | 0 | 0 | 1.33 |
| 4.85 | 0.72 | 1.17 | 0.49 | 0.80 | 1.03 | 1.12 | 0.38 | 0 | 0 | 2.45 |
| 4.95 | 1.12 | 1.29 | 0.52 | 0.53 | 1.12 | 0.54 | 0.17 | 0 | 0 | 2.53 |
| 5.05 | 1.45 | 1.39 | 0.52 | 0.29 | 1.15 | 0.22 | 0.06 | 0.01 | 0 | 1.61 |
| 5.15 | 2.19 | 1.41 | 0.44 | 0.14 | 1.15 | 0.07 | 0.03 | 0.08 | 0 | 0.47 |
| 5.25 | 2.63 | 1.29 | 0.38 | 0.05 | 1.15 | 0.05 | 0.08 | 0.45 | 0 | 0.31 |
| 5.35 | 3.03 | 1.27 | 0.42 | 0.02 | 1.14 | 0.05 | 0.21 | 1.44 | 0 | 1.06 |
| 5.45 | 3.39 | 1.12 | 0.31 | 0 | 1.22 | 0.14 | 0.54 | 3.10 | 0 | 3.23 |
| 5.55 | 3.57 | 1.00 | 0.26 | 0 | 1.29 | 0.32 | 1.14 | 5.28 | 0 | 5.32 |
| 5.65 | 3.63 | 0.87 | 0.29 | 0 | 1.32 | 0.53 | 1.78 | 6.62 | 0 | 5.34 |
| 5.75 | 3.46 | 0.75 | 0.28 | 0 | 1.27 | 0.97 | 2.20 | 6.75 | 0 | 3.36 |
| 5.85 | 3.33 | 0.68 | 0.30 | 0.01 | 1.21 | 1.57 | 2.20 | 6.23 | 0 | 1.36 |
| 5.95 | 2.72 | 0.64 | 0.38 | 0.02 | 1.19 | 2.18 | 1.86 | 4.74 | 0 | 0.33 |

At 850 K:

| r (Å) | O–O | O–F | O–Mn | O–Sn | F–F | F–Mn | F–Sn | Mn–Mn | Mn–Sn | Sn–Sn |
| --- | --- | --- | --- | --- | --- | --- | --- | --- | --- | --- |
| 1.15 | 31.83 | 0 | 0 | 0 | 0 | 0 | 0 | 0 | 0 | 0 |
| 1.25 | 41.32 | 0 | 0 | 0 | 0 | 0 | 0 | 0 | 0 | 0 |
| 1.35 | 0.20 | 0 | 0 | 0 | 0 | 0 | 0 | 0 | 0 | 0 |
| 1.45 | 0 | 0 | 0 | 0 | 0 | 0 | 0 | 0 | 0 | 0 |
| 1.55 | 0 | 0 | 0 | 0 | 0 | 0 | 0 | 0 | 0 | 0 |
| 1.65 | 0 | 0 | 0 | 0 | 0 | 0 | 0 | 0 | 0 | 0 |
| 1.75 | 0 | 0 | 0 | 0 | 0 | 0.01 | 0.08 | 0 | 0 | 0 |
| 1.85 | 0 | 0 | 0 | 0 | 0 | 0.23 | 4.65 | 0 | 0 | 0 |
| 1.95 | 0 | 0 | 0 | 0 | 0 | 2.37 | 14.50 | 0 | 0 | 0 |
| 2.05 | 0 | 0 | 0 | 0 | 0 | 6.10 | 7.29 | 0 | 0 | 0 |
| 2.15 | 0 | 0.01 | 0.04 | 0 | 0.01 | 6.64 | 1.09 | 0 | 0 | 0 |
| 2.25 | 0 | 0.11 | 0.12 | 0 | 0.04 | 4.16 | 0.08 | 0 | 0 | 0 |
| 2.35 | 0 | 0.32 | 0.27 | 0 | 0.26 | 2.01 | 0 | 0 | 0 | 0 |
| 2.45 | 0 | 0.84 | 0.39 | 0 | 0.82 | 0.90 | 0 | 0 | 0 | 0 |
| 2.55 | 0 | 1.37 | 0.85 | 0 | 1.73 | 0.37 | 0 | 0 | 0 | 0 |
| 2.65 | 0 | 1.82 | 1.08 | 0 | 2.79 | 0.12 | 0 | 0 | 0 | 0 |
| 2.75 | 0 | 2.11 | 1.54 | 0 | 3.20 | 0.04 | 0 | 0 | 0 | 0 |
| 2.85 | 0 | 2.25 | 1.83 | 0.01 | 2.83 | 0.02 | 0 | 0 | 0 | 0 |
| 2.95 | 0 | 2.22 | 2.18 | 0.05 | 2.06 | 0 | 0 | 0 | 0 | 0 |
| 3.05 | 0 | 2.12 | 2.46 | 0.11 | 1.32 | 0 | 0 | 0 | 0 | 0 |
| 3.15 | 0 | 1.98 | 2.71 | 0.43 | 0.76 | 0 | 0 | 0 | 0 | 0 |
| 3.25 | 0 | 1.84 | 3.08 | 0.68 | 0.48 | 0 | 0 | 0 | 0 | 0 |
| 3.35 | 0 | 1.68 | 2.81 | 1.38 | 0.39 | 0 | 0.03 | 0 | 0 | 0 |
| 3.45 | 0 | 1.62 | 2.83 | 2.09 | 0.39 | 0.01 | 0.07 | 0 | 0 | 0 |
| 3.55 | 0 | 1.46 | 2.76 | 2.50 | 0.45 | 0.01 | 0.14 | 0 | 0 | 0 |
| 3.65 | 0 | 1.33 | 2.25 | 2.78 | 0.56 | 0.05 | 0.24 | 0 | 0.11 | 0 |
| 3.75 | 0 | 1.09 | 1.60 | 3.03 | 0.83 | 0.10 | 0.44 | 0 | 0.62 | 0 |
| 3.85 | 0 | 0.96 | 1.17 | 3.18 | 1.19 | 0.22 | 0.70 | 0 | 3.22 | 0 |
| 3.95 | 0.01 | 0.80 | 0.83 | 3.13 | 1.28 | 0.47 | 1.06 | 0 | 8.48 | 0 |
| 4.05 | 0.01 | 0.71 | 0.54 | 3.02 | 1.03 | 0.85 | 1.46 | 0 | 10.79 | 0 |
| 4.15 | 0.02 | 0.59 | 0.59 | 2.76 | 0.77 | 1.39 | 1.74 | 0 | 8.59 | 0 |
| 4.25 | 0.03 | 0.55 | 0.49 | 2.56 | 0.65 | 2.03 | 2.02 | 0 | 4.33 | 0 |
| 4.35 | 0.06 | 0.58 | 0.54 | 2.48 | 0.63 | 2.59 | 2.18 | 0 | 1.71 | 0 |
| 4.45 | 0.14 | 0.63 | 0.45 | 2.07 | 0.61 | 2.96 | 2.03 | 0 | 0.66 | 0.02 |
| 4.55 | 0.25 | 0.73 | 0.54 | 1.73 | 0.68 | 3.00 | 1.73 | 0 | 0.17 | 0.13 |
| 4.65 | 0.41 | 0.83 | 0.55 | 1.44 | 0.76 | 2.59 | 1.32 | 0 | 0.07 | 0.57 |
| 4.75 | 0.77 | 0.98 | 0.54 | 1.16 | 0.88 | 2.04 | 0.88 | 0.01 | 0.01 | 1.26 |
| 4.85 | 1.04 | 1.12 | 0.52 | 0.87 | 0.98 | 1.33 | 0.56 | 0.01 | 0.01 | 2.05 |
| 4.95 | 1.31 | 1.20 | 0.50 | 0.62 | 1.04 | 0.81 | 0.30 | 0.02 | 0 | 2.28 |
| 5.05 | 1.71 | 1.23 | 0.51 | 0.40 | 1.12 | 0.41 | 0.17 | 0.08 | 0 | 1.61 |
| 5.15 | 2.12 | 1.31 | 0.46 | 0.27 | 1.12 | 0.21 | 0.12 | 0.29 | 0 | 0.88 |
| 5.25 | 2.46 | 1.27 | 0.44 | 0.12 | 1.15 | 0.14 | 0.18 | 0.74 | 0 | 0.73 |
| 5.35 | 2.67 | 1.18 | 0.39 | 0.06 | 1.20 | 0.16 | 0.35 | 1.67 | 0 | 1.44 |
| 5.45 | 2.92 | 1.12 | 0.38 | 0.01 | 1.23 | 0.23 | 0.64 | 3.32 | 0 | 2.88 |
| 5.55 | 3.16 | 1.03 | 0.31 | 0.02 | 1.25 | 0.38 | 1.11 | 4.55 | 0 | 4.12 |
| 5.65 | 3.16 | 0.92 | 0.26 | 0.01 | 1.25 | 0.59 | 1.56 | 5.80 | 0 | 4.47 |
| 5.75 | 3.09 | 0.82 | 0.32 | 0.01 | 1.27 | 1.02 | 1.87 | 6.22 | 0 | 3.52 |
| 5.85 | 2.94 | 0.74 | 0.36 | 0.02 | 1.23 | 1.41 | 1.94 | 5.64 | 0 | 2.07 |
| 5.95 | 2.62 | 0.69 | 0.42 | 0.06 | 1.20 | 1.80 | 1.82 | 4.65 | 0 | 0.81 |

At 1125 K:

| r (Å) | O–O | O–F | O–Mn | O–Sn | F–F | F–Mn | F–Sn | Mn–Mn | Mn–Sn | Sn–Sn |
| --- | --- | --- | --- | --- | --- | --- | --- | --- | --- | --- |
| 1.15 | 31.67 | 0 | 0 | 0 | 0 | 0 | 0 | 0 | 0 | 0 |
| 1.25 | 41.96 | 0 | 0 | 0 | 0 | 0 | 0 | 0 | 0 | 0 |
| 1.35 | 0.69 | 0 | 0 | 0 | 0 | 0 | 0 | 0 | 0 | 0 |
| 1.45 | 0 | 0 | 0 | 0 | 0 | 0 | 0 | 0 | 0 | 0 |
| 1.55 | 0 | 0 | 0 | 0 | 0 | 0 | 0 | 0 | 0 | 0 |
| 1.65 | 0 | 0 | 0 | 0 | 0 | 0 | 0 | 0 | 0 | 0 |
| 1.75 | 0 | 0 | 0 | 0 | 0 | 0.03 | 0.17 | 0 | 0 | 0 |
| 1.85 | 0 | 0 | 0 | 0 | 0 | 0.53 | 4.96 | 0 | 0 | 0 |
| 1.95 | 0 | 0 | 0 | 0 | 0 | 2.78 | 13.02 | 0 | 0 | 0 |
| 2.05 | 0 | 0.01 | 0.09 | 0 | 0 | 5.30 | 7.61 | 0 | 0 | 0 |
| 2.15 | 0 | 0.08 | 0.04 | 0 | 0.02 | 5.46 | 1.74 | 0 | 0 | 0 |
| 2.25 | 0 | 0.23 | 0.20 | 0 | 0.10 | 3.91 | 0.25 | 0 | 0 | 0 |
| 2.35 | 0 | 0.57 | 0.34 | 0 | 0.40 | 2.36 | 0.03 | 0 | 0 | 0 |
| 2.45 | 0 | 1.00 | 0.61 | 0 | 1.00 | 1.20 | 0.01 | 0 | 0 | 0 |
| 2.55 | 0 | 1.44 | 1.07 | 0.01 | 1.81 | 0.61 | 0 | 0 | 0 | 0 |
| 2.65 | 0 | 1.73 | 1.25 | 0.01 | 2.47 | 0.28 | 0 | 0 | 0 | 0 |
| 2.75 | 0 | 1.87 | 1.63 | 0.01 | 2.78 | 0.15 | 0 | 0 | 0 | 0 |
| 2.85 | 0 | 2.08 | 1.75 | 0.02 | 2.62 | 0.07 | 0 | 0 | 0 | 0 |
| 2.95 | 0 | 1.92 | 2.26 | 0.11 | 2.01 | 0.05 | 0 | 0 | 0 | 0 |
| 3.05 | 0 | 2.06 | 2.31 | 0.19 | 1.40 | 0.03 | 0 | 0 | 0 | 0 |
| 3.15 | 0 | 1.93 | 2.42 | 0.52 | 0.96 | 0.01 | 0.01 | 0 | 0 | 0 |
| 3.25 | 0 | 1.74 | 2.68 | 1.07 | 0.64 | 0.01 | 0.02 | 0 | 0 | 0 |
| 3.35 | 0 | 1.71 | 2.66 | 1.28 | 0.51 | 0.01 | 0.04 | 0 | 0 | 0 |
| 3.45 | 0 | 1.58 | 2.47 | 1.77 | 0.47 | 0.03 | 0.09 | 0 | 0.02 | 0 |
| 3.55 | 0 | 1.45 | 2.59 | 2.16 | 0.50 | 0.05 | 0.20 | 0 | 0.05 | 0 |
| 3.65 | 0.01 | 1.35 | 2.08 | 2.70 | 0.58 | 0.11 | 0.32 | 0 | 0.31 | 0 |
| 3.75 | 0 | 1.16 | 1.67 | 2.85 | 0.80 | 0.21 | 0.49 | 0 | 1.25 | 0 |
| 3.85 | 0 | 1.01 | 1.37 | 3.15 | 1.07 | 0.40 | 0.77 | 0 | 3.88 | 0 |
| 3.95 | 0.02 | 0.85 | 1.07 | 2.98 | 1.14 | 0.60 | 1.04 | 0 | 7.53 | 0 |
| 4.05 | 0.02 | 0.73 | 0.78 | 3.17 | 1.03 | 0.96 | 1.36 | 0 | 9.17 | 0.01 |
| 4.15 | 0.05 | 0.67 | 0.66 | 2.72 | 0.80 | 1.44 | 1.68 | 0 | 7.35 | 0 |
| 4.25 | 0.09 | 0.61 | 0.53 | 2.58 | 0.70 | 1.95 | 1.86 | 0 | 4.87 | 0 |
| 4.35 | 0.20 | 0.64 | 0.59 | 2.22 | 0.68 | 2.32 | 1.90 | 0 | 2.38 | 0.02 |
| 4.45 | 0.25 | 0.66 | 0.51 | 2.14 | 0.66 | 2.57 | 1.86 | 0 | 1.21 | 0.08 |
| 4.55 | 0.41 | 0.77 | 0.57 | 1.88 | 0.71 | 2.59 | 1.63 | 0 | 0.50 | 0.27 |
| 4.65 | 0.56 | 0.87 | 0.52 | 1.49 | 0.78 | 2.33 | 1.32 | 0 | 0.21 | 0.63 |
| 4.75 | 0.72 | 0.98 | 0.54 | 1.23 | 0.85 | 1.99 | 0.98 | 0.01 | 0.11 | 1.13 |
| 4.85 | 1.11 | 1.07 | 0.52 | 0.91 | 0.95 | 1.45 | 0.68 | 0.03 | 0.04 | 1.87 |
| 4.95 | 1.38 | 1.09 | 0.53 | 0.66 | 1.00 | 1.02 | 0.46 | 0.08 | 0.03 | 1.95 |
| 5.05 | 1.75 | 1.19 | 0.50 | 0.48 | 1.10 | 0.63 | 0.32 | 0.17 | 0.01 | 1.55 |
| 5.15 | 1.93 | 1.20 | 0.45 | 0.31 | 1.13 | 0.39 | 0.26 | 0.50 | 0 | 1.20 |
| 5.25 | 2.46 | 1.18 | 0.46 | 0.22 | 1.15 | 0.29 | 0.27 | 1.00 | 0 | 1.11 |
| 5.35 | 2.43 | 1.19 | 0.43 | 0.11 | 1.19 | 0.28 | 0.47 | 1.95 | 0 | 1.63 |
| 5.45 | 2.65 | 1.13 | 0.33 | 0.04 | 1.22 | 0.32 | 0.72 | 3.07 | 0 | 2.52 |
| 5.55 | 2.92 | 1.04 | 0.33 | 0.04 | 1.24 | 0.43 | 1.05 | 4.08 | 0 | 3.60 |
| 5.65 | 3.08 | 0.96 | 0.36 | 0.03 | 1.23 | 0.64 | 1.38 | 5.25 | 0 | 3.67 |
| 5.75 | 2.73 | 0.87 | 0.33 | 0.03 | 1.23 | 0.94 | 1.63 | 5.40 | 0 | 3.35 |
| 5.85 | 2.55 | 0.80 | 0.39 | 0.08 | 1.23 | 1.28 | 1.72 | 5.16 | 0 | 2.33 |
| 5.95 | 2.32 | 0.74 | 0.43 | 0.08 | 1.20 | 1.52 | 1.72 | 4.38 | 0 | 1.45 |

At 1400 K:

| r (Å) | O–O | O–F | O–Mn | O–Sn | F–F | F–Mn | F–Sn | Mn–Mn | Mn–Sn | Sn–Sn |
| --- | --- | --- | --- | --- | --- | --- | --- | --- | --- | --- |
| 1.15 | 33.85 | 0 | 0 | 0 | 0 | 0 | 0 | 0 | 0 | 0 |
| 1.25 | 39.59 | 0 | 0 | 0 | 0 | 0 | 0 | 0 | 0 | 0 |
| 1.35 | 1.45 | 0 | 0 | 0 | 0 | 0 | 0 | 0 | 0 | 0 |
| 1.45 | 0 | 0 | 0 | 0 | 0 | 0 | 0 | 0 | 0 | 0 |
| 1.55 | 0 | 0 | 0 | 0 | 0 | 0 | 0 | 0 | 0 | 0 |
| 1.65 | 0 | 0 | 0 | 0 | 0 | 0 | 0 | 0 | 0 | 0 |
| 1.75 | 0 | 0 | 0 | 0 | 0 | 0.04 | 0.39 | 0 | 0 | 0 |
| 1.85 | 0 | 0 | 0.02 | 0 | 0 | 0.91 | 5.28 | 0 | 0 | 0 |
| 1.95 | 0 | 0 | 0.03 | 0 | 0 | 3.09 | 11.87 | 0 | 0 | 0 |
| 2.05 | 0 | 0.03 | 0.10 | 0 | 0.01 | 4.73 | 7.38 | 0 | 0 | 0 |
| 2.15 | 0 | 0.11 | 0.27 | 0 | 0.05 | 4.74 | 2.36 | 0 | 0 | 0 |
| 2.25 | 0 | 0.34 | 0.29 | 0 | 0.19 | 3.45 | 0.49 | 0 | 0 | 0 |
| 2.35 | 0 | 0.73 | 0.56 | 0 | 0.55 | 2.21 | 0.07 | 0 | 0 | 0 |
| 2.45 | 0 | 1.06 | 0.73 | 0 | 1.12 | 1.34 | 0.01 | 0 | 0 | 0 |
| 2.55 | 0 | 1.47 | 0.89 | 0.01 | 1.79 | 0.83 | 0 | 0 | 0 | 0 |
| 2.65 | 0 | 1.73 | 1.28 | 0.01 | 2.28 | 0.47 | 0 | 0 | 0 | 0 |
| 2.75 | 0 | 1.82 | 1.78 | 0.02 | 2.55 | 0.29 | 0 | 0 | 0 | 0 |
| 2.85 | 0 | 1.93 | 1.58 | 0.06 | 2.33 | 0.21 | 0 | 0 | 0 | 0 |
| 2.95 | 0 | 1.85 | 2.03 | 0.16 | 1.96 | 0.10 | 0.01 | 0 | 0 | 0 |
| 3.05 | 0 | 1.87 | 2.32 | 0.35 | 1.45 | 0.06 | 0.01 | 0 | 0 | 0 |
| 3.15 | 0 | 1.71 | 2.38 | 0.49 | 1.06 | 0.06 | 0.01 | 0 | 0 | 0 |
| 3.25 | 0 | 1.77 | 2.54 | 0.95 | 0.77 | 0.04 | 0.04 | 0 | 0.01 | 0 |
| 3.35 | 0 | 1.60 | 2.62 | 1.50 | 0.63 | 0.05 | 0.07 | 0 | 0.01 | 0 |
| 3.45 | 0 | 1.52 | 2.31 | 1.88 | 0.53 | 0.07 | 0.13 | 0 | 0.05 | 0 |
| 3.55 | 0.01 | 1.46 | 2.21 | 2.18 | 0.54 | 0.12 | 0.23 | 0 | 0.14 | 0 |
| 3.65 | 0.01 | 1.30 | 2.02 | 2.53 | 0.61 | 0.19 | 0.38 | 0 | 0.61 | 0 |
| 3.75 | 0.03 | 1.23 | 1.67 | 2.67 | 0.78 | 0.32 | 0.54 | 0 | 1.93 | 0 |
| 3.85 | 0.03 | 1.00 | 1.43 | 2.81 | 1.01 | 0.51 | 0.76 | 0 | 4.32 | 0 |
| 3.95 | 0.02 | 0.89 | 1.12 | 2.80 | 1.06 | 0.79 | 1.06 | 0 | 7.00 | 0 |
| 4.05 | 0.08 | 0.81 | 0.93 | 2.96 | 0.97 | 1.08 | 1.32 | 0 | 7.75 | 0 |
| 4.15 | 0.10 | 0.75 | 0.79 | 2.69 | 0.82 | 1.45 | 1.58 | 0 | 6.48 | 0.01 |
| 4.25 | 0.16 | 0.70 | 0.69 | 2.57 | 0.77 | 1.80 | 1.70 | 0 | 4.45 | 0.01 |
| 4.35 | 0.21 | 0.65 | 0.65 | 2.18 | 0.72 | 2.11 | 1.76 | 0 | 2.68 | 0.06 |
| 4.45 | 0.36 | 0.76 | 0.46 | 2.06 | 0.72 | 2.28 | 1.65 | 0 | 1.56 | 0.15 |
| 4.55 | 0.54 | 0.79 | 0.53 | 1.94 | 0.77 | 2.30 | 1.54 | 0.01 | 0.88 | 0.34 |
| 4.65 | 0.81 | 0.86 | 0.47 | 1.54 | 0.79 | 2.07 | 1.30 | 0.03 | 0.52 | 0.60 |
| 4.75 | 0.94 | 0.93 | 0.53 | 1.25 | 0.88 | 1.81 | 1.04 | 0.05 | 0.26 | 1.09 |
| 4.85 | 1.17 | 1.04 | 0.56 | 1.01 | 0.93 | 1.46 | 0.81 | 0.11 | 0.18 | 1.52 |
| 4.95 | 1.38 | 1.10 | 0.54 | 0.79 | 0.97 | 1.13 | 0.58 | 0.22 | 0.08 | 1.71 |
| 5.05 | 1.69 | 1.18 | 0.50 | 0.58 | 1.05 | 0.79 | 0.44 | 0.39 | 0.05 | 1.64 |
| 5.15 | 1.93 | 1.17 | 0.51 | 0.40 | 1.10 | 0.60 | 0.41 | 0.69 | 0.03 | 1.50 |
| 5.25 | 2.19 | 1.17 | 0.43 | 0.29 | 1.13 | 0.45 | 0.46 | 1.26 | 0.01 | 1.41 |
| 5.35 | 2.31 | 1.10 | 0.42 | 0.16 | 1.18 | 0.40 | 0.55 | 2.19 | 0.01 | 1.92 |
| 5.45 | 2.64 | 1.10 | 0.36 | 0.09 | 1.23 | 0.42 | 0.79 | 2.84 | 0 | 2.60 |
| 5.55 | 2.71 | 1.00 | 0.33 | 0.08 | 1.21 | 0.54 | 1.02 | 3.83 | 0 | 3.07 |
| 5.65 | 2.57 | 0.96 | 0.34 | 0.06 | 1.21 | 0.70 | 1.23 | 4.21 | 0 | 3.13 |
| 5.75 | 2.41 | 0.91 | 0.40 | 0.06 | 1.22 | 0.95 | 1.46 | 4.90 | 0.01 | 2.86 |
| 5.85 | 2.51 | 0.84 | 0.44 | 0.11 | 1.21 | 1.17 | 1.54 | 4.65 | 0 | 2.37 |
| 5.95 | 2.46 | 0.76 | 0.54 | 0.13 | 1.19 | 1.36 | 1.54 | 4.05 | 0.02 | 1.69 |

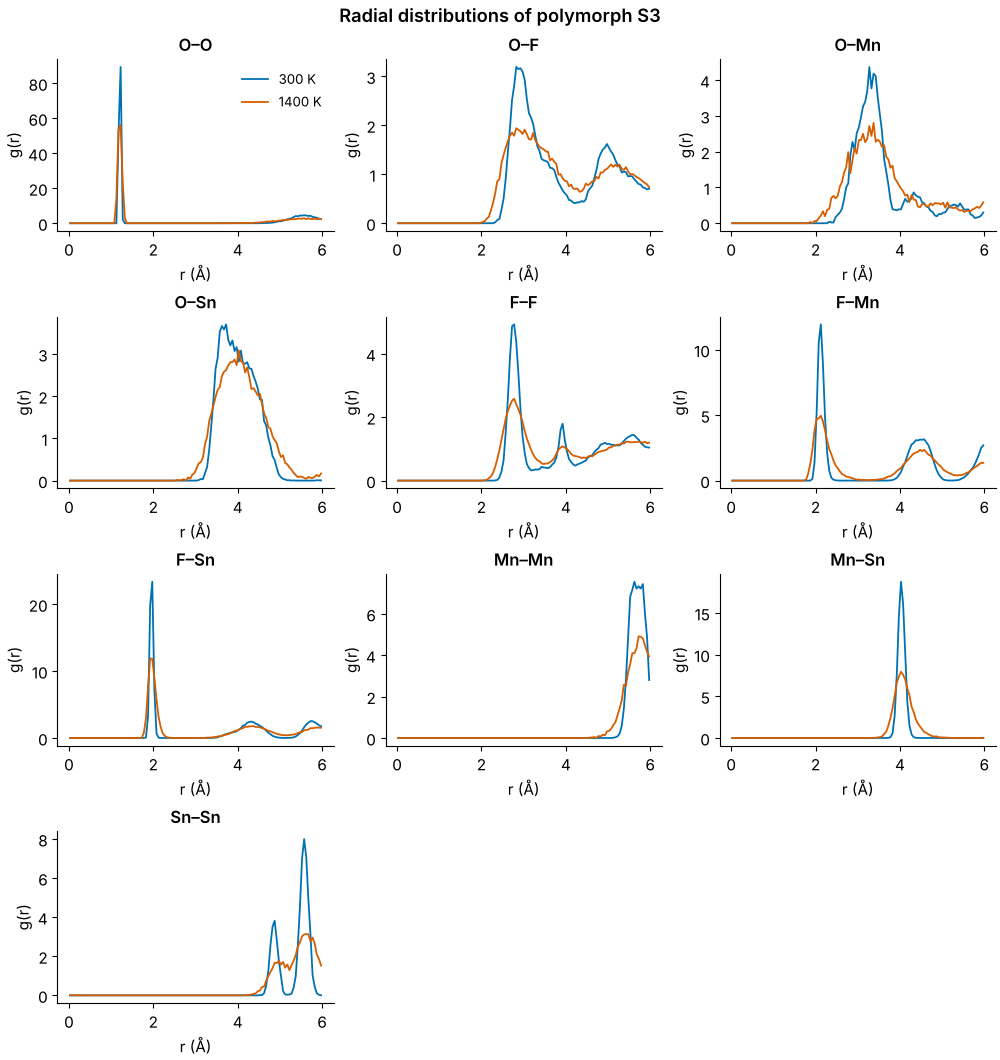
The radial distribution of each pair of elements in polymorph S3, at 300 and 1400 K.

The number of neighbours is the integral of 4πr²ρ g(r) out to the minimum after the first peak, on the finer steps. A peak under 0.8 doesn't count, and a pair is left out unless g(r), smoothed, then falls to under 1 and under 0.6 of the peak within the range gathered.

| T (K) | Pair | Peak (Å) | Height | Minimum (Å) | Of the second round the first | Of the first round the second |
| --- | --- | --- | --- | --- | --- | --- |
| 300 | O–O | 1.23 | 89.3 | 1.45 | 1.00 | 1.00 |
| 575 | O–O | 1.23 | 79.2 | 1.45 | 1.00 | 1.00 |
| 850 | O–O | 1.23 | 55.3 | 1.50 | 1.00 | 1.00 |
| 1125 | O–O | 1.23 | 63.8 | 1.50 | 1.00 | 1.00 |
| 1400 | O–O | 1.23 | 56.2 | 1.50 | 1.00 | 1.00 |
| 300 | O–F | 2.83 | 3.2 | 4.25 | 15.97 | 2.66 |
| 575 | O–F | 2.93 | 2.5 | 4.35 | 16.43 | 2.74 |
| 850 | O–F | 2.83 | 2.3 | 4.30 | 16.17 | 2.69 |
| 1125 | O–F | 3.03 | 2.1 | 4.30 | 16.04 | 2.67 |
| 1400 | O–F | 2.83 | 1.9 | 4.35 | 16.23 | 2.70 |
| 300 | O–Mn | 3.28 | 4.4 | 5.85 | 4.95 | 4.95 |
| 575 | O–Mn | 3.38 | 3.8 | 5.60 | 4.67 | 4.67 |
| 850 | O–Mn | 3.28 | 3.1 | 5.65 | 4.73 | 4.73 |
| 1125 | O–Mn | 3.23 | 3.1 | 5.55 | 4.63 | 4.63 |
| 1400 | O–Mn | 3.38 | 2.8 | 5.60 | 4.65 | 4.65 |
| 300 | O–Sn | 3.73 | 3.7 | 5.50 | 6.00 | 6.00 |
| 575 | O–Sn | 3.62 | 3.4 | 5.75 | 6.00 | 6.00 |
| 850 | O–Sn | 3.88 | 3.4 | 5.70 | 6.00 | 6.00 |
| 1125 | O–Sn | 3.83 | 3.2 | 5.70 | 6.00 | 6.00 |
| 1400 | O–Sn | 4.03 | 3.1 | 5.65 | 5.99 | 5.99 |
| 300 | F–F | 2.78 | 4.9 | 3.25 | 7.30 | 7.30 |
| 575 | F–F | 2.73 | 3.8 | 3.35 | 7.24 | 7.24 |
| 850 | F–F | 2.73 | 3.2 | 3.45 | 7.49 | 7.49 |
| 1125 | F–F | 2.73 | 2.8 | 3.50 | 7.66 | 7.66 |
| 1400 | F–F | 2.78 | 2.6 | 3.55 | 7.84 | 7.84 |
| 300 | F–Mn | 2.12 | 11.9 | 2.70 | 1.00 | 6.00 |
| 575 | F–Mn | 2.12 | 8.5 | 3.05 | 1.00 | 6.00 |
| 850 | F–Mn | 2.12 | 6.9 | 3.15 | 1.00 | 6.00 |
| 1125 | F–Mn | 2.12 | 5.8 | 3.30 | 1.00 | 6.00 |
| 1400 | F–Mn | 2.12 | 5.0 | 3.30 | 1.00 | 6.00 |
| 300 | F–Sn | 1.98 | 23.4 | 2.30 | 1.00 | 6.00 |
| 575 | F–Sn | 1.98 | 18.4 | 2.40 | 1.00 | 6.00 |
| 850 | F–Sn | 1.98 | 14.9 | 2.50 | 1.00 | 6.00 |
| 1125 | F–Sn | 1.98 | 13.2 | 2.60 | 1.00 | 6.00 |
| 1400 | F–Sn | 1.93 | 11.9 | 2.75 | 1.00 | 6.00 |
| 300 | Mn–Sn | 4.03 | 18.7 | 4.60 | 6.00 | 6.00 |
| 575 | Mn–Sn | 4.08 | 13.9 | 4.80 | 6.00 | 6.00 |
| 850 | Mn–Sn | 4.08 | 10.8 | 5.20 | 6.00 | 6.00 |
| 1125 | Mn–Sn | 4.03 | 9.2 | 5.20 | 6.00 | 6.00 |
| 1400 | Mn–Sn | 4.03 | 7.9 | 5.65 | 6.00 | 6.00 |
| 300 | Sn–Sn | 4.88 | 3.8 | 5.20 | 2.00 | 2.00 |
| 575 | Sn–Sn | 4.88 | 2.6 | 5.25 | 2.02 | 2.02 |
| 850 | Sn–Sn | 4.98 | 2.4 | 5.25 | 2.05 | 2.05 |

### Vibrational spectra

Each element's spectrum is the power of the Fourier transform of its velocities, in overlapping windows of 4 ps, with the frequencies corrected for the time step. For comparison the 972 harmonic modes of the same box were found at 0 K by finite displacements, up to 48.0 THz, and none is imaginary beyond 0.3i THz. The difference between the two is from expansion and anharmonic motion.

The spectrum of O in 1/THz, smoothed by a Gaussian of σ = 0.60 THz, up to 54.5 THz and without the empty rows:

| THz | Harmonic | 300 K | 575 K | 850 K | 1125 K | 1400 K |
| --- | --- | --- | --- | --- | --- | --- |
| 0.50 | 0.015 | 0.024 | 0.034 | 0.025 | 0.025 | 0.022 |
| 1.50 | 0.090 | 0.122 | 0.137 | 0.109 | 0.108 | 0.094 |
| 2.50 | 0.161 | 0.195 | 0.192 | 0.167 | 0.179 | 0.164 |
| 3.50 | 0.216 | 0.212 | 0.191 | 0.179 | 0.195 | 0.199 |
| 4.50 | 0.216 | 0.155 | 0.135 | 0.130 | 0.146 | 0.156 |
| 5.50 | 0.096 | 0.075 | 0.070 | 0.066 | 0.078 | 0.083 |
| 6.50 | 0.024 | 0.030 | 0.033 | 0.032 | 0.039 | 0.043 |
| 7.50 | 0.010 | 0.017 | 0.020 | 0.019 | 0.023 | 0.026 |
| 8.50 | 0.003 | 0.009 | 0.011 | 0.012 | 0.015 | 0.017 |
| 9.50 | 0.000 | 0.003 | 0.005 | 0.006 | 0.008 | 0.010 |
| 10.50 | 0.000 | 0.002 | 0.003 | 0.004 | 0.005 | 0.006 |
| 11.50 | 0.000 | 0.001 | 0.002 | 0.002 | 0.003 | 0.004 |
| 12.50 | 0.000 | 0.000 | 0.001 | 0.001 | 0.002 | 0.003 |
| 13.50 | 0.000 | 0.000 | 0.001 | 0.001 | 0.001 | 0.002 |
| 14.50 | 0.000 | 0.000 | 0.000 | 0.001 | 0.001 | 0.001 |
| 15.50 | 0.000 | 0.000 | 0.000 | 0.000 | 0.001 | 0.001 |
| 16.50 | 0.000 | 0.000 | 0.000 | 0.000 | 0.000 | 0.001 |
| 39.50 | 0.000 | 0.000 | 0.000 | 0.000 | 0.000 | 0.001 |
| 40.50 | 0.000 | 0.000 | 0.000 | 0.001 | 0.001 | 0.001 |
| 41.50 | 0.000 | 0.000 | 0.000 | 0.001 | 0.001 | 0.002 |
| 42.50 | 0.000 | 0.000 | 0.001 | 0.002 | 0.003 | 0.004 |
| 43.50 | 0.000 | 0.001 | 0.002 | 0.006 | 0.006 | 0.008 |
| 44.50 | 0.000 | 0.003 | 0.005 | 0.013 | 0.011 | 0.013 |
| 45.50 | 0.000 | 0.005 | 0.009 | 0.020 | 0.017 | 0.018 |
| 46.50 | 0.005 | 0.013 | 0.024 | 0.044 | 0.033 | 0.028 |
| 47.50 | 0.080 | 0.073 | 0.062 | 0.079 | 0.041 | 0.032 |
| 48.50 | 0.076 | 0.045 | 0.034 | 0.037 | 0.024 | 0.021 |
| 49.50 | 0.004 | 0.006 | 0.011 | 0.020 | 0.015 | 0.016 |
| 50.50 | 0.000 | 0.004 | 0.007 | 0.012 | 0.010 | 0.010 |
| 51.50 | 0.000 | 0.002 | 0.002 | 0.004 | 0.004 | 0.004 |
| 52.50 | 0.000 | 0.000 | 0.001 | 0.001 | 0.001 | 0.001 |

The spectrum of F in 1/THz, smoothed by a Gaussian of σ = 0.60 THz, up to 54.5 THz and without the empty rows:

| THz | Harmonic | 300 K | 575 K | 850 K | 1125 K | 1400 K |
| --- | --- | --- | --- | --- | --- | --- |
| 0.50 | 0.006 | 0.009 | 0.011 | 0.010 | 0.010 | 0.011 |
| 1.50 | 0.036 | 0.043 | 0.045 | 0.045 | 0.045 | 0.046 |
| 2.50 | 0.074 | 0.080 | 0.079 | 0.077 | 0.080 | 0.078 |
| 3.50 | 0.078 | 0.078 | 0.075 | 0.076 | 0.078 | 0.075 |
| 4.50 | 0.088 | 0.088 | 0.084 | 0.084 | 0.083 | 0.081 |
| 5.50 | 0.108 | 0.107 | 0.099 | 0.095 | 0.092 | 0.090 |
| 6.50 | 0.097 | 0.094 | 0.089 | 0.087 | 0.087 | 0.087 |
| 7.50 | 0.095 | 0.097 | 0.096 | 0.092 | 0.092 | 0.095 |
| 8.50 | 0.072 | 0.073 | 0.072 | 0.073 | 0.075 | 0.078 |
| 9.50 | 0.034 | 0.029 | 0.029 | 0.032 | 0.036 | 0.040 |
| 10.50 | 0.005 | 0.007 | 0.009 | 0.013 | 0.016 | 0.020 |
| 11.50 | 0.000 | 0.003 | 0.006 | 0.010 | 0.014 | 0.017 |
| 12.50 | 0.000 | 0.005 | 0.009 | 0.015 | 0.019 | 0.022 |
| 13.50 | 0.009 | 0.016 | 0.023 | 0.029 | 0.030 | 0.031 |
| 14.50 | 0.044 | 0.039 | 0.039 | 0.038 | 0.037 | 0.036 |
| 15.50 | 0.044 | 0.040 | 0.040 | 0.042 | 0.042 | 0.040 |
| 16.50 | 0.043 | 0.046 | 0.052 | 0.049 | 0.043 | 0.040 |
| 17.50 | 0.058 | 0.046 | 0.044 | 0.043 | 0.040 | 0.038 |
| 18.50 | 0.047 | 0.045 | 0.046 | 0.043 | 0.036 | 0.031 |
| 19.50 | 0.051 | 0.038 | 0.031 | 0.024 | 0.019 | 0.016 |
| 20.50 | 0.007 | 0.009 | 0.009 | 0.008 | 0.008 | 0.008 |
| 21.50 | 0.000 | 0.002 | 0.003 | 0.004 | 0.005 | 0.005 |
| 22.50 | 0.000 | 0.001 | 0.002 | 0.003 | 0.003 | 0.003 |
| 23.50 | 0.000 | 0.001 | 0.001 | 0.002 | 0.002 | 0.002 |
| 24.50 | 0.000 | 0.001 | 0.001 | 0.001 | 0.002 | 0.002 |
| 25.50 | 0.000 | 0.000 | 0.001 | 0.001 | 0.001 | 0.001 |
| 26.50 | 0.000 | 0.000 | 0.000 | 0.001 | 0.001 | 0.001 |
| 27.50 | 0.000 | 0.000 | 0.000 | 0.001 | 0.001 | 0.001 |
| 28.50 | 0.000 | 0.000 | 0.000 | 0.001 | 0.001 | 0.001 |
| 29.50 | 0.000 | 0.000 | 0.000 | 0.000 | 0.001 | 0.001 |
| 30.50 | 0.000 | 0.000 | 0.000 | 0.000 | 0.000 | 0.001 |

The spectrum of Mn in 1/THz, smoothed by a Gaussian of σ = 0.60 THz, up to 54.5 THz and without the empty rows:

| THz | Harmonic | 300 K | 575 K | 850 K | 1125 K | 1400 K |
| --- | --- | --- | --- | --- | --- | --- |
| 0.50 | 0.008 | 0.007 | 0.007 | 0.009 | 0.011 | 0.015 |
| 1.50 | 0.038 | 0.038 | 0.038 | 0.045 | 0.051 | 0.064 |
| 2.50 | 0.064 | 0.064 | 0.068 | 0.078 | 0.090 | 0.111 |
| 3.50 | 0.056 | 0.064 | 0.081 | 0.103 | 0.130 | 0.152 |
| 4.50 | 0.104 | 0.135 | 0.172 | 0.200 | 0.208 | 0.199 |
| 5.50 | 0.230 | 0.256 | 0.247 | 0.219 | 0.191 | 0.160 |
| 6.50 | 0.176 | 0.169 | 0.138 | 0.114 | 0.103 | 0.087 |
| 7.50 | 0.107 | 0.091 | 0.081 | 0.069 | 0.063 | 0.059 |
| 8.50 | 0.105 | 0.085 | 0.078 | 0.068 | 0.058 | 0.054 |
| 9.50 | 0.085 | 0.058 | 0.050 | 0.046 | 0.041 | 0.038 |
| 10.50 | 0.015 | 0.015 | 0.016 | 0.018 | 0.018 | 0.019 |
| 11.50 | 0.000 | 0.004 | 0.006 | 0.008 | 0.009 | 0.010 |
| 12.50 | 0.000 | 0.002 | 0.003 | 0.004 | 0.005 | 0.006 |
| 13.50 | 0.000 | 0.001 | 0.002 | 0.003 | 0.003 | 0.004 |
| 14.50 | 0.001 | 0.001 | 0.002 | 0.002 | 0.003 | 0.003 |
| 15.50 | 0.001 | 0.001 | 0.001 | 0.002 | 0.002 | 0.002 |
| 16.50 | 0.001 | 0.001 | 0.001 | 0.001 | 0.002 | 0.002 |
| 17.50 | 0.001 | 0.001 | 0.001 | 0.002 | 0.002 | 0.003 |
| 18.50 | 0.002 | 0.002 | 0.003 | 0.003 | 0.003 | 0.003 |
| 19.50 | 0.003 | 0.002 | 0.002 | 0.002 | 0.002 | 0.002 |
| 20.50 | 0.000 | 0.001 | 0.001 | 0.001 | 0.001 | 0.001 |
| 21.50 | 0.000 | 0.000 | 0.000 | 0.001 | 0.001 | 0.001 |
| 22.50 | 0.000 | 0.000 | 0.000 | 0.000 | 0.001 | 0.001 |
| 23.50 | 0.000 | 0.000 | 0.000 | 0.000 | 0.000 | 0.001 |

The spectrum of Sn in 1/THz, smoothed by a Gaussian of σ = 0.60 THz, up to 54.5 THz and without the empty rows:

| THz | Harmonic | 300 K | 575 K | 850 K | 1125 K | 1400 K |
| --- | --- | --- | --- | --- | --- | --- |
| 0.50 | 0.020 | 0.019 | 0.022 | 0.027 | 0.030 | 0.040 |
| 1.50 | 0.100 | 0.106 | 0.107 | 0.120 | 0.127 | 0.136 |
| 2.50 | 0.171 | 0.168 | 0.166 | 0.164 | 0.165 | 0.159 |
| 3.50 | 0.123 | 0.126 | 0.121 | 0.115 | 0.106 | 0.098 |
| 4.50 | 0.062 | 0.055 | 0.049 | 0.050 | 0.049 | 0.049 |
| 5.50 | 0.042 | 0.041 | 0.037 | 0.040 | 0.041 | 0.042 |
| 6.50 | 0.052 | 0.067 | 0.067 | 0.068 | 0.070 | 0.070 |
| 7.50 | 0.085 | 0.096 | 0.100 | 0.092 | 0.095 | 0.093 |
| 8.50 | 0.099 | 0.094 | 0.093 | 0.084 | 0.083 | 0.080 |
| 9.50 | 0.066 | 0.052 | 0.048 | 0.045 | 0.044 | 0.044 |
| 10.50 | 0.010 | 0.012 | 0.013 | 0.015 | 0.017 | 0.018 |
| 11.50 | 0.000 | 0.004 | 0.005 | 0.007 | 0.009 | 0.010 |
| 12.50 | 0.000 | 0.002 | 0.004 | 0.006 | 0.008 | 0.009 |
| 13.50 | 0.000 | 0.003 | 0.005 | 0.007 | 0.009 | 0.011 |
| 14.50 | 0.002 | 0.005 | 0.008 | 0.012 | 0.015 | 0.017 |
| 15.50 | 0.007 | 0.012 | 0.021 | 0.028 | 0.030 | 0.028 |
| 16.50 | 0.038 | 0.042 | 0.049 | 0.044 | 0.036 | 0.031 |
| 17.50 | 0.064 | 0.046 | 0.038 | 0.032 | 0.026 | 0.024 |
| 18.50 | 0.030 | 0.026 | 0.024 | 0.021 | 0.016 | 0.015 |
| 19.50 | 0.021 | 0.016 | 0.012 | 0.010 | 0.008 | 0.008 |
| 20.50 | 0.003 | 0.004 | 0.004 | 0.004 | 0.004 | 0.004 |
| 21.50 | 0.000 | 0.001 | 0.002 | 0.002 | 0.002 | 0.003 |
| 22.50 | 0.000 | 0.001 | 0.001 | 0.001 | 0.002 | 0.002 |
| 23.50 | 0.000 | 0.000 | 0.001 | 0.001 | 0.001 | 0.001 |
| 24.50 | 0.000 | 0.000 | 0.000 | 0.001 | 0.001 | 0.001 |
| 25.50 | 0.000 | 0.000 | 0.000 | 0.000 | 0.001 | 0.001 |
| 26.50 | 0.000 | 0.000 | 0.000 | 0.000 | 0.001 | 0.001 |
| 27.50 | 0.000 | 0.000 | 0.000 | 0.000 | 0.001 | 0.001 |
| 28.50 | 0.000 | 0.000 | 0.000 | 0.000 | 0.001 | 0.001 |
| 29.50 | 0.000 | 0.000 | 0.000 | 0.001 | 0.001 | 0.001 |
| 30.50 | 0.000 | 0.000 | 0.000 | 0.000 | 0.000 | 0.001 |

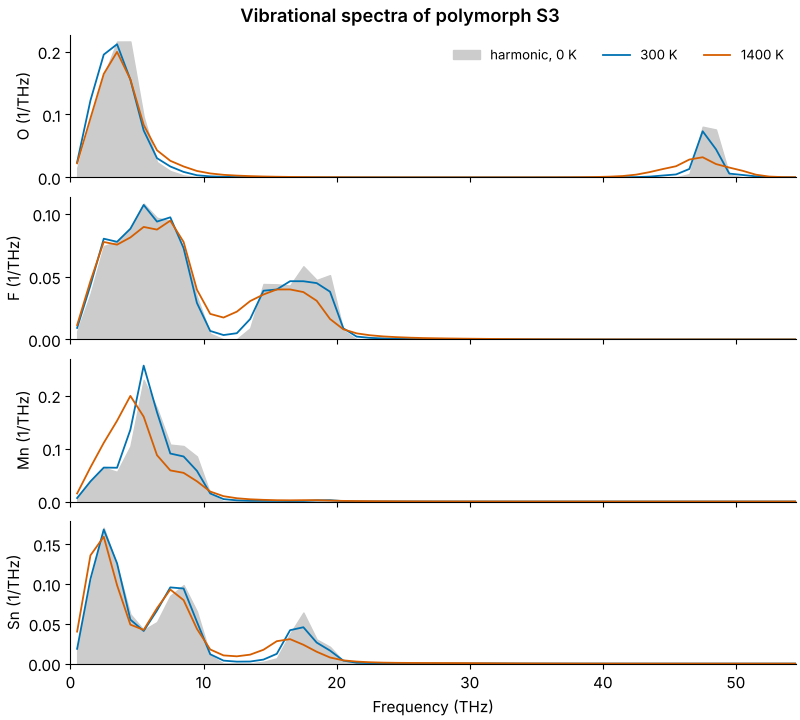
Each element's vibrational spectrum in polymorph S3, from its velocities at 300 and 1400 K, over the harmonic spectrum of the same box at 0 K (grey). Each curve has an area of 1.

Each element's mean frequency is the first moment of its spectrum before smoothing, from 0.2 THz to a quarter above the highest harmonic mode. Broad tails count in it, so it can rise while the peaks fall. The table has it in THz, with the error from the scatter between parts of the run, and its change from the harmonic one.

| Element | Harmonic | 300 K | 575 K | 850 K | 1125 K | 1400 K |
| --- | --- | --- | --- | --- | --- | --- |
| O | 11.06 | 10.30 ± 0.13 (−6.9%) | 10.61 ± 0.32 (−4.1%) | 14.24 ± 0.27 (+28.7%) | 11.11 ± 0.12 (+0.4%) | 11.01 ± 0.08 (−0.5%) |
| F | 9.03 | 8.82 ± 0.10 (−2.4%) | 8.95 ± 0.06 (−0.9%) | 9.00 ± 0.03 (−0.4%) | 8.86 ± 0.02 (−1.9%) | 8.80 ± 0.03 (−2.5%) |
| Mn | 6.11 | 5.96 ± 0.02 (−2.5%) | 5.83 ± 0.02 (−4.6%) | 5.66 ± 0.01 (−7.3%) | 5.51 ± 0.03 (−9.9%) | 5.34 ± 0.03 (−12.7%) |
| Sn | 6.99 | 6.91 ± 0.09 (−1.1%) | 7.01 ± 0.05 (+0.3%) | 6.91 ± 0.04 (−1.1%) | 6.76 ± 0.03 (−3.3%) | 6.67 ± 0.03 (−4.6%) |

In the heating the potential warned, for 1% of the configurations, that its answers are less reliable.

In the runs beside the melt the potential warned, for 35% of the configurations, that its answers are less reliable.

## Core-level photoemission of MnSnOF6, polymorph S3

A core electron's binding energy is the cost of taking it out, and has two parts. The first is the depth of its level in the ground state, which follows the electrostatic potential at the atom. The second is the energy that the other electrons gain as they screen the hole. The second's change between crystals can outweigh the first's, so both are calculated. What the hole adds to the depth is E(hole) − E(ground) + the level in that supercell + the images' correction, or in a metal less the Fermi level in place of that correction. Softer PAW files move the zero of all levels, so a supercell's level differs from that in the crystal's own cell.

The depths come from the crystal's own cell, in r²SCAN+U at a cutoff of 500 eV, on the structure that r²SCAN+rVV10 relaxed. They are repeated in LAK, a meta-GGA of another design, for an error bar. A level includes exchange and correlation, and feels the potential over its own shell, so its shifts differ from shell to shell, and from those of the electrostatic potential at the core. The holes are made one at a time in supercells, in the same functional at 450 eV with the atoms held, and with softer PAW files for the atoms that only screen. They are made on sites that are picked to differ in depth and in neighbours, and each other site takes the screening of the one that is most like it in both.

Every energy with a hole holds a constant of that atom's PAW file, so the sums below aren't binding energies, and only their differences between crystals or sites have meaning. Each crystal's energies are counted from its own valence top, or from its Fermi level if it has no gap. A spectrometer counts from the Fermi level, whose place in a gap depends on the sample, so a measurement would shift all of one insulator's lines together, and their spacings are the safer test. Spin–orbit partners, multiplets and satellites aren't calculated.

Polymorph S3 has the space group P1 and 18 atoms in its cell. Within 0.1 Å S3 has the symmetry C2, so small splittings between sites which that makes alike may be left over from the relaxation.

Spins in S3 are parallel (ferromagnetic), as relaxed, which need not be the lowest order; in MnSnF6 are parallel (ferromagnetic), as relaxed, which need not be the lowest order; in O2 are parallel (ferromagnetic), as relaxed, which need not be the lowest order. U − J is 1.7 eV on Mn (set by HSE06's moment), in r²SCAN and LAK alike. The orbitals' filling isn't controlled, so a shell that can be filled in several ways need not be in the lowest, or in the same one in every run.

For reference, MnSnF6 and O2 are relaxed in the same way and put through the same calculation. They made up the lowest mixture of competing phases at 0 K in the learned potential of the structure search. DFT may favour another mixture, so a sample that split could hold other phases, with other spectra.

### MnSnOF6, polymorph S3

Within 0.02 Å its space group is P1, and its cell of 18 atoms has these vectors in Å, which fix x, y and z: a₁ = (5.4671, -0.0027, 0.0022); a₂ = (2.7256, 4.8190, 0.0010); a₃ = (0.1750, 0.0064, 9.5855). Each atom's number in VASP's tables for this cell (a supercell has its own), its site and its fractional coordinates are:

(This output is printed above, under “Field gradients and hyperfine fields at the nuclei of MnSnOF6, polymorph S3”.)

(This table is printed above, under “Field gradients and hyperfine fields at the nuclei of MnSnOF6, polymorph S3”.)

The ground state in r²SCAN+U, on a 5×5×3 mesh, where the highest filled level is at 0.5280 and the lowest empty one at 3.0425 eV. Its core levels, by atom, are:

```
       N       E                     dE             d eps       ncg     rms          rms(c)
DAV:  25    -0.175496622735E+03    0.32137E-05   -0.10775E-06 10997   0.241E-02
   1 F= -.17549662E+03 E0= -.17549662E+03  d E =-.333436E-19  mag=    12.0000

the core state eigenenergies are
   1-  1s   -520.5138
   2-  1s   -520.5154
   3-  1s   -668.3305
   4-  1s   -668.3356
   5-  1s   -668.3608
   6-  1s   -668.2929
   7-  1s   -668.3584
   8-  1s   -668.2757
   9-  1s   -668.3174
  10-  1s   -668.2787
  11-  1s   -668.3425
  12-  1s   -668.3333
  13-  1s   -668.2917
  14-  1s   -668.3190
  15-  1s  -6471.9222  2s   -750.3383  2p   -637.4936
  16-  1s  -6471.8478  2s   -750.2683  2p   -637.4231
  17-  1s -29119.5765  2s  -4416.1398  2p  -3969.9493  3s   -858.4421  3p   -711.4168
       3d   -485.1319  4s   -135.8848  4p    -90.9868
  18-  1s -29119.5733  2s  -4416.1365  2p  -3969.9460  3s   -858.4389  3p   -711.4137
       3d   -485.1287  4s   -135.8818  4p    -90.9839
```

The ground state in LAK+U, on a 5×5×3 mesh, where the highest filled level is at 0.5698 and the lowest empty one at 3.1343 eV. Its core levels, by atom, are:

```
       N       E                     dE             d eps       ncg     rms          rms(c)
DAV:  27    -0.175807749793E+02    0.25175E-05   -0.11633E-06 11584   0.260E-02
   1 F= -.17580775E+02 E0= -.17580775E+02  d E =-.109298E-19  mag=    11.9999

the core state eigenenergies are
   1-  1s   -521.2630
   2-  1s   -521.2645
   3-  1s   -669.2575
   4-  1s   -669.2635
   5-  1s   -669.2872
   6-  1s   -669.2170
   7-  1s   -669.2814
   8-  1s   -669.2010
   9-  1s   -669.2454
  10-  1s   -669.2033
  11-  1s   -669.2668
  12-  1s   -669.2650
  13-  1s   -669.2145
  14-  1s   -669.2477
  15-  1s  -6481.3032  2s   -754.5711  2p   -642.2391
  16-  1s  -6481.2348  2s   -754.5094  2p   -642.1768
  17-  1s -29141.6515  2s  -4428.3482  2p  -3983.1901  3s   -863.1426  3p   -716.2040
       3d   -490.4111  4s   -137.9551  4p    -92.9415
  18-  1s -29141.6479  2s  -4428.3446  2p  -3983.1865  3s   -863.1393  3p   -716.2007
       3d   -490.4077  4s   -137.9522  4p    -92.9386
```

A level's depth is the highest filled level less its own energy:

| Site | Shell | Depth in r²SCAN (eV) | Depth in LAK (eV) |
| --- | --- | --- | --- |
| O1 | 1s | 521.042 | 521.833 |
| O2 | 1s | 521.043 | 521.834 |
| F1 | 1s | 668.859 | 669.827 |
| F2 | 1s | 668.864 | 669.833 |
| F3 | 1s | 668.889 | 669.857 |
| F4 | 1s | 668.821 | 669.787 |
| F5 | 1s | 668.886 | 669.851 |
| F6 | 1s | 668.804 | 669.771 |
| F7 | 1s | 668.845 | 669.815 |
| F8 | 1s | 668.807 | 669.773 |
| F9 | 1s | 668.870 | 669.837 |
| F10 | 1s | 668.861 | 669.835 |
| F11 | 1s | 668.820 | 669.784 |
| F12 | 1s | 668.847 | 669.817 |
| Mn1 | 2p | 638.022 | 642.809 |
| Mn2 | 2p | 637.951 | 642.747 |
| Sn1 | 3d | 485.660 | 490.981 |
| Sn2 | 3d | 485.657 | 490.977 |

Its holes are made in a supercell of 54 atoms, in which a hole's images lie at least 9.5 Å away. The electron leaves the cell, whose charge a uniform background cancels.

The charge's images are screened by the electrons' permittivity, which r²SCAN gives, for independent particles and at zero frequency, as:

```
  frequency dependent      REAL DIELECTRIC FUNCTION (independent particle, no local field effects) density-density
     E(ev)        X           Y           Z
  ------------------------------------------------
    0.000000    2.170033    2.128112    2.268616
```

Only the diagonal is shown and used.

With it, Ewald's sum for a point charge in this supercell gives 1.037 eV, which the images have taken off the hole's energy and is added back.

A hole in O1's 1s shell, on a 3×3×2 mesh, with a net moment of 36 μB before it. The atom's own moment goes from 0.58 to 0.27 μB. The net moment is held, since making a hole flips no spin. The hole pulls an empty level down to the valence top or below it, and the gap, which is negative if an empty level of one spin lies under a filled one of the other, goes from 2.49 to -2.68 eV. Electrons flow into that level, and the charge may spread. The settings with the hole are below, and then the last cycles without it and with it.

```
ENCUT = 450
LREAL = Auto
NBANDS = 225
ISMEAR = 0
SIGMA = 0.1
ISPIN = 2
LDAU = True
LDAUL = -1 -1 -1 2 -1
LDAUU = 0.0 0.0 0.0 1.7 0.0
METAGGA = R2SCAN
ICORELEVEL = 2
CLNT = 1
CLN = 1
CLL = 0
CLZ = 1
NELECT = 402.0
NUPDOWN = 36

       N       E                     dE             d eps       ncg     rms          rms(c)
DAV:  19    -0.526236101957E+03    0.92768E-04   -0.15389E-04  6732   0.110E-01    0.173E-02
DAV:  20    -0.526236059929E+03    0.42028E-04   -0.58696E-05  5958   0.983E-02
   1 F= -.52623606E+03 E0= -.52623606E+03  d E =-.267835E-20  mag=    36.0011
the core state eigenenergies are
   1-  1s   -521.2253

       N       E                     dE             d eps       ncg     rms          rms(c)
DAV: 195    -0.649248343081E+03    0.33207E-03   -0.49144E-05  5256   0.720E-02    0.709E-01
DAV: 196    -0.649248362726E+03   -0.19645E-04   -0.11902E-04  5373   0.748E-02
   1 F= -.64924836E+03 E0= -.64922494E+03  d E =-.468400E-01  mag=    35.9974
```

VASP's list of core levels for the supercell without the hole has it at -521.2253 eV. So the hole adds (-649.225) − (-526.236) + (-521.225) + 1.037 = -643.178 eV to the level's depth.

A hole in F12's 1s shell, on a 3×3×2 mesh, with a net moment of 36 μB before it. The net moment is held, since making a hole flips no spin. The settings with the hole are below, and then the last cycles without it and with it.

```
ENCUT = 450
LREAL = Auto
NBANDS = 225
ISMEAR = 0
SIGMA = 0.03
ISPIN = 2
LDAU = True
LDAUL = -1 -1 -1 2 -1
LDAUU = 0.0 0.0 0.0 1.7 0.0
METAGGA = R2SCAN
ICORELEVEL = 2
CLNT = 2
CLN = 1
CLL = 0
CLZ = 1
NELECT = 402.0
NUPDOWN = 36

       N       E                     dE             d eps       ncg     rms          rms(c)
DAV:  18    -0.526141849888E+03   -0.96154E-04   -0.30007E-04  8091   0.139E-01    0.234E-02
DAV:  19    -0.526141832528E+03    0.17361E-04   -0.12544E-04  6561   0.103E-01
   1 F= -.52614183E+03 E0= -.52614183E+03  d E =-.420548E-54  mag=    36.0007
the core state eigenenergies are
   7-  1s   -669.1684

       N       E                     dE             d eps       ncg     rms          rms(c)
DAV:  13    -0.702649153983E+03    0.92671E-04   -0.33209E-04  8433   0.224E-01    0.230E-02
DAV:  14    -0.702649171540E+03   -0.17557E-04   -0.35564E-04  8379   0.107E-01
   1 F= -.70264917E+03 E0= -.70264917E+03  d E =-.393080E-31  mag=    36.0000
```

VASP's list of core levels for the supercell without the hole has it at -669.1684 eV. So the hole adds (-702.649) − (-526.142) + (-669.168) + 1.037 = -844.639 eV to the level's depth.

A hole in Mn2's 2p shell, on a 3×3×2 mesh, with a net moment of 36 μB before it. The atom's own moment goes from 4.27 to 4.19 μB. The net moment is held, since making a hole flips no spin. The settings with the hole are below, and then the last cycles without it and with it.

```
ENCUT = 450
LREAL = Auto
NBANDS = 225
ISMEAR = 0
SIGMA = 0.1
ISPIN = 2
LDAU = True
LDAUL = -1 -1 2 2 -1
LDAUU = 0.0 0.0 1.7 1.7 0.0
METAGGA = R2SCAN
ICORELEVEL = 2
CLNT = 3
CLN = 2
CLL = 1
CLZ = 1
NELECT = 402.0
NUPDOWN = 36

       N       E                     dE             d eps       ncg     rms          rms(c)
DAV:  17    -0.526160615790E+03   -0.98313E-04   -0.10094E-03 11776   0.236E-01    0.361E-02
DAV:  18    -0.526160628179E+03   -0.12389E-04   -0.36437E-04  8024   0.137E-01
   1 F= -.52616063E+03 E0= -.52616063E+03  d E =-.337016E-21  mag=    35.9991
the core state eigenenergies are
  43-  1s  -6472.3613  2s   -750.8075  2p   -637.9587

       N       E                     dE             d eps       ncg     rms          rms(c)
DAV:  15    -0.913204855986E+03    0.62372E-04   -0.61694E-04 11592   0.134E-01    0.146E-01
DAV:  16    -0.913204894208E+03   -0.38222E-04   -0.10504E-04  6896   0.118E-01
   1 F= -.91320489E+03 E0= -.91320489E+03  d E =-.157690E-10  mag=    36.0000
```

VASP's list of core levels for the supercell without the hole has it at -637.9587 eV. So the hole adds (-913.205) − (-526.161) + (-637.959) + 1.037 = -1023.966 eV to the level's depth.

A hole in Sn2's 3d shell, on a 3×3×2 mesh, with a net moment of 36 μB before it. The net moment is held, since making a hole flips no spin. The settings with the hole are below, and then the last cycles without it and with it.

```
ENCUT = 450
LREAL = Auto
NBANDS = 230
ISMEAR = 0
SIGMA = 0.03
ISPIN = 2
LDAU = True
LDAUL = -1 -1 2 -1 -1
LDAUU = 0.0 0.0 1.7 0.0 0.0
NELECT = 412.0
METAGGA = R2SCAN
ICORELEVEL = 2
CLNT = 4
CLN = 3
CLL = 2
CLZ = 1
NUPDOWN = 36

       N       E                     dE             d eps       ncg     rms          rms(c)
DAV:  18    -0.526059797694E+03   -0.82022E-04   -0.23338E-04  7760   0.168E-01    0.171E-02
DAV:  19    -0.526059761621E+03    0.36073E-04   -0.80339E-05  6240   0.123E-01
   1 F= -.52605976E+03 E0= -.52605976E+03  d E =-.179548E-11  mag=    35.9974
the core state eigenenergies are
  49-  1s -29120.1701  2s  -4416.7345  2p  -3970.5439  3s   -859.0379  3p   -712.0126
       3d   -485.7276  4s   -136.4827  4p    -91.5851

       N       E                     dE             d eps       ncg     rms          rms(c)
DAV:  14    -0.773528770546E+03    0.62696E-04   -0.12471E-04  6720   0.124E-01    0.178E-02
DAV:  15    -0.773528753660E+03    0.16886E-04   -0.89604E-05  6008   0.102E-01
   1 F= -.77352875E+03 E0= -.77352875E+03  d E =-.260242E-11  mag=    36.0000
```

VASP's list of core levels for the supercell without the hole has it at -485.7276 eV. So the hole adds (-773.529) − (-526.060) + (-485.728) + 1.037 = -732.160 eV to the level's depth.

| Site | Depth (eV) | Hole taken from | What it adds (eV) | Sum (eV) |
| --- | --- | --- | --- | --- |
| O1 | 521.042 | O1 | -643.178 | -122.136 |
| O2 | 521.043 | O1 | -643.178 | -122.134 |
| F1 | 668.859 | F12 | -844.639 | -175.781 |
| F2 | 668.864 | F12 | -844.639 | -175.775 |
| F3 | 668.889 | F12 | -844.639 | -175.750 |
| F4 | 668.821 | F12 | -844.639 | -175.818 |
| F5 | 668.886 | F12 | -844.639 | -175.753 |
| F6 | 668.804 | F12 | -844.639 | -175.835 |
| F7 | 668.845 | F12 | -844.639 | -175.794 |
| F8 | 668.807 | F12 | -844.639 | -175.832 |
| F9 | 668.870 | F12 | -844.639 | -175.769 |
| F10 | 668.861 | F12 | -844.639 | -175.778 |
| F11 | 668.820 | F12 | -844.639 | -175.819 |
| F12 | 668.847 | F12 | -844.639 | -175.792 |
| Mn1 | 638.022 | Mn2 | -1023.966 | -385.945 |
| Mn2 | 637.951 | Mn2 | -1023.966 | -386.015 |
| Sn1 | 485.660 | Sn2 | -732.160 | -246.500 |
| Sn2 | 485.657 | Sn2 | -732.160 | -246.503 |

### MnSnF6, a competing phase

Within 0.02 Å its space group is R-3, and its cell of 8 atoms has these vectors in Å, which fix x, y and z: a₁ = (-2.5457, 4.4094, 0.0000); a₂ = (2.5457, 4.4094, 0.0000); a₃ = (-2.5457, -1.4698, -4.8088). Each atom's number in VASP's tables for this cell (a supercell has its own), its site and its fractional coordinates are:

```
  1 F1    0.09690 0.14577 0.75957
  2 F1    0.38620 0.51690 0.75957
  3 F1    0.24267 0.14353 0.24043
  4 F1    0.61380 0.48310 0.24043
  5 F1    0.90310 0.85423 0.24043
  6 F1    0.75733 0.85647 0.75957
  7 Mn1   0.50000 0.00000 0.50000
  8 Sn1   0.00000 0.00000 0.00000
```

(This table is printed above, under “Field gradients and hyperfine fields at the nuclei of MnSnOF6, polymorph S3”.)

The ground state in r²SCAN+U, on a 6×6×5 mesh, where the highest filled level is at 1.4470 and the lowest empty one at 3.9663 eV. Its core levels, by atom, are:

```
       N       E                     dE             d eps       ncg     rms          rms(c)
DAV:  21    -0.819789205253E+02   -0.43114E-06   -0.63940E-07  9486   0.198E-02
   1 F= -.81978921E+02 E0= -.81978921E+02  d E =-.125843E-11  mag=     5.0000

the core state eigenenergies are
   1-  1s   -667.9655
   2-  1s   -667.9655
   3-  1s   -667.9655
   4-  1s   -667.9655
   5-  1s   -667.9655
   6-  1s   -667.9655
   7-  1s  -6471.1082  2s   -749.5293  2p   -636.6837
   8-  1s -29119.1486  2s  -4415.7156  2p  -3969.5249  3s   -858.0196  3p   -710.9944
       3d   -484.7094  4s   -135.4656  4p    -90.5682
```

The ground state in LAK+U, on a 6×6×5 mesh, where the highest filled level is at 1.4971 and the lowest empty one at 4.0836 eV. Its core levels, by atom, are:

```
       N       E                     dE             d eps       ncg     rms          rms(c)
DAV:  23    -0.421722344249E+01   -0.57128E-06   -0.32688E-07  9455   0.202E-02
   1 F= -.42172234E+01 E0= -.42172234E+01  d E =-.263670E-25  mag=     5.0000

the core state eigenenergies are
   1-  1s   -668.8795
   2-  1s   -668.8795
   3-  1s   -668.8795
   4-  1s   -668.8795
   5-  1s   -668.8795
   6-  1s   -668.8795
   7-  1s  -6480.4817  2s   -753.7540  2p   -641.4210
   8-  1s -29141.2155  2s  -4427.9161  2p  -3982.7578  3s   -862.7133  3p   -715.7747
       3d   -489.9816  4s   -137.5304  4p    -92.5176
```

A level's depth is the highest filled level less its own energy:

| Site | Shell | Depth in r²SCAN (eV) | Depth in LAK (eV) |
| --- | --- | --- | --- |
| F1 | 1s | 669.413 | 670.377 |
| Mn1 | 2p | 638.131 | 642.918 |
| Sn1 | 3d | 486.156 | 491.479 |

Its holes are made in a supercell of 48 atoms, in which a hole's images lie at least 9.1 Å away. The electron leaves the cell, whose charge a uniform background cancels.

The charge's images are screened by the electrons' permittivity, which r²SCAN gives, for independent particles and at zero frequency, as:

```
  frequency dependent      REAL DIELECTRIC FUNCTION (independent particle, no local field effects) density-density
     E(ev)        X           Y           Z          XY          YZ          ZX
  --------------------------------------------------------------------------------------------------------------
    0.000000    2.228859    2.228859    2.267756   -0.000090    0.000000   -0.000000
```

With it, Ewald's sum for a point charge in this supercell gives 1.067 eV, which the images have taken off the hole's energy and is added back.

A hole in F1's 1s shell, on a 3×3×3 mesh, with a net moment of 30 μB before it. The net moment is held, since making a hole flips no spin. The settings with the hole are below, and then the last cycles without it and with it.

```
ENCUT = 450
LREAL = Auto
NBANDS = 203
ISMEAR = 0
SIGMA = 0.03
ISPIN = 2
LDAU = True
LDAUL = -1 -1 2 -1
LDAUU = 0.0 0.0 1.7 0.0
METAGGA = R2SCAN
ICORELEVEL = 2
CLNT = 1
CLN = 1
CLL = 0
CLZ = 1
NELECT = 366.0
NUPDOWN = 30

       N       E                     dE             d eps       ncg     rms          rms(c)
DAV:  18    -0.491989981348E+03   -0.48949E-04   -0.15833E-04  8008   0.122E-01    0.765E-03
DAV:  19    -0.491990002905E+03   -0.21557E-04   -0.89191E-05  8144   0.680E-02
   1 F= -.49199000E+03 E0= -.49199000E+03  d E =-.922741E-38  mag=    29.9990
the core state eigenenergies are
   1-  1s   -668.8056

       N       E                     dE             d eps       ncg     rms          rms(c)
DAV:  13    -0.668967834747E+03   -0.49729E-04   -0.22138E-04  9912   0.130E-01    0.150E-02
DAV:  14    -0.668967841631E+03   -0.68840E-05   -0.11158E-04  8296   0.116E-01
   1 F= -.66896784E+03 E0= -.66896784E+03  d E =-.329371E-12  mag=    30.0000
```

VASP's list of core levels for the supercell without the hole has it at -668.8056 eV. So the hole adds (-668.968) − (-491.990) + (-668.806) + 1.067 = -844.716 eV to the level's depth.

A hole in Mn1's 2p shell, on a 3×3×3 mesh, with a net moment of 30 μB before it. The atom's own moment goes from 4.28 to 4.21 μB. The net moment is held, since making a hole flips no spin. The settings with the hole are below, and then the last cycles without it and with it.

```
ENCUT = 450
LREAL = Auto
NBANDS = 203
ISMEAR = 0
SIGMA = 0.1
ISPIN = 2
LDAU = True
LDAUL = -1 2 2 -1
LDAUU = 0.0 1.7 1.7 0.0
METAGGA = R2SCAN
ICORELEVEL = 2
CLNT = 2
CLN = 2
CLL = 1
CLZ = 1
NELECT = 366.0
NUPDOWN = 30

       N       E                     dE             d eps       ncg     rms          rms(c)
DAV:  16    -0.492007827989E+03   -0.33053E-03   -0.67119E-04 10224   0.197E-01    0.264E-02
DAV:  17    -0.492007821977E+03    0.60118E-05   -0.19360E-04  8216   0.974E-02
   1 F= -.49200782E+03 E0= -.49200782E+03  d E =-.229629E-11  mag=    30.0021
the core state eigenenergies are
  37-  1s  -6471.6147  2s   -750.0615  2p   -637.2121

       N       E                     dE             d eps       ncg     rms          rms(c)
DAV:  15    -0.879804677169E+03    0.18712E-03   -0.71628E-04 14600   0.180E-01    0.704E-02
DAV:  16    -0.879804652388E+03    0.24781E-04   -0.25602E-04 11181   0.155E-01
   1 F= -.87980465E+03 E0= -.87980465E+03  d E =-.868256E-11  mag=    30.0000
```

VASP's list of core levels for the supercell without the hole has it at -637.2121 eV. So the hole adds (-879.805) − (-492.008) + (-637.212) + 1.067 = -1023.942 eV to the level's depth.

A hole in Sn1's 3d shell, on a 3×3×3 mesh, with a net moment of 30 μB before it. The net moment is held, since making a hole flips no spin. The settings with the hole are below, and then the last cycles without it and with it.

```
ENCUT = 450
LREAL = Auto
NBANDS = 208
ISMEAR = 0
SIGMA = 0.03
ISPIN = 2
LDAU = True
LDAUL = -1 2 -1 -1
LDAUU = 0.0 1.7 0.0 0.0
NELECT = 376.0
METAGGA = R2SCAN
ICORELEVEL = 2
CLNT = 3
CLN = 3
CLL = 2
CLZ = 1
NUPDOWN = 30

       N       E                     dE             d eps       ncg     rms          rms(c)
DAV:  16    -0.491903582947E+03   -0.20768E-04   -0.82361E-04 11096   0.211E-01    0.321E-02
DAV:  17    -0.491903579953E+03    0.29944E-05   -0.23141E-04  8984   0.118E-01
   1 F= -.49190358E+03 E0= -.49190358E+03  d E =-.545344E-43  mag=    30.0007
the core state eigenenergies are
  43-  1s -29119.7380  2s  -4416.3062  2p  -3970.1153  3s   -858.6107  3p   -711.5855
       3d   -485.3005  4s   -136.0577  4p    -91.1605

       N       E                     dE             d eps       ncg     rms          rms(c)
DAV:  11    -0.739892826519E+03    0.16271E-03   -0.92380E-04 13832   0.367E-01    0.549E-02
DAV:  12    -0.739892787902E+03    0.38617E-04   -0.43051E-04 11472   0.148E-01
   1 F= -.73989279E+03 E0= -.73989279E+03  d E =-.401338E-15  mag=    30.0000
```

VASP's list of core levels for the supercell without the hole has it at -485.3005 eV. So the hole adds (-739.893) − (-491.904) + (-485.300) + 1.067 = -732.223 eV to the level's depth.

| Site | Depth (eV) | Hole taken from | What it adds (eV) | Sum (eV) |
| --- | --- | --- | --- | --- |
| F1 | 669.413 | F1 | -844.716 | -175.304 |
| Mn1 | 638.131 | Mn1 | -1023.942 | -385.811 |
| Sn1 | 486.156 | Sn1 | -732.223 | -246.066 |

### O2, a competing phase

Within 0.02 Å its space group is P1, and its cell of 8 atoms has these vectors in Å, which fix x, y and z: a₁ = (3.2542, -0.0073, 0.0109); a₂ = (-0.0045, 3.9284, -0.0005); a₃ = (0.0432, 0.0066, 10.3066). Each atom's number in VASP's tables for this cell (a supercell has its own), its site and its fractional coordinates are:

```
  1 O1    0.49644 0.73400 0.46050
  2 O2    0.50270 0.27293 0.96054
  3 O3    0.99225 0.00465 0.21201
  4 O4    0.98782 0.00222 0.71225
  5 O5    0.50233 0.50234 0.03858
  6 O6    0.50079 0.50378 0.53826
  7 O7    0.01380 0.77277 0.78986
  8 O8    0.00611 0.23419 0.28986
```

(This table is printed above, under “Field gradients and hyperfine fields at the nuclei of MnSnOF6, polymorph S3”.)

The ground state in r²SCAN, on a 7×6×3 mesh, where the highest filled level is at -2.0935 and the lowest empty one at 0.0501 eV. Its core levels, by atom, are:

```
       N       E                     dE             d eps       ncg     rms          rms(c)
DAV:  16    -0.482539561799E+02   -0.14781E-05   -0.27748E-06  8800   0.140E-02
   1 F= -.48253956E+02 E0= -.48253956E+02  d E =-.312043E-16  mag=     8.0000

the core state eigenenergies are
   1-  1s   -522.8063
   2-  1s   -522.8071
   3-  1s   -522.8176
   4-  1s   -522.8177
   5-  1s   -522.8174
   6-  1s   -522.8168
   7-  1s   -522.8072
   8-  1s   -522.8073
```

The ground state in LAK, on a 7×6×3 mesh, where the highest filled level is at -2.1689 and the lowest empty one at 0.0481 eV. Its core levels, by atom, are:

```
       N       E                     dE             d eps       ncg     rms          rms(c)
DAV:  17    -0.385519107441E+02   -0.14683E-05   -0.23463E-06  8304   0.177E-02
   1 F= -.38551911E+02 E0= -.38551911E+02  d E =-.146042E-14  mag=     8.0000

the core state eigenenergies are
   1-  1s   -523.6226
   2-  1s   -523.6256
   3-  1s   -523.6329
   4-  1s   -523.6323
   5-  1s   -523.6362
   6-  1s   -523.6349
   7-  1s   -523.6202
   8-  1s   -523.6217
```

A level's depth is the highest filled level less its own energy:

| Site | Shell | Depth in r²SCAN (eV) | Depth in LAK (eV) |
| --- | --- | --- | --- |
| O1 | 1s | 520.713 | 521.454 |
| O2 | 1s | 520.714 | 521.457 |
| O3 | 1s | 520.724 | 521.464 |
| O4 | 1s | 520.724 | 521.463 |
| O5 | 1s | 520.724 | 521.467 |
| O6 | 1s | 520.723 | 521.466 |
| O7 | 1s | 520.714 | 521.451 |
| O8 | 1s | 520.714 | 521.453 |

Its holes are made in a supercell of 48 atoms, in which a hole's images lie at least 8.5 Å away. The electron leaves the cell, whose charge a uniform background cancels.

The charge's images are screened by the electrons' permittivity, which r²SCAN gives, for independent particles and at zero frequency, as:

```
  frequency dependent      REAL DIELECTRIC FUNCTION (independent particle, no local field effects) density-density
     E(ev)        X           Y           Z
  ------------------------------------------------
    0.000000    1.577215    2.229733    2.098113
```

Only the diagonal is shown and used.

With it, Ewald's sum for a point charge in this supercell gives 1.127 eV, which the images have taken off the hole's energy and is added back.

The hole in O8 gave nothing, since the electrons didn't settle.

### Shifts

The mean of F's sums in MnSnF6, weighted by atoms, is -175.304 eV. So F1's line lies at -175.781 − (-175.304) = -0.48 eV from it. The column without the hole is the same difference of the depths alone, and the error bar is how much that changes in LAK.

| Element | Reference | Mean of its sums (eV) |
| --- | --- | --- |
| O | S3 itself, for want of another | -122.135 |
| F | MnSnF6 | -175.304 |
| Mn | MnSnF6 | -385.811 |
| Sn | MnSnF6 | -246.066 |

| Line | Phase | Site | Atoms | Reference | Shift (eV) | That shell's level, without the hole (eV) | Own hole |
| --- | --- | --- | --- | --- | --- | --- | --- |
| O 1s | S3 | O1 | 1 | S3's own mean | +0.00 ± <0.01 | +0.00 | yes |
| O 1s | S3 | O2 | 1 | S3's own mean | +0.00 ± <0.01 | +0.00 | no |
| F 1s | S3 | F1 | 1 | MnSnF6 | -0.48 ± <0.01 | -0.55 | no |
| F 1s | S3 | F2 | 1 | MnSnF6 | -0.47 ± 0.01 | -0.55 | no |
| F 1s | S3 | F3 | 1 | MnSnF6 | -0.45 ± <0.01 | -0.52 | no |
| F 1s | S3 | F4 | 1 | MnSnF6 | -0.51 ± <0.01 | -0.59 | no |
| F 1s | S3 | F5 | 1 | MnSnF6 | -0.45 ± <0.01 | -0.53 | no |
| F 1s | S3 | F6 | 1 | MnSnF6 | -0.53 ± <0.01 | -0.61 | no |
| F 1s | S3 | F7 | 1 | MnSnF6 | -0.49 ± 0.01 | -0.57 | no |
| F 1s | S3 | F8 | 1 | MnSnF6 | -0.53 ± <0.01 | -0.61 | no |
| F 1s | S3 | F9 | 1 | MnSnF6 | -0.46 ± <0.01 | -0.54 | no |
| F 1s | S3 | F10 | 1 | MnSnF6 | -0.47 ± 0.01 | -0.55 | no |
| F 1s | S3 | F11 | 1 | MnSnF6 | -0.52 ± <0.01 | -0.59 | no |
| F 1s | S3 | F12 | 1 | MnSnF6 | -0.49 ± 0.01 | -0.57 | yes |
| Mn 2p | S3 | Mn1 | 1 | MnSnF6 | -0.13 ± <0.01 | -0.11 | no |
| Mn 2p | S3 | Mn2 | 1 | MnSnF6 | -0.20 ± 0.01 | -0.18 | yes |
| Sn 3d | S3 | Sn1 | 1 | MnSnF6 | -0.43 ± <0.01 | -0.50 | no |
| Sn 3d | S3 | Sn2 | 1 | MnSnF6 | -0.44 ± <0.01 | -0.50 | yes |

Where a hole closes the gap in one of two crystals that are compared, that crystal's correction for images is added to the ± of that line's shifts and spacings, and where it does in both, the difference between their corrections is.

The spacing of two elements' lines needs no valence top, and no correction for images while both holes stay compact, so its change from a competing phase is the surer mark. Its error bar is how much the same change, taken from the depths alone, differs in LAK.

| Lines | Phase | Competing phase | Difference of the mean sums (eV) | The same in the competing phase (eV) | Change (eV) |
| --- | --- | --- | --- | --- | --- |
| Mn 2p − F 1s | S3 | MnSnF6 | -210.189 | -210.507 | +0.32 ± <0.01 |
| Sn 3d − F 1s | S3 | MnSnF6 | -70.710 | -70.762 | +0.05 ± 0.01 |
| Sn 3d − Mn 2p | S3 | MnSnF6 | 139.478 | 139.745 | -0.27 ± 0.01 |

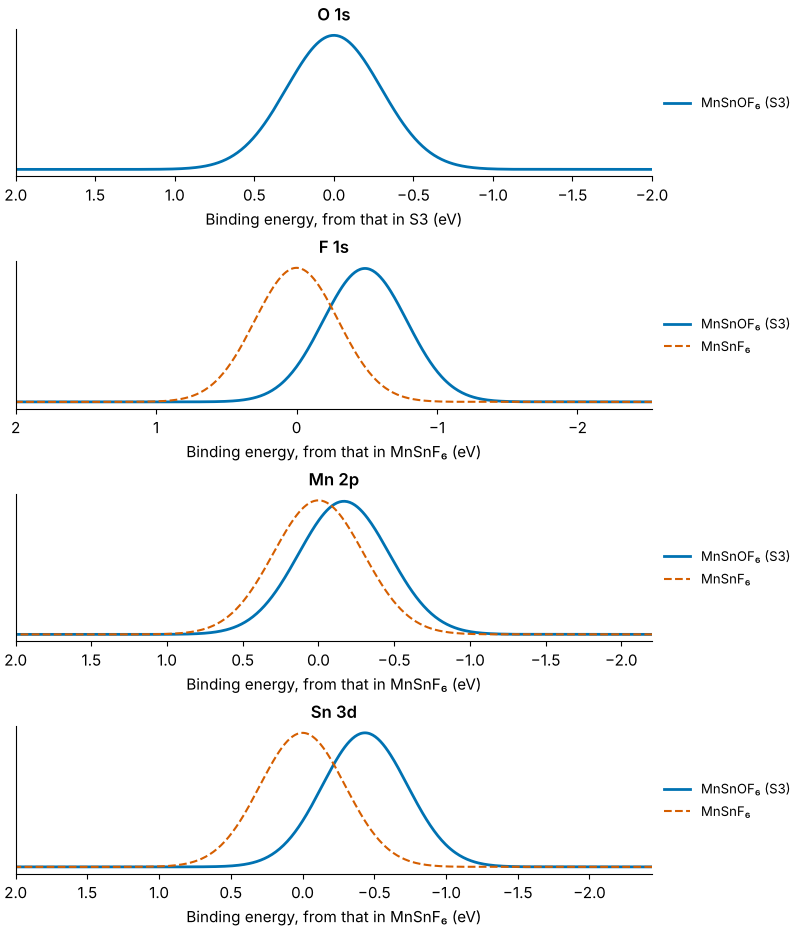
The core-level photoemission lines of MnSnOF6 (S3) and of its competing phases, with a core hole, in r²SCAN+U. Each crystal's energies are counted from its own valence top, or Fermi level if it has no gap, so unless both are metals, an offset between two crystals' lines includes the difference between those zeros. Each panel's zero is the mean line of the phase that its axis names. No competing phase is drawn for O. Lines are drawn 0.7 eV wide, without spin–orbit partners or satellites.


Each is the whole time from the start to the converged result. Like runs can differ several times over from one machine to another.

```
```

## Valence photoemission of MnSnOF6, polymorph S3

An X-ray ejects a valence electron from close to a nucleus, where its orbital is much as in the free atom. So the spectrum is the density of filled states, with each element's s, p, d and f parts weighted by that atomic shell's cross-section: I(E) = Σ (σ/s) × D(E), with s the share that is explained below. The weights fall at different rates as the photons harden, so two photon energies tell the orbitals apart.

The states are from r²SCAN+U, at a cutoff of 500 eV, on the structure that r²SCAN+rVV10 relaxed, and are repeated in LAK, a meta-GGA of another design, for an error bar. Their energies are Kohn–Sham levels, which put localised bands at too small a binding energy. Spin–orbit splitting, satellites, lifetimes and the angle of emission are left out. Spectra are broadened to 0.6 eV at half height.

A cross-section is for a whole electron, while D(E) counts only the part of each state that lies inside the atoms' spheres. So each cross-section is divided by the share of the free atom's orbital that lies inside the same sphere. That is rough where the share is small, as for a cation's empty outer shells.

Nothing bound by more than 34 eV is shown.

Polymorph S3 has the space group P1 and 18 atoms in its cell. Within 0.1 Å S3 has the symmetry C2, so small splittings between sites which that makes alike may be left over from the relaxation.

Spins in S3 are parallel (ferromagnetic), as relaxed, which need not be the lowest order; in MnSnF6 are parallel (ferromagnetic), as relaxed, which need not be the lowest order; in O2 are parallel (ferromagnetic), as relaxed, which need not be the lowest order. U − J is 1.7 eV on Mn (set by HSE06's moment), in r²SCAN and LAK alike. The orbitals' filling isn't controlled, so a shell that can be filled in several ways need not be in the lowest, or in the same one in every run.

For reference, MnSnF6 and O2 are relaxed in the same way and put through the same calculation. They made up the lowest mixture of competing phases at 0 K in the learned potential of the structure search. DFT may favour another mixture, so a sample that split could hold other phases, with other spectra.

The cross-sections are calculated for free atoms in their ground configurations, in the Hartree–Fock–Slater model, without relativity. For each electron of a shell l they are σ = (4π²αω/3)[l R(l − 1)² + (l + 1) R(l + 1)²]/(2l + 1), with R the radial dipole integral to the continuum. Each orbital is given the cross-section of the element's outermost shell of that kind. Where the filled s or p shell beneath is in the valence too, states within 6 eV of that deep band's peak are given the deep shell's cross-section instead. A d or f part with no such shell in the valence is mostly the neighbours' tails, and gets no weight.

| Shell | Level in the free atom (eV) | Barns per electron at 1.5 keV | Barns per electron at 6 keV | Radius set for the sphere (Å) | Share inside it |
| --- | --- | --- | --- | --- | --- |
| O 2s | -29.2 | 934 | 18.3 | 0.85 | 0.85 |
| O 2p | -14.2 | 63.5 | 0.31 | 0.85 | 0.778 |
| F 2s | -35.9 | 1400 | 29.8 | 0.85 | 0.908 |
| F 2p | -17.0 | 126 | 0.679 | 0.85 | 0.846 |
| Mn 4s | -7.2 | 308 | 14.9 | 1.39 | 0.402 |
| Mn 4p | -3.6 | 81 | 1.36 | 1.39 | 0.135 |
| Mn 3d | -12.1 | 278 | 1.03 | 1.39 | 0.973 |
| Sn 5s | -12.5 | 621 | 42.6 | 1.39 | 0.665 |
| Sn 5p | -6.0 | 393 | 17.3 | 1.39 | 0.398 |
| Sn 4d | -34.4 | 3640 | 48 | 1.39 | 0.995 |

### MnSnOF6, polymorph S3

In r²SCAN+U, on a 6×6×3 mesh, the highest filled level is at 0.5282 eV. The settings and the last cycles are below, and then, as a sample of VASP's projections, those of the highest filled band of spin up at the first k-point. The atoms are 2 O, 12 F, 2 Mn, 2 Sn, in that order.

```
ENCUT = 500
ISMEAR = 0
SIGMA = 0.03
ISPIN = 2
LDAU = True
LDAUL = -1 -1 2 -1
LDAUU = 0.0 0.0 1.7 0.0
METAGGA = R2SCAN
LORBIT = 1
RWIGS = 0.85 0.85 1.39 1.39

       N       E                     dE             d eps       ncg     rms          rms(c)
DAV:  18    -0.175498280895E+03    0.60618E-04   -0.15953E-04 31224   0.166E-01    0.435E-02
DAV:  19    -0.175498270415E+03    0.10481E-04   -0.62552E-05 23760   0.128E-01
   1 F= -.17549827E+03 E0= -.17549827E+03  d E =-.648196E-24  mag=    11.9988

band    83 # energy    0.52823504 # occ.  1.00000000
ion      s     py     pz     px    dxy    dyz    dz2    dxz  x2-y2  fy3x2   fxyz   fyz2    fz3   fxz2   fzx2    fx3    tot
    1  0.000  0.000  0.000  0.000  0.000  0.000  0.000  0.000  0.000  0.000  0.000  0.000  0.000  0.000  0.000  0.000  0.000
    2  0.000  0.000  0.000  0.000  0.000  0.000  0.000  0.000  0.000  0.000  0.000  0.000  0.000  0.000  0.000  0.000  0.000
    3  0.001  0.007  0.006  0.018  0.000  0.000  0.000  0.000  0.000  0.000  0.000  0.000  0.000  0.000  0.000  0.000  0.032
    4  0.001  0.005  0.005  0.011  0.000  0.000  0.000  0.000  0.000  0.000  0.000  0.000  0.000  0.000  0.000  0.000  0.022
    5  0.000  0.004  0.006  0.000  0.000  0.000  0.000  0.000  0.000  0.000  0.000  0.000  0.000  0.000  0.000  0.000  0.010
    6  0.000  0.004  0.007  0.004  0.000  0.000  0.000  0.000  0.000  0.000  0.000  0.000  0.000  0.000  0.000  0.000  0.015
    7  0.000  0.001  0.000  0.001  0.000  0.000  0.000  0.000  0.000  0.000  0.000  0.000  0.000  0.000  0.000  0.000  0.002
    8  0.000  0.001  0.000  0.002  0.000  0.000  0.000  0.000  0.000  0.000  0.000  0.000  0.000  0.000  0.000  0.000  0.003
    9  0.001  0.008  0.021  0.012  0.000  0.000  0.000  0.000  0.000  0.000  0.000  0.000  0.000  0.000  0.000  0.000  0.043
   10  0.000  0.002  0.003  0.001  0.000  0.000  0.000  0.000  0.000  0.000  0.000  0.000  0.000  0.000  0.000  0.000  0.006
   11  0.000  0.005  0.001  0.001  0.000  0.000  0.000  0.000  0.000  0.000  0.000  0.000  0.000  0.000  0.000  0.000  0.008
   12  0.000  0.005  0.002  0.003  0.000  0.000  0.000  0.000  0.000  0.000  0.000  0.000  0.000  0.000  0.000  0.000  0.011
   13  0.000  0.004  0.012  0.009  0.000  0.000  0.000  0.000  0.000  0.000  0.000  0.000  0.000  0.000  0.000  0.000  0.025
   14  0.001  0.008  0.012  0.006  0.000  0.000  0.000  0.000  0.000  0.000  0.000  0.000  0.000  0.000  0.000  0.000  0.027
   15  0.000  0.000  0.000  0.000  0.004  0.026  0.043  0.179  0.006  0.000  0.001  0.000  0.000  0.000  0.000  0.000  0.259
   16  0.000  0.000  0.000  0.000  0.008  0.040  0.089  0.345  0.001  0.000  0.001  0.000  0.000  0.000  0.000  0.000  0.484
   17  0.000  0.000  0.000  0.000  0.003  0.001  0.001  0.002  0.001  0.000  0.000  0.000  0.000  0.000  0.000  0.000  0.008
   18  0.000  0.000  0.000  0.000  0.001  0.000  0.002  0.004  0.000  0.000  0.000  0.000  0.000  0.000  0.000  0.000  0.008
tot    0.006  0.056  0.076  0.069  0.017  0.067  0.135  0.530  0.008  0.000  0.002  0.000  0.000  0.000  0.000  0.000  0.965
```

In LAK+U, on a 6×6×3 mesh, the highest filled level is at 0.5708 eV. The settings and the last cycles are below, and then, as a sample of VASP's projections, those of the highest filled band of spin up at the first k-point. The atoms are 2 O, 12 F, 2 Mn, 2 Sn, in that order.

```
ENCUT = 500
ISMEAR = 0
SIGMA = 0.03
ISPIN = 2
LDAU = True
LDAUL = -1 -1 2 -1
LDAUU = 0.0 0.0 1.7 0.0
METAGGA = LAK
LORBIT = 1
RWIGS = 0.85 0.85 1.39 1.39

       N       E                     dE             d eps       ncg     rms          rms(c)
DAV:  23    -0.175821629884E+02   -0.41017E-04   -0.76177E-05 23962   0.106E-01    0.132E-02
DAV:  24    -0.175821461762E+02    0.16812E-04   -0.86415E-06 16757   0.744E-02
   1 F= -.17582146E+02 E0= -.17582146E+02  d E =-.312081E-13  mag=    12.0003

band    83 # energy    0.57076642 # occ.  1.00000000
ion      s     py     pz     px    dxy    dyz    dz2    dxz  x2-y2  fy3x2   fxyz   fyz2    fz3   fxz2   fzx2    fx3    tot
    1  0.000  0.000  0.000  0.000  0.000  0.000  0.000  0.000  0.000  0.000  0.000  0.000  0.000  0.000  0.000  0.000  0.000
    2  0.000  0.000  0.000  0.000  0.000  0.000  0.000  0.000  0.000  0.000  0.000  0.000  0.000  0.000  0.000  0.000  0.000
    3  0.001  0.007  0.005  0.017  0.000  0.000  0.000  0.000  0.000  0.000  0.000  0.000  0.000  0.000  0.000  0.000  0.030
    4  0.001  0.005  0.005  0.010  0.000  0.000  0.000  0.000  0.000  0.000  0.000  0.000  0.000  0.000  0.000  0.000  0.021
    5  0.000  0.003  0.005  0.000  0.000  0.000  0.000  0.000  0.000  0.000  0.000  0.000  0.000  0.000  0.000  0.000  0.009
    6  0.000  0.004  0.007  0.004  0.000  0.000  0.000  0.000  0.000  0.000  0.000  0.000  0.000  0.000  0.000  0.000  0.015
    7  0.000  0.001  0.000  0.001  0.000  0.000  0.000  0.000  0.000  0.000  0.000  0.000  0.000  0.000  0.000  0.000  0.002
    8  0.000  0.001  0.000  0.002  0.000  0.000  0.000  0.000  0.000  0.000  0.000  0.000  0.000  0.000  0.000  0.000  0.003
    9  0.001  0.008  0.020  0.012  0.000  0.000  0.000  0.000  0.000  0.000  0.000  0.000  0.000  0.000  0.000  0.000  0.041
   10  0.000  0.001  0.003  0.001  0.000  0.000  0.000  0.000  0.000  0.000  0.000  0.000  0.000  0.000  0.000  0.000  0.006
   11  0.000  0.005  0.002  0.001  0.000  0.000  0.000  0.000  0.000  0.000  0.000  0.000  0.000  0.000  0.000  0.000  0.009
   12  0.000  0.005  0.002  0.003  0.000  0.000  0.000  0.000  0.000  0.000  0.000  0.000  0.000  0.000  0.000  0.000  0.011
   13  0.000  0.004  0.012  0.008  0.000  0.000  0.000  0.000  0.000  0.000  0.000  0.000  0.000  0.000  0.000  0.000  0.024
   14  0.001  0.007  0.012  0.006  0.000  0.000  0.000  0.000  0.000  0.000  0.000  0.000  0.000  0.000  0.000  0.000  0.027
   15  0.000  0.000  0.000  0.000  0.004  0.023  0.044  0.183  0.006  0.000  0.001  0.000  0.000  0.000  0.000  0.000  0.260
   16  0.000  0.000  0.000  0.000  0.007  0.036  0.092  0.355  0.001  0.000  0.001  0.000  0.000  0.000  0.000  0.000  0.491
   17  0.000  0.000  0.000  0.000  0.003  0.000  0.001  0.002  0.001  0.000  0.000  0.000  0.000  0.000  0.000  0.000  0.007
   18  0.000  0.000  0.000  0.000  0.001  0.000  0.002  0.003  0.000  0.000  0.000  0.000  0.000  0.000  0.000  0.000  0.007
tot    0.005  0.053  0.073  0.066  0.015  0.059  0.138  0.543  0.008  0.000  0.002  0.000  0.000  0.000  0.000  0.000  0.965
```

The filled states of r²SCAN+U, per eV and atom, summed from VASP's projections with a Gaussian of standard deviation 0.15 eV, and the two spectra in barns per eV and atom, are below. Rows with next to no filled states are left out.

| Binding energy (eV) | O s | O p | O d | F s | F p | Mn s | Mn p | Mn d | Mn f | Sn s | Sn p | Sn d | Sn f | At 1.5 keV | At 6 keV |
| --- | --- | --- | --- | --- | --- | --- | --- | --- | --- | --- | --- | --- | --- | --- | --- |
| -0.4 | 0.000 | 0.000 | 0.000 | 0.000 | 0.000 | 0.000 | 0.000 | 0.002 | 0.000 | 0.000 | 0.000 | 0.000 | 0.000 | 8.58 | 0.0559 |
| -0.2 | 0.000 | 0.000 | 0.000 | 0.000 | 0.009 | 0.000 | 0.000 | 0.036 | 0.000 | 0.000 | 0.000 | 0.001 | 0.000 | 30.4 | 0.203 |
| 0.0 | 0.000 | 0.001 | 0.000 | 0.002 | 0.043 | 0.000 | 0.000 | 0.187 | 0.000 | 0.000 | 0.002 | 0.002 | 0.000 | 65.6 | 0.452 |
| 0.2 | 0.000 | 0.011 | 0.000 | 0.003 | 0.062 | 0.000 | 0.000 | 0.305 | 0.001 | 0.001 | 0.004 | 0.002 | 0.001 | 93.6 | 0.669 |
| 0.4 | 0.000 | 0.086 | 0.001 | 0.003 | 0.047 | 0.000 | 0.000 | 0.261 | 0.000 | 0.003 | 0.003 | 0.001 | 0.001 | 103 | 0.736 |
| 0.6 | 0.000 | 0.158 | 0.002 | 0.002 | 0.038 | 0.000 | 0.001 | 0.229 | 0.000 | 0.003 | 0.001 | 0.000 | 0.000 | 112 | 0.729 |
| 0.8 | 0.000 | 0.074 | 0.001 | 0.001 | 0.060 | 0.000 | 0.002 | 0.411 | 0.000 | 0.002 | 0.001 | 0.001 | 0.001 | 131 | 0.747 |
| 1.0 | 0.000 | 0.044 | 0.001 | 0.001 | 0.068 | 0.000 | 0.002 | 0.530 | 0.000 | 0.002 | 0.001 | 0.001 | 0.001 | 128 | 0.691 |
| 1.2 | 0.000 | 0.032 | 0.000 | 0.001 | 0.029 | 0.000 | 0.001 | 0.246 | 0.000 | 0.001 | 0.001 | 0.000 | 0.000 | 85.6 | 0.456 |
| 1.4 | 0.000 | 0.007 | 0.000 | 0.000 | 0.004 | 0.000 | 0.000 | 0.034 | 0.000 | 0.000 | 0.000 | 0.000 | 0.000 | 35.5 | 0.191 |
| 1.6 | 0.000 | 0.000 | 0.000 | 0.000 | 0.000 | 0.000 | 0.000 | 0.001 | 0.000 | 0.000 | 0.000 | 0.000 | 0.000 | 8.78 | 0.0478 |
| 2.4 | 0.000 | 0.000 | 0.000 | 0.000 | 0.010 | 0.000 | 0.000 | 0.000 | 0.000 | 0.000 | 0.000 | 0.000 | 0.000 | 15.1 | 0.1 |
| 2.6 | 0.000 | 0.001 | 0.000 | 0.000 | 0.152 | 0.000 | 0.000 | 0.000 | 0.000 | 0.000 | 0.000 | 0.000 | 0.000 | 55.4 | 0.374 |
| 2.8 | 0.000 | 0.004 | 0.000 | 0.000 | 0.715 | 0.000 | 0.001 | 0.004 | 0.001 | 0.001 | 0.001 | 0.003 | 0.002 | 133 | 0.918 |
| 3.0 | 0.000 | 0.010 | 0.000 | 0.001 | 1.431 | 0.001 | 0.002 | 0.012 | 0.003 | 0.001 | 0.002 | 0.007 | 0.008 | 220 | 1.56 |
| 3.2 | 0.000 | 0.014 | 0.000 | 0.001 | 1.711 | 0.001 | 0.003 | 0.020 | 0.004 | 0.001 | 0.003 | 0.012 | 0.015 | 271 | 1.98 |
| 3.4 | 0.000 | 0.017 | 0.000 | 0.002 | 1.471 | 0.001 | 0.003 | 0.025 | 0.004 | 0.001 | 0.003 | 0.013 | 0.015 | 269 | 2.05 |
| 3.6 | 0.001 | 0.019 | 0.000 | 0.002 | 1.065 | 0.001 | 0.003 | 0.025 | 0.004 | 0.001 | 0.002 | 0.013 | 0.010 | 242 | 1.96 |
| 3.8 | 0.001 | 0.021 | 0.000 | 0.002 | 0.895 | 0.001 | 0.004 | 0.025 | 0.003 | 0.001 | 0.002 | 0.016 | 0.008 | 227 | 1.99 |
| 4.0 | 0.002 | 0.020 | 0.000 | 0.002 | 0.864 | 0.002 | 0.006 | 0.031 | 0.003 | 0.001 | 0.002 | 0.022 | 0.007 | 233 | 2.16 |
| 4.2 | 0.001 | 0.016 | 0.000 | 0.002 | 0.837 | 0.002 | 0.009 | 0.038 | 0.002 | 0.000 | 0.002 | 0.027 | 0.006 | 243 | 2.35 |
| 4.4 | 0.001 | 0.011 | 0.000 | 0.002 | 0.768 | 0.003 | 0.011 | 0.047 | 0.002 | 0.000 | 0.002 | 0.029 | 0.005 | 243 | 2.42 |
| 4.6 | 0.001 | 0.007 | 0.000 | 0.001 | 0.655 | 0.005 | 0.012 | 0.067 | 0.001 | 0.000 | 0.002 | 0.031 | 0.003 | 221 | 2.27 |
| 4.8 | 0.000 | 0.004 | 0.000 | 0.001 | 0.448 | 0.006 | 0.008 | 0.065 | 0.001 | 0.000 | 0.001 | 0.024 | 0.001 | 168 | 1.78 |
| 5.0 | 0.000 | 0.007 | 0.000 | 0.000 | 0.180 | 0.004 | 0.003 | 0.027 | 0.000 | 0.000 | 0.001 | 0.010 | 0.000 | 101 | 1.14 |
| 5.2 | 0.000 | 0.060 | 0.001 | 0.001 | 0.061 | 0.001 | 0.001 | 0.005 | 0.000 | 0.000 | 0.003 | 0.002 | 0.000 | 59.8 | 0.832 |
| 5.4 | 0.000 | 0.124 | 0.003 | 0.001 | 0.106 | 0.000 | 0.002 | 0.004 | 0.001 | 0.000 | 0.012 | 0.001 | 0.001 | 64 | 1.22 |
| 5.6 | 0.000 | 0.065 | 0.001 | 0.002 | 0.252 | 0.001 | 0.005 | 0.010 | 0.001 | 0.000 | 0.037 | 0.001 | 0.003 | 105 | 2.32 |
| 5.8 | 0.000 | 0.025 | 0.001 | 0.004 | 0.497 | 0.002 | 0.013 | 0.027 | 0.002 | 0.000 | 0.077 | 0.001 | 0.006 | 155 | 3.6 |
| 6.0 | 0.001 | 0.020 | 0.000 | 0.004 | 0.583 | 0.007 | 0.015 | 0.040 | 0.002 | 0.000 | 0.089 | 0.001 | 0.007 | 175 | 4.17 |
| 6.2 | 0.002 | 0.026 | 0.000 | 0.003 | 0.421 | 0.015 | 0.008 | 0.025 | 0.001 | 0.001 | 0.063 | 0.001 | 0.005 | 151 | 3.66 |
| 6.4 | 0.008 | 0.070 | 0.001 | 0.001 | 0.227 | 0.014 | 0.003 | 0.010 | 0.001 | 0.000 | 0.033 | 0.001 | 0.003 | 103 | 2.49 |
| 6.6 | 0.009 | 0.078 | 0.001 | 0.000 | 0.077 | 0.006 | 0.001 | 0.002 | 0.000 | 0.000 | 0.011 | 0.000 | 0.001 | 54.4 | 1.29 |
| 6.8 | 0.002 | 0.018 | 0.000 | 0.000 | 0.010 | 0.001 | 0.000 | 0.000 | 0.000 | 0.000 | 0.001 | 0.000 | 0.000 | 21.2 | 0.481 |
| 7.0 | 0.000 | 0.001 | 0.000 | 0.000 | 0.000 | 0.000 | 0.000 | 0.000 | 0.000 | 0.000 | 0.000 | 0.000 | 0.000 | 7.47 | 0.146 |
| 7.2 | 0.002 | 0.019 | 0.000 | 0.000 | 0.001 | 0.000 | 0.000 | 0.000 | 0.000 | 0.000 | 0.000 | 0.000 | 0.000 | 9.31 | 0.149 |
| 7.4 | 0.008 | 0.109 | 0.002 | 0.000 | 0.004 | 0.000 | 0.000 | 0.000 | 0.000 | 0.000 | 0.000 | 0.000 | 0.000 | 21.2 | 0.429 |
| 7.6 | 0.007 | 0.212 | 0.004 | 0.001 | 0.013 | 0.000 | 0.000 | 0.001 | 0.000 | 0.004 | 0.000 | 0.000 | 0.000 | 42.5 | 1.29 |
| 7.8 | 0.001 | 0.188 | 0.003 | 0.004 | 0.059 | 0.001 | 0.001 | 0.003 | 0.000 | 0.030 | 0.000 | 0.000 | 0.000 | 78.1 | 3.18 |
| 8.0 | 0.000 | 0.046 | 0.001 | 0.011 | 0.175 | 0.002 | 0.004 | 0.007 | 0.001 | 0.097 | 0.000 | 0.000 | 0.000 | 116 | 5.35 |
| 8.2 | 0.000 | 0.008 | 0.000 | 0.012 | 0.199 | 0.004 | 0.004 | 0.008 | 0.001 | 0.110 | 0.000 | 0.000 | 0.000 | 118 | 5.68 |
| 8.4 | 0.000 | 0.003 | 0.000 | 0.004 | 0.084 | 0.003 | 0.002 | 0.003 | 0.000 | 0.046 | 0.000 | 0.000 | 0.000 | 76.4 | 3.74 |
| 8.6 | 0.000 | 0.000 | 0.000 | 0.001 | 0.015 | 0.001 | 0.000 | 0.000 | 0.000 | 0.008 | 0.000 | 0.000 | 0.000 | 31.3 | 1.54 |
| 8.8 | 0.000 | 0.000 | 0.000 | 0.000 | 0.001 | 0.000 | 0.000 | 0.000 | 0.000 | 0.001 | 0.000 | 0.000 | 0.000 | 8.12 | 0.402 |
| 12.4 | 0.000 | 0.000 | 0.000 | 0.000 | 0.000 | 0.000 | 0.000 | 0.000 | 0.000 | 0.000 | 0.000 | 0.000 | 0.000 | 10.3 | 0.201 |
| 12.6 | 0.016 | 0.002 | 0.000 | 0.000 | 0.000 | 0.000 | 0.000 | 0.000 | 0.000 | 0.000 | 0.000 | 0.000 | 0.000 | 34.3 | 0.664 |
| 12.8 | 0.083 | 0.012 | 0.001 | 0.000 | 0.000 | 0.000 | 0.000 | 0.000 | 0.000 | 0.000 | 0.000 | 0.000 | 0.000 | 61.2 | 1.19 |
| 13.0 | 0.075 | 0.011 | 0.001 | 0.000 | 0.000 | 0.000 | 0.000 | 0.000 | 0.000 | 0.000 | 0.000 | 0.000 | 0.000 | 59.1 | 1.15 |
| 13.2 | 0.011 | 0.002 | 0.000 | 0.000 | 0.000 | 0.000 | 0.000 | 0.000 | 0.000 | 0.000 | 0.000 | 0.000 | 0.000 | 30.8 | 0.597 |
| 14.8 | 0.001 | 0.000 | 0.000 | 0.000 | 0.000 | 0.000 | 0.000 | 0.000 | 0.000 | 0.000 | 0.000 | 0.000 | 0.000 | 12.9 | 0.251 |
| 15.0 | 0.022 | 0.003 | 0.000 | 0.000 | 0.000 | 0.000 | 0.000 | 0.000 | 0.000 | 0.000 | 0.000 | 0.000 | 0.000 | 39.6 | 0.769 |
| 15.2 | 0.094 | 0.012 | 0.001 | 0.000 | 0.000 | 0.000 | 0.000 | 0.000 | 0.000 | 0.000 | 0.000 | 0.000 | 0.000 | 65.5 | 1.27 |
| 15.4 | 0.068 | 0.008 | 0.001 | 0.000 | 0.000 | 0.000 | 0.000 | 0.000 | 0.000 | 0.000 | 0.000 | 0.000 | 0.000 | 58.5 | 1.14 |
| 15.6 | 0.008 | 0.001 | 0.000 | 0.000 | 0.000 | 0.000 | 0.000 | 0.000 | 0.000 | 0.000 | 0.000 | 0.000 | 0.000 | 28.2 | 0.548 |
| 20.0 | 0.000 | 0.000 | 0.000 | 0.006 | 0.000 | 0.000 | 0.000 | 0.000 | 0.000 | 0.000 | 0.000 | 0.021 | 0.000 | 559 | 7.84 |
| 20.2 | 0.000 | 0.000 | 0.000 | 0.088 | 0.004 | 0.000 | 0.001 | 0.001 | 0.000 | 0.000 | 0.000 | 0.314 | 0.000 | 1470 | 20.5 |
| 20.4 | 0.000 | 0.000 | 0.000 | 0.237 | 0.012 | 0.001 | 0.002 | 0.002 | 0.001 | 0.000 | 0.000 | 0.852 | 0.000 | 2100 | 29.4 |
| 20.6 | 0.000 | 0.000 | 0.000 | 0.115 | 0.006 | 0.001 | 0.001 | 0.001 | 0.000 | 0.000 | 0.000 | 0.415 | 0.000 | 1750 | 24.5 |
| 20.8 | 0.000 | 0.000 | 0.000 | 0.010 | 0.001 | 0.000 | 0.000 | 0.000 | 0.000 | 0.000 | 0.000 | 0.054 | 0.000 | 1440 | 19.6 |
| 21.0 | 0.000 | 0.000 | 0.000 | 0.000 | 0.001 | 0.000 | 0.000 | 0.000 | 0.000 | 0.000 | 0.000 | 0.410 | 0.000 | 2420 | 32.1 |
| 21.2 | 0.000 | 0.000 | 0.000 | 0.000 | 0.003 | 0.000 | 0.000 | 0.000 | 0.000 | 0.000 | 0.000 | 1.622 | 0.000 | 3680 | 48.4 |
| 21.4 | 0.000 | 0.000 | 0.000 | 0.000 | 0.002 | 0.000 | 0.000 | 0.000 | 0.000 | 0.000 | 0.000 | 1.091 | 0.000 | 3190 | 42 |
| 21.6 | 0.000 | 0.000 | 0.000 | 0.000 | 0.000 | 0.000 | 0.000 | 0.000 | 0.000 | 0.000 | 0.000 | 0.125 | 0.000 | 1500 | 19.7 |
| 21.8 | 0.000 | 0.000 | 0.000 | 0.000 | 0.000 | 0.000 | 0.000 | 0.000 | 0.000 | 0.000 | 0.000 | 0.002 | 0.000 | 381 | 5.02 |
| 23.2 | 0.000 | 0.000 | 0.000 | 0.001 | 0.000 | 0.000 | 0.000 | 0.000 | 0.000 | 0.000 | 0.000 | 0.000 | 0.000 | 70 | 1.51 |
| 23.4 | 0.000 | 0.000 | 0.000 | 0.039 | 0.000 | 0.000 | 0.000 | 0.000 | 0.000 | 0.000 | 0.001 | 0.000 | 0.000 | 328 | 7.06 |
| 23.6 | 0.000 | 0.000 | 0.000 | 0.467 | 0.001 | 0.000 | 0.001 | 0.002 | 0.001 | 0.000 | 0.012 | 0.001 | 0.004 | 872 | 18.8 |
| 23.8 | 0.000 | 0.000 | 0.000 | 1.259 | 0.003 | 0.001 | 0.004 | 0.005 | 0.002 | 0.001 | 0.031 | 0.003 | 0.011 | 1370 | 29.4 |
| 24.0 | 0.000 | 0.000 | 0.000 | 0.899 | 0.002 | 0.002 | 0.003 | 0.003 | 0.001 | 0.005 | 0.020 | 0.003 | 0.007 | 1440 | 30.7 |
| 24.2 | 0.000 | 0.000 | 0.000 | 0.542 | 0.003 | 0.001 | 0.002 | 0.002 | 0.001 | 0.018 | 0.004 | 0.031 | 0.001 | 1460 | 29.5 |
| 24.4 | 0.000 | 0.000 | 0.000 | 0.838 | 0.006 | 0.002 | 0.003 | 0.002 | 0.001 | 0.019 | 0.000 | 0.190 | 0.000 | 1650 | 31.4 |
| 24.6 | 0.000 | 0.000 | 0.000 | 0.753 | 0.006 | 0.002 | 0.002 | 0.002 | 0.001 | 0.005 | 0.000 | 0.253 | 0.000 | 1500 | 27.4 |
| 24.8 | 0.000 | 0.000 | 0.000 | 0.192 | 0.002 | 0.001 | 0.001 | 0.000 | 0.000 | 0.001 | 0.000 | 0.070 | 0.000 | 854 | 15.3 |
| 25.0 | 0.000 | 0.000 | 0.000 | 0.011 | 0.000 | 0.000 | 0.000 | 0.000 | 0.000 | 0.000 | 0.000 | 0.004 | 0.000 | 281 | 4.98 |
| 26.0 | 0.005 | 0.001 | 0.000 | 0.000 | 0.000 | 0.000 | 0.000 | 0.000 | 0.000 | 0.000 | 0.000 | 0.000 | 0.000 | 24.6 | 0.474 |
| 26.2 | 0.055 | 0.016 | 0.002 | 0.000 | 0.000 | 0.000 | 0.000 | 0.000 | 0.000 | 0.000 | 0.000 | 0.000 | 0.000 | 57.6 | 1.11 |
| 26.4 | 0.109 | 0.031 | 0.004 | 0.000 | 0.000 | 0.000 | 0.000 | 0.000 | 0.000 | 0.000 | 0.000 | 0.000 | 0.000 | 72.7 | 1.4 |
| 26.6 | 0.036 | 0.010 | 0.001 | 0.000 | 0.000 | 0.000 | 0.000 | 0.000 | 0.000 | 0.000 | 0.000 | 0.000 | 0.000 | 49.6 | 0.954 |
| 26.8 | 0.002 | 0.001 | 0.000 | 0.000 | 0.000 | 0.000 | 0.000 | 0.000 | 0.000 | 0.000 | 0.000 | 0.000 | 0.000 | 18.3 | 0.352 |
| 27.4 | 0.006 | 0.001 | 0.000 | 0.000 | 0.000 | 0.000 | 0.000 | 0.000 | 0.000 | 0.000 | 0.000 | 0.000 | 0.000 | 26.6 | 0.514 |
| 27.6 | 0.061 | 0.014 | 0.002 | 0.000 | 0.000 | 0.000 | 0.000 | 0.000 | 0.000 | 0.000 | 0.000 | 0.000 | 0.000 | 60.7 | 1.17 |
| 27.8 | 0.112 | 0.026 | 0.003 | 0.000 | 0.000 | 0.000 | 0.000 | 0.000 | 0.000 | 0.000 | 0.000 | 0.000 | 0.000 | 74.8 | 1.44 |
| 28.0 | 0.035 | 0.008 | 0.001 | 0.000 | 0.000 | 0.000 | 0.000 | 0.000 | 0.000 | 0.000 | 0.000 | 0.000 | 0.000 | 49.8 | 0.961 |
| 28.2 | 0.002 | 0.000 | 0.000 | 0.000 | 0.000 | 0.000 | 0.000 | 0.000 | 0.000 | 0.000 | 0.000 | 0.000 | 0.000 | 17.9 | 0.345 |

The peaks at 1.5 keV are below. A peak's place in LAK is the energy that has the same share of the electrons above it.

| Phase | Binding energy (eV) | In LAK (eV) | Height (b/eV per atom) | Made of |
| --- | --- | --- | --- | --- |
| S3 | 0.9 ± <0.1 | 0.9 | 134 | Mn d 84% |
| S3 | 3.3 ± <0.1 | 3.3 | 276 | F p 79%, Sn d 16% |
| S3 | 4.3 ± <0.1 | 4.3 | 245 | F p 48%, Sn d 41% |
| S3 | 6.0 ± <0.1 | 6.0 | 175 | Sn p 41%, F p 40% |
| S3 | 8.1 ± <0.1 | 8.1 | 123 | Sn s 62%, F p 18%, F s 11% |
| S3 | 12.9 ± 0.4 | 13.3 | 65 | O s 99% |
| S3 | 15.3 ± 0.6 | 15.9 | 66.9 | O s 99% |
| S3 | 20.4 ± 0.3 | 20.7 | 2100 | Sn d 89%, F s 10% |
| S3 | 21.3 ± 0.2 | 21.5 | 3690 | Sn d 100% |
| S3 | 23.9 ± 0.7 | 24.6 | 1450 | F s 95% |
| S3 | 24.5 ± 0.6 | 25.1 | 1650 | F s 62%, Sn d 37% |
| S3 | 26.4 ± 0.4 | 26.8 | 72.7 | O s 98% |
| S3 | 27.8 ± 0.5 | 28.3 | 74.8 | O s 98% |

### MnSnF6, a competing phase

In r²SCAN+U, on a 7×7×6 mesh, the highest filled level is at 1.4462 eV. The settings and the last cycles are below, and then, as a sample of VASP's projections, those of the highest filled band of spin up at the first k-point. The atoms are 6 F, 1 Mn, 1 Sn, in that order.

```
ENCUT = 500
ISMEAR = 0
SIGMA = 0.03
ISPIN = 2
LDAU = True
LDAUL = -1 2 -1
LDAUU = 0.0 1.7 0.0
METAGGA = R2SCAN
LORBIT = 1
RWIGS = 0.85 1.39 1.39

       N       E                     dE             d eps       ncg     rms          rms(c)
DAV:  17    -0.819784943509E+02    0.27664E-04   -0.35393E-05 26589   0.980E-02    0.309E-02
DAV:  18    -0.819784968698E+02   -0.25189E-05   -0.37919E-06 16300   0.866E-02
   1 F= -.81978497E+02 E0= -.81978497E+02  d E =-.480765E-22  mag=     4.9999

band    38 # energy    1.44621729 # occ.  1.00000000
ion      s     py     pz     px    dxy    dyz    dz2    dxz  x2-y2  fy3x2   fxyz   fyz2    fz3   fxz2   fzx2    fx3    tot
    1  0.000  0.006  0.009  0.002  0.000  0.000  0.000  0.000  0.000  0.000  0.000  0.000  0.000  0.000  0.000  0.000  0.016
    2  0.001  0.007  0.004  0.006  0.000  0.000  0.000  0.000  0.000  0.000  0.000  0.000  0.000  0.000  0.000  0.000  0.018
    3  0.002  0.001  0.025  0.039  0.000  0.000  0.000  0.000  0.000  0.000  0.000  0.000  0.000  0.000  0.000  0.000  0.067
    4  0.001  0.007  0.004  0.006  0.000  0.000  0.000  0.000  0.000  0.000  0.000  0.000  0.000  0.000  0.000  0.000  0.018
    5  0.000  0.006  0.009  0.002  0.000  0.000  0.000  0.000  0.000  0.000  0.000  0.000  0.000  0.000  0.000  0.000  0.016
    6  0.002  0.001  0.025  0.039  0.000  0.000  0.000  0.000  0.000  0.000  0.000  0.000  0.000  0.000  0.000  0.000  0.067
    7  0.000  0.000  0.000  0.000  0.003  0.001  0.000  0.518  0.225  0.000  0.000  0.000  0.000  0.000  0.000  0.000  0.748
    8  0.000  0.000  0.000  0.000  0.002  0.006  0.000  0.000  0.003  0.000  0.000  0.000  0.000  0.000  0.000  0.000  0.011
tot    0.006  0.027  0.076  0.092  0.005  0.007  0.000  0.520  0.229  0.000  0.000  0.000  0.000  0.000  0.000  0.000  0.962
```

In LAK+U, on a 7×7×6 mesh, the highest filled level is at 1.4953 eV. The settings and the last cycles are below, and then, as a sample of VASP's projections, those of the highest filled band of spin up at the first k-point. The atoms are 6 F, 1 Mn, 1 Sn, in that order.

```
ENCUT = 500
ISMEAR = 0
SIGMA = 0.03
ISPIN = 2
LDAU = True
LDAUL = -1 2 -1
LDAUU = 0.0 1.7 0.0
METAGGA = LAK
LORBIT = 1
RWIGS = 0.85 1.39 1.39

       N       E                     dE             d eps       ncg     rms          rms(c)
DAV:  18    -0.421682859643E+01   -0.83448E-05   -0.81537E-06 18344   0.988E-02    0.245E-02
DAV:  19    -0.421683294725E+01   -0.43508E-05   -0.54614E-06 16319   0.521E-02
   1 F= -.42168329E+01 E0= -.42168329E+01  d E =-.338043E-70  mag=     4.9999

band    38 # energy    1.49531013 # occ.  1.00000000
ion      s     py     pz     px    dxy    dyz    dz2    dxz  x2-y2  fy3x2   fxyz   fyz2    fz3   fxz2   fzx2    fx3    tot
    1  0.001  0.024  0.022  0.005  0.000  0.000  0.000  0.000  0.000  0.000  0.000  0.000  0.000  0.000  0.000  0.000  0.052
    2  0.000  0.000  0.001  0.000  0.000  0.000  0.000  0.000  0.000  0.000  0.000  0.000  0.000  0.000  0.000  0.000  0.001
    3  0.001  0.001  0.015  0.028  0.000  0.000  0.000  0.000  0.000  0.000  0.000  0.000  0.000  0.000  0.000  0.000  0.045
    4  0.000  0.000  0.001  0.000  0.000  0.000  0.000  0.000  0.000  0.000  0.000  0.000  0.000  0.000  0.000  0.000  0.001
    5  0.001  0.024  0.022  0.005  0.000  0.000  0.000  0.000  0.000  0.000  0.000  0.000  0.000  0.000  0.000  0.000  0.052
    6  0.001  0.001  0.015  0.028  0.000  0.000  0.000  0.000  0.000  0.000  0.000  0.000  0.000  0.000  0.000  0.000  0.045
    7  0.000  0.000  0.000  0.000  0.048  0.189  0.000  0.337  0.182  0.000  0.000  0.000  0.000  0.000  0.000  0.000  0.756
    8  0.000  0.000  0.000  0.000  0.004  0.005  0.000  0.001  0.001  0.000  0.000  0.000  0.000  0.000  0.000  0.000  0.011
tot    0.005  0.049  0.074  0.066  0.052  0.195  0.000  0.338  0.183  0.000  0.000  0.000  0.000  0.000  0.000  0.000  0.962
```

The filled states of r²SCAN+U, per eV and atom, summed from VASP's projections with a Gaussian of standard deviation 0.15 eV, and the two spectra in barns per eV and atom, are below. Rows with next to no filled states are left out.

| Binding energy (eV) | F s | F p | Mn s | Mn p | Mn d | Mn f | Sn s | Sn p | Sn d | Sn f | At 1.5 keV | At 6 keV |
| --- | --- | --- | --- | --- | --- | --- | --- | --- | --- | --- | --- | --- |
| -0.4 | 0.000 | 0.000 | 0.000 | 0.000 | 0.002 | 0.000 | 0.000 | 0.000 | 0.000 | 0.000 | 11.3 | 0.0737 |
| -0.2 | 0.000 | 0.011 | 0.000 | 0.000 | 0.048 | 0.000 | 0.000 | 0.000 | 0.000 | 0.000 | 40.5 | 0.273 |
| 0.0 | 0.003 | 0.061 | 0.000 | 0.000 | 0.267 | 0.000 | 0.001 | 0.002 | 0.002 | 0.001 | 83.8 | 0.592 |
| 0.2 | 0.005 | 0.088 | 0.000 | 0.000 | 0.407 | 0.000 | 0.003 | 0.004 | 0.002 | 0.001 | 102 | 0.761 |
| 0.4 | 0.003 | 0.041 | 0.000 | 0.000 | 0.198 | 0.000 | 0.003 | 0.002 | 0.001 | 0.000 | 74 | 0.583 |
| 0.6 | 0.000 | 0.006 | 0.000 | 0.000 | 0.028 | 0.000 | 0.001 | 0.000 | 0.000 | 0.000 | 36.3 | 0.283 |
| 0.8 | 0.000 | 0.001 | 0.000 | 0.000 | 0.009 | 0.000 | 0.000 | 0.000 | 0.000 | 0.000 | 35.4 | 0.19 |
| 1.0 | 0.000 | 0.019 | 0.000 | 0.000 | 0.168 | 0.000 | 0.000 | 0.000 | 0.000 | 0.000 | 86.4 | 0.393 |
| 1.2 | 0.000 | 0.075 | 0.000 | 0.000 | 0.705 | 0.000 | 0.001 | 0.001 | 0.001 | 0.001 | 146 | 0.67 |
| 1.4 | 0.001 | 0.060 | 0.000 | 0.000 | 0.612 | 0.000 | 0.002 | 0.001 | 0.001 | 0.001 | 139 | 0.649 |
| 1.6 | 0.000 | 0.010 | 0.000 | 0.000 | 0.111 | 0.000 | 0.000 | 0.000 | 0.000 | 0.000 | 73 | 0.35 |
| 1.8 | 0.000 | 0.000 | 0.000 | 0.000 | 0.004 | 0.000 | 0.000 | 0.000 | 0.000 | 0.000 | 21.3 | 0.105 |
| 3.0 | 0.000 | 0.005 | 0.000 | 0.000 | 0.000 | 0.000 | 0.000 | 0.000 | 0.000 | 0.000 | 16.1 | 0.109 |
| 3.2 | 0.000 | 0.127 | 0.000 | 0.000 | 0.001 | 0.000 | 0.000 | 0.000 | 0.001 | 0.000 | 64.8 | 0.443 |
| 3.4 | 0.000 | 0.841 | 0.000 | 0.001 | 0.007 | 0.003 | 0.000 | 0.000 | 0.005 | 0.003 | 162 | 1.13 |
| 3.6 | 0.001 | 1.782 | 0.001 | 0.003 | 0.021 | 0.006 | 0.001 | 0.001 | 0.011 | 0.011 | 270 | 1.96 |
| 3.8 | 0.002 | 1.916 | 0.001 | 0.005 | 0.023 | 0.007 | 0.001 | 0.003 | 0.018 | 0.017 | 329 | 2.54 |
| 4.0 | 0.003 | 1.551 | 0.002 | 0.007 | 0.022 | 0.006 | 0.001 | 0.004 | 0.024 | 0.014 | 331 | 2.77 |
| 4.2 | 0.003 | 1.266 | 0.003 | 0.008 | 0.030 | 0.005 | 0.001 | 0.005 | 0.024 | 0.011 | 306 | 2.77 |
| 4.4 | 0.004 | 1.080 | 0.003 | 0.009 | 0.040 | 0.004 | 0.001 | 0.005 | 0.023 | 0.010 | 283 | 2.68 |
| 4.6 | 0.003 | 0.937 | 0.003 | 0.011 | 0.047 | 0.003 | 0.001 | 0.004 | 0.024 | 0.009 | 271 | 2.63 |
| 4.8 | 0.003 | 0.936 | 0.004 | 0.015 | 0.053 | 0.002 | 0.001 | 0.003 | 0.027 | 0.009 | 267 | 2.64 |
| 5.0 | 0.002 | 0.875 | 0.005 | 0.015 | 0.057 | 0.002 | 0.000 | 0.003 | 0.028 | 0.007 | 254 | 2.57 |
| 5.2 | 0.002 | 0.711 | 0.007 | 0.013 | 0.056 | 0.001 | 0.000 | 0.003 | 0.025 | 0.003 | 219 | 2.28 |
| 5.4 | 0.002 | 0.473 | 0.007 | 0.009 | 0.051 | 0.001 | 0.000 | 0.003 | 0.018 | 0.001 | 160 | 1.75 |
| 5.6 | 0.001 | 0.208 | 0.005 | 0.003 | 0.028 | 0.000 | 0.000 | 0.002 | 0.009 | 0.000 | 98.4 | 1.21 |
| 5.8 | 0.000 | 0.068 | 0.002 | 0.001 | 0.006 | 0.000 | 0.000 | 0.004 | 0.002 | 0.000 | 71.8 | 1.27 |
| 6.0 | 0.002 | 0.212 | 0.001 | 0.005 | 0.005 | 0.001 | 0.000 | 0.032 | 0.000 | 0.002 | 106 | 2.44 |
| 6.2 | 0.006 | 0.587 | 0.004 | 0.013 | 0.017 | 0.003 | 0.000 | 0.091 | 0.001 | 0.007 | 172 | 4.16 |
| 6.4 | 0.006 | 0.709 | 0.011 | 0.014 | 0.032 | 0.003 | 0.000 | 0.108 | 0.001 | 0.008 | 204 | 5 |
| 6.6 | 0.004 | 0.531 | 0.018 | 0.007 | 0.034 | 0.001 | 0.000 | 0.079 | 0.001 | 0.006 | 174 | 4.3 |
| 6.8 | 0.002 | 0.262 | 0.014 | 0.002 | 0.017 | 0.000 | 0.000 | 0.038 | 0.000 | 0.003 | 107 | 2.69 |
| 7.0 | 0.000 | 0.066 | 0.005 | 0.000 | 0.004 | 0.000 | 0.000 | 0.010 | 0.000 | 0.001 | 46.7 | 1.2 |
| 7.2 | 0.000 | 0.006 | 0.000 | 0.000 | 0.000 | 0.000 | 0.000 | 0.001 | 0.000 | 0.000 | 13.8 | 0.362 |
| 8.0 | 0.000 | 0.002 | 0.000 | 0.000 | 0.000 | 0.000 | 0.001 | 0.000 | 0.000 | 0.000 | 19.3 | 0.954 |
| 8.2 | 0.003 | 0.040 | 0.000 | 0.001 | 0.001 | 0.000 | 0.023 | 0.000 | 0.000 | 0.000 | 65.3 | 3.23 |
| 8.4 | 0.013 | 0.200 | 0.003 | 0.004 | 0.006 | 0.001 | 0.115 | 0.000 | 0.000 | 0.000 | 126 | 6.26 |
| 8.6 | 0.017 | 0.257 | 0.005 | 0.004 | 0.009 | 0.001 | 0.147 | 0.000 | 0.000 | 0.000 | 141 | 6.96 |
| 8.8 | 0.006 | 0.089 | 0.002 | 0.001 | 0.004 | 0.000 | 0.050 | 0.000 | 0.000 | 0.000 | 90 | 4.45 |
| 9.0 | 0.000 | 0.007 | 0.000 | 0.000 | 0.000 | 0.000 | 0.004 | 0.000 | 0.000 | 0.000 | 33.1 | 1.64 |
| 20.4 | 0.001 | 0.000 | 0.000 | 0.000 | 0.000 | 0.000 | 0.000 | 0.000 | 0.002 | 0.000 | 290 | 4.06 |
| 20.6 | 0.027 | 0.001 | 0.000 | 0.000 | 0.000 | 0.000 | 0.000 | 0.000 | 0.099 | 0.000 | 1060 | 14.9 |
| 20.8 | 0.192 | 0.009 | 0.001 | 0.001 | 0.001 | 0.001 | 0.000 | 0.000 | 0.701 | 0.000 | 2110 | 29.5 |
| 21.0 | 0.235 | 0.012 | 0.001 | 0.002 | 0.002 | 0.001 | 0.000 | 0.000 | 0.862 | 0.000 | 2310 | 32.3 |
| 21.2 | 0.050 | 0.002 | 0.000 | 0.000 | 0.000 | 0.000 | 0.000 | 0.000 | 0.186 | 0.000 | 1690 | 23.4 |
| 21.4 | 0.002 | 0.000 | 0.000 | 0.000 | 0.000 | 0.000 | 0.000 | 0.000 | 0.115 | 0.000 | 1960 | 26.1 |
| 21.6 | 0.000 | 0.002 | 0.000 | 0.000 | 0.000 | 0.000 | 0.000 | 0.000 | 1.095 | 0.000 | 3520 | 46.3 |
| 21.8 | 0.000 | 0.003 | 0.000 | 0.000 | 0.000 | 0.000 | 0.000 | 0.000 | 1.889 | 0.000 | 4170 | 54.9 |
| 22.0 | 0.000 | 0.001 | 0.000 | 0.000 | 0.000 | 0.000 | 0.000 | 0.000 | 0.555 | 0.000 | 2720 | 35.8 |
| 22.2 | 0.000 | 0.000 | 0.000 | 0.000 | 0.000 | 0.000 | 0.000 | 0.000 | 0.028 | 0.000 | 960 | 12.6 |
| 23.8 | 0.002 | 0.000 | 0.000 | 0.000 | 0.000 | 0.000 | 0.000 | 0.000 | 0.000 | 0.000 | 120 | 2.58 |
| 24.0 | 0.085 | 0.000 | 0.000 | 0.000 | 0.000 | 0.000 | 0.000 | 0.002 | 0.000 | 0.001 | 498 | 10.7 |
| 24.2 | 0.783 | 0.003 | 0.001 | 0.003 | 0.003 | 0.001 | 0.000 | 0.019 | 0.000 | 0.007 | 1170 | 25.2 |
| 24.4 | 1.511 | 0.005 | 0.002 | 0.006 | 0.006 | 0.002 | 0.001 | 0.037 | 0.001 | 0.014 | 1630 | 35 |
| 24.6 | 0.790 | 0.003 | 0.002 | 0.003 | 0.003 | 0.001 | 0.008 | 0.016 | 0.005 | 0.006 | 1630 | 34.4 |
| 24.8 | 0.683 | 0.005 | 0.001 | 0.002 | 0.002 | 0.001 | 0.024 | 0.002 | 0.070 | 0.001 | 1720 | 34.2 |
| 25.0 | 1.047 | 0.009 | 0.003 | 0.003 | 0.003 | 0.001 | 0.017 | 0.000 | 0.283 | 0.000 | 1900 | 35.6 |
| 25.2 | 0.640 | 0.006 | 0.002 | 0.002 | 0.002 | 0.001 | 0.003 | 0.000 | 0.222 | 0.000 | 1500 | 27.2 |
| 25.4 | 0.089 | 0.001 | 0.000 | 0.000 | 0.000 | 0.000 | 0.000 | 0.000 | 0.032 | 0.000 | 702 | 12.5 |
| 25.6 | 0.002 | 0.000 | 0.000 | 0.000 | 0.000 | 0.000 | 0.000 | 0.000 | 0.001 | 0.000 | 186 | 3.29 |

The peaks at 1.5 keV are below. A peak's place in LAK is the energy that has the same share of the electrons above it.

| Phase | Binding energy (eV) | In LAK (eV) | Height (b/eV per atom) | Made of |
| --- | --- | --- | --- | --- |
| MnSnF6 | 0.2 ± <0.1 | 0.2 | 102 | Mn d 77% |
| MnSnF6 | 1.3 ± <0.1 | 1.3 | 153 | Mn d 92% |
| MnSnF6 | 3.9 ± <0.1 | 3.9 | 335 | F p 73%, Sn d 21% |
| MnSnF6 | 6.4 ± <0.1 | 6.4 | 204 | Sn p 42%, F p 42% |
| MnSnF6 | 8.5 ± 0.1 | 8.4 | 143 | Sn s 65%, F p 18%, F s 12% |
| MnSnF6 | 20.9 ± 0.3 | 21.2 | 2370 | Sn d 90%, F s 10% |
| MnSnF6 | 21.8 ± 0.2 | 22.0 | 4170 | Sn d 100% |
| MnSnF6 | 24.5 ± 0.6 | 25.1 | 1660 | F s 94% |
| MnSnF6 | 25.0 ± 0.6 | 25.6 | 1900 | F s 64%, Sn d 35% |

### O2, a competing phase

In r²SCAN, on a 8×7×3 mesh, the highest filled level is at -2.0934 eV. The settings and the last cycles are below, and then, as a sample of VASP's projections, those of the highest filled band of spin up at the first k-point. The atoms are 8 O, in that order.

```
ENCUT = 500
ISMEAR = 0
SIGMA = 0.03
ISPIN = 2
METAGGA = R2SCAN
LORBIT = 1
RWIGS = 0.85

       N       E                     dE             d eps       ncg     rms          rms(c)
DAV:  15    -0.482541126088E+02    0.39259E-04   -0.23347E-05 13392   0.420E-02    0.674E-03
DAV:  16    -0.482541118546E+02    0.75416E-06   -0.51339E-06  9428   0.188E-02
   1 F= -.48254112E+02 E0= -.48254112E+02  d E =-.405406E-26  mag=     8.0000

band    28 # energy   -2.09342713 # occ.  1.00000000
ion      s     py     pz     px    dxy    dyz    dz2    dxz  x2-y2    tot
    1  0.000  0.000  0.000  0.104  0.001  0.000  0.000  0.001  0.000  0.105
    2  0.000  0.000  0.000  0.107  0.001  0.000  0.000  0.001  0.000  0.108
    3  0.000  0.000  0.000  0.107  0.001  0.000  0.000  0.001  0.000  0.108
    4  0.000  0.000  0.000  0.080  0.001  0.000  0.000  0.000  0.000  0.081
    5  0.000  0.000  0.000  0.107  0.001  0.000  0.000  0.001  0.000  0.108
    6  0.000  0.000  0.000  0.102  0.001  0.000  0.000  0.001  0.000  0.104
    7  0.000  0.000  0.000  0.081  0.001  0.000  0.000  0.000  0.000  0.082
    8  0.000  0.000  0.000  0.107  0.001  0.000  0.000  0.001  0.000  0.109
tot    0.000  0.001  0.001  0.794  0.006  0.000  0.000  0.004  0.000  0.806
```

In LAK, on a 8×7×3 mesh, the highest filled level is at -2.1689 eV. The settings and the last cycles are below, and then, as a sample of VASP's projections, those of the highest filled band of spin up at the first k-point. The atoms are 8 O, in that order.

```
ENCUT = 500
ISMEAR = 0
SIGMA = 0.03
ISPIN = 2
METAGGA = LAK
LORBIT = 1
RWIGS = 0.85

       N       E                     dE             d eps       ncg     rms          rms(c)
DAV:  16    -0.385520304229E+02    0.10058E-03   -0.11529E-05 11820   0.323E-02    0.537E-03
DAV:  17    -0.385520347612E+02   -0.43382E-05   -0.33465E-06 10124   0.251E-02
   1 F= -.38552035E+02 E0= -.38552035E+02  d E =-.115802E-16  mag=     8.0000

band    28 # energy   -2.16888398 # occ.  1.00000000
ion      s     py     pz     px    dxy    dyz    dz2    dxz  x2-y2    tot
    1  0.000  0.000  0.000  0.104  0.001  0.000  0.000  0.001  0.000  0.106
    2  0.000  0.000  0.000  0.105  0.001  0.000  0.000  0.001  0.000  0.107
    3  0.000  0.000  0.000  0.107  0.001  0.000  0.000  0.001  0.000  0.108
    4  0.000  0.000  0.000  0.080  0.001  0.000  0.000  0.000  0.000  0.082
    5  0.000  0.000  0.000  0.105  0.001  0.000  0.000  0.001  0.000  0.107
    6  0.000  0.000  0.000  0.103  0.001  0.000  0.000  0.001  0.000  0.104
    7  0.000  0.000  0.000  0.081  0.001  0.000  0.000  0.000  0.000  0.083
    8  0.000  0.000  0.000  0.107  0.001  0.000  0.000  0.001  0.000  0.109
tot    0.000  0.001  0.001  0.794  0.006  0.000  0.000  0.004  0.000  0.805
```

The filled states of r²SCAN, per eV and atom, summed from VASP's projections with a Gaussian of standard deviation 0.15 eV, and the two spectra in barns per eV and atom, are below. Rows with next to no filled states are left out.

| Binding energy (eV) | O s | O p | O d | At 1.5 keV | At 6 keV |
| --- | --- | --- | --- | --- | --- |
| -0.4 | 0.000 | 0.002 | 0.000 | 4.23 | 0.0208 |
| -0.2 | 0.000 | 0.063 | 0.001 | 17.7 | 0.0871 |
| 0.0 | 0.000 | 0.500 | 0.006 | 44.2 | 0.218 |
| 0.2 | 0.000 | 1.096 | 0.014 | 69.3 | 0.343 |
| 0.4 | 0.001 | 1.037 | 0.014 | 73.3 | 0.365 |
| 0.6 | 0.001 | 0.733 | 0.010 | 56 | 0.28 |
| 0.8 | 0.000 | 0.313 | 0.004 | 31.2 | 0.157 |
| 1.0 | 0.000 | 0.053 | 0.001 | 12.1 | 0.061 |
| 1.2 | 0.000 | 0.003 | 0.000 | 3.05 | 0.0155 |
| 3.8 | 0.000 | 0.004 | 0.000 | 4.28 | 0.0224 |
| 4.0 | 0.000 | 0.079 | 0.002 | 16 | 0.0849 |
| 4.2 | 0.001 | 0.437 | 0.010 | 36.6 | 0.199 |
| 4.4 | 0.003 | 0.822 | 0.019 | 54 | 0.303 |
| 4.6 | 0.004 | 0.693 | 0.016 | 56.8 | 0.339 |
| 4.8 | 0.005 | 0.486 | 0.011 | 51.1 | 0.334 |
| 5.0 | 0.008 | 0.526 | 0.012 | 44.3 | 0.313 |
| 5.2 | 0.005 | 0.365 | 0.008 | 34.7 | 0.272 |
| 5.4 | 0.003 | 0.107 | 0.002 | 31.3 | 0.331 |
| 5.6 | 0.019 | 0.164 | 0.003 | 49.4 | 0.653 |
| 5.8 | 0.056 | 0.478 | 0.007 | 77.5 | 1.07 |
| 6.0 | 0.057 | 0.504 | 0.008 | 85.8 | 1.18 |
| 6.2 | 0.035 | 0.336 | 0.005 | 73 | 0.978 |
| 6.4 | 0.022 | 0.236 | 0.004 | 69.4 | 0.869 |
| 6.6 | 0.033 | 0.498 | 0.009 | 97.3 | 1.11 |
| 6.8 | 0.066 | 1.275 | 0.023 | 134 | 1.42 |
| 7.0 | 0.047 | 1.323 | 0.024 | 134 | 1.31 |
| 7.2 | 0.017 | 0.812 | 0.015 | 101 | 0.896 |
| 7.4 | 0.010 | 0.597 | 0.011 | 72.7 | 0.583 |
| 7.6 | 0.011 | 0.679 | 0.012 | 56.6 | 0.434 |
| 7.8 | 0.007 | 0.396 | 0.007 | 37.4 | 0.287 |
| 8.0 | 0.001 | 0.060 | 0.001 | 16.4 | 0.127 |
| 8.2 | 0.000 | 0.002 | 0.000 | 4.3 | 0.0333 |
| 12.0 | 0.018 | 0.003 | 0.000 | 121 | 2.35 |
| 12.2 | 0.238 | 0.035 | 0.002 | 333 | 6.46 |
| 12.4 | 0.700 | 0.105 | 0.005 | 527 | 10.2 |
| 12.6 | 0.558 | 0.084 | 0.004 | 487 | 9.44 |
| 12.8 | 0.155 | 0.024 | 0.001 | 268 | 5.2 |
| 13.0 | 0.015 | 0.002 | 0.000 | 88.9 | 1.72 |
| 14.4 | 0.013 | 0.002 | 0.000 | 115 | 2.24 |
| 14.6 | 0.212 | 0.026 | 0.002 | 337 | 6.54 |
| 14.8 | 0.747 | 0.093 | 0.008 | 556 | 10.8 |
| 15.0 | 0.625 | 0.078 | 0.007 | 523 | 10.2 |
| 15.2 | 0.146 | 0.018 | 0.002 | 283 | 5.49 |
| 15.4 | 0.010 | 0.001 | 0.000 | 88.7 | 1.72 |
| 25.4 | 0.001 | 0.000 | 0.000 | 47.5 | 0.915 |
| 25.6 | 0.040 | 0.011 | 0.002 | 208 | 4.01 |
| 25.8 | 0.460 | 0.130 | 0.018 | 498 | 9.59 |
| 26.0 | 0.964 | 0.272 | 0.037 | 650 | 12.5 |
| 26.2 | 0.376 | 0.106 | 0.014 | 464 | 8.92 |
| 26.4 | 0.028 | 0.008 | 0.001 | 181 | 3.49 |
| 26.6 | 0.000 | 0.000 | 0.000 | 44.4 | 0.854 |
| 26.8 | 0.001 | 0.000 | 0.000 | 51.8 | 1 |
| 27.0 | 0.038 | 0.009 | 0.001 | 211 | 4.07 |
| 27.2 | 0.463 | 0.109 | 0.014 | 510 | 9.84 |
| 27.4 | 1.006 | 0.238 | 0.031 | 673 | 13 |
| 27.6 | 0.401 | 0.095 | 0.012 | 485 | 9.35 |
| 27.8 | 0.030 | 0.007 | 0.001 | 191 | 3.68 |
| 28.0 | 0.000 | 0.000 | 0.000 | 40.9 | 0.79 |

The peaks at 1.5 keV are below. A peak's place in LAK is the energy that has the same share of the electrons above it.

| Phase | Binding energy (eV) | In LAK (eV) | Height (b/eV per atom) | Made of |
| --- | --- | --- | --- | --- |
| O2 | 0.3 ± <0.1 | 0.3 | 74.5 | O p 99% |
| O2 | 4.5 ± <0.1 | 4.5 | 57.2 | O p 94% |
| O2 | 6.0 ± 0.1 | 5.9 | 85.8 | O s 60%, O p 40% |
| O2 | 6.9 ± 0.1 | 7.0 | 140 | O p 64%, O s 36% |
| O2 | 12.5 ± 0.3 | 12.8 | 541 | O s 99% |
| O2 | 14.9 ± 0.5 | 15.4 | 579 | O s 99% |
| O2 | 26.0 ± 0.3 | 26.3 | 650 | O s 98% |
| O2 | 27.4 ± 0.5 | 27.9 | 673 | O s 98% |

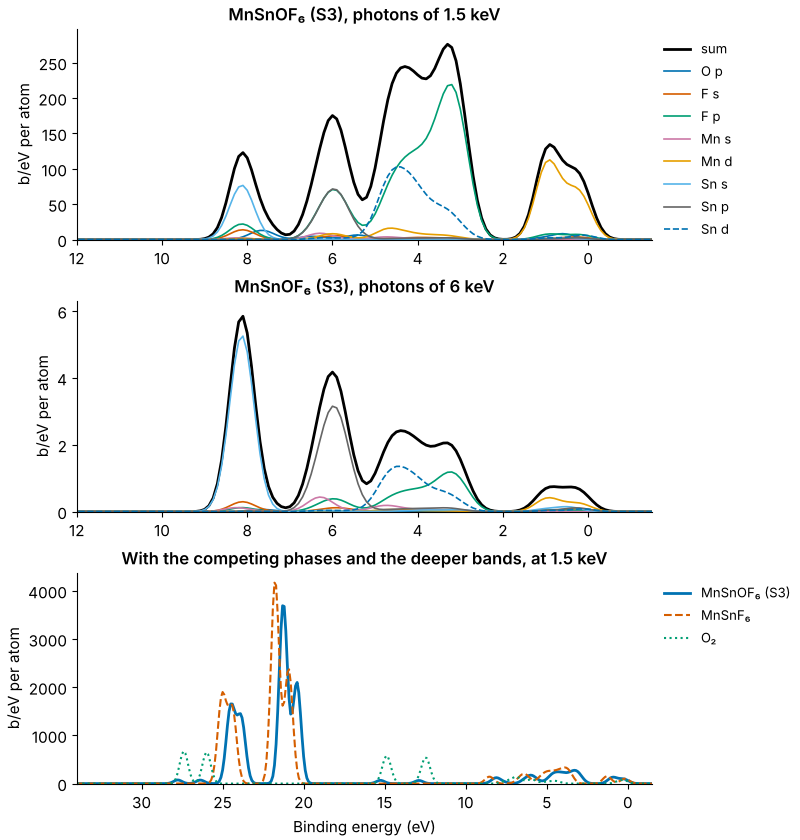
The valence photoemission of MnSnOF6 (S3) in r²SCAN+U without spin–orbit coupling, by orbital at two photon energies, and beside its competing phases. Each crystal's energies are counted from its own valence top, or Fermi level if it has no gap, and lines are drawn 0.6 eV wide. The first two panels are scaled to the upper band, so a deeper peak may run off them.


Each is the whole time from the start to the converged result. Like runs can differ several times over from one machine to another.

```
```

## X-ray absorption at the K edges of MnSnOF6, polymorph S3

At a K edge an X-ray lifts a 1s electron into the empty states that have p character at the same atom. The edge's place follows the atom's charge, and its shape the neighbours' arrangement, so it is a fingerprint of the site that needs no long-range order. An electron-loss spectrum at small angles has the same shape.

The hole pulls those states down, so it is put in. For each absorbing site a supercell is converged in r²SCAN+U at a cutoff of 450 eV, with the atoms held and one electron taken from that atom's 1s shell. With that density held, many more bands are found on a mesh at least as fine, and VASP sums the dipole transitions into the imaginary permittivity ε₂. It prints that multiplied by the factor CH_AMPLIFICATION, and the cross-section is σ = ωε₂V/c, with V the supercell's volume.

A transition's energy is the cost of making the hole, plus the empty level's own energy, which in a metal is counted from the Fermi level. That holds a constant of the absorber's PAW file, so only differences between crystals have meaning. The absorbing atom can have a fuller PAW file than the others, with its hole or without, so one supercell's energy and count of electrons can differ from one absorbing element to the next. The holes are made on sites that are picked to differ in the ground state's core levels and in neighbours, and each stands for the sites that are most like it in both. Quadrupole transitions, spin–orbit coupling, vibrations, multiplets and the hole's lifetime are left out.

Polymorph S3 has the space group P1 and 18 atoms in its cell. Within 0.1 Å S3 has the symmetry C2, so small splittings between sites which that makes alike may be left over from the relaxation.

Spins in S3 are parallel (ferromagnetic), as relaxed, which need not be the lowest order; in MnSnF6 are parallel (ferromagnetic), as relaxed, which need not be the lowest order; in O2 are parallel (ferromagnetic), as relaxed, which need not be the lowest order. U − J is 1.7 eV on Mn (set by HSE06's moment), in r²SCAN and LAK alike. The orbitals' filling isn't controlled, so a shell that can be filled in several ways need not be in the lowest, or in the same one in every run.

For reference, MnSnF6 and O2 are relaxed in the same way and put through the same calculation. They made up the lowest mixture of competing phases at 0 K in the learned potential of the structure search. DFT may favour another mixture, so a sample that split could hold other phases, with other spectra.

### MnSnOF6, polymorph S3

Within 0.02 Å its space group is P1, and its cell of 18 atoms has these vectors in Å, which fix x, y and z: a₁ = (5.4671, -0.0027, 0.0022); a₂ = (2.7256, 4.8190, 0.0010); a₃ = (0.1750, 0.0064, 9.5855). Each atom's number in VASP's tables for this cell (a supercell has its own), its site and its fractional coordinates are:

(This output is printed above, under “Field gradients and hyperfine fields at the nuclei of MnSnOF6, polymorph S3”.)

(This table is printed above, under “Field gradients and hyperfine fields at the nuclei of MnSnOF6, polymorph S3”.)

Its holes are made in a supercell of 54 atoms, in which a hole's images lie at least 9.5 Å away. The electron leaves the cell, whose charge a uniform background cancels.

With this electronic permittivity, from r²SCAN for independent particles, the images' energy is 1.037 eV.

```
  frequency dependent      REAL DIELECTRIC FUNCTION (independent particle, no local field effects) density-density
     E(ev)        X           Y           Z
  ------------------------------------------------
    0.000000    2.170033    2.128112    2.268616
```

Only the diagonal is shown and used.

A hole in O1's 1s shell, on a 3×3×2 mesh, with a net moment of 36 μB before it. The atom's own moment goes from 0.58 to 0.27 μB. The net moment is held, since making a hole flips no spin. The hole pulls an empty level down to the valence top or below it, and the gap, which is negative if an empty level of one spin lies under a filled one of the other, goes from 2.49 to -2.68 eV. Electrons flow into that level, and the charge may spread. The settings with the hole are below, and then the last cycles without it and with it.

(This output is printed above, under “Core-level photoemission of MnSnOF6, polymorph S3”.)

The transitions use 660 bands on a 4×3×3 mesh, and are amplified 10000 times. These are VASP's rows round the strongest, with the energy in eV on its own scale and ε₂ along xx, yy and zz, cut of the off-diagonal columns, which aren't used:

```
    512.234938113911      0.157836431389      2.488863066283      0.073828928218
    512.268069535402      0.013487128046      0.211049542048      0.006291125263
    512.301200956893      0.005890761019      0.008074118954      0.001775734820
    512.334332378384      0.158891600685      0.018031306259      0.045587446687
    512.367463799876      1.938187516200      0.218638791961      0.556074067881
    512.400595221367      9.830796549638      1.109087080055      2.820526078408
    512.433726642858     20.733229830653      2.339341501764      5.948575046222
    512.466858064349     18.181815796150      2.051713114582      5.216603338211
    512.499989485840      6.629893663960      0.748241449516      1.902224235947
    512.533120907332      1.005268652124      0.113468776538      0.288430965267
    512.566252328823      0.063382812248      0.007155304095      0.018185944211
    512.599383750314      0.001661814121      0.000187631104      0.000476816651
    512.632515171805      0.000018118532      0.000002046043      0.000005198722
```

In the strongest row the mean of xx, yy and zz is 9.67, so before any further broadening σ = 512.4 eV × (9.67/10000) × 758 Å³/(ħc = 1973.3 eV Å) = 19 Mb, as 1 Å² is 100 Mb. The table's scale differs from the bands' by a constant, and on theirs that row is at -2.27 eV.

With the PAW file's arbitrary constant, the hole changes the energy by (-649.225) − (-526.236) = -122.989 eV, and the lowest empty level is at -2.550 eV. So on the scale with that constant, which isn't the photon's energy, the transitions begin at -125.539 eV. This site stands for O1, O2.

A hole in F12's 1s shell, on a 3×3×2 mesh, with a net moment of 36 μB before it. The net moment is held, since making a hole flips no spin. The settings with the hole are below, and then the last cycles without it and with it.

(This output is printed above, under “Core-level photoemission of MnSnOF6, polymorph S3”.)

The transitions use 660 bands on a 4×3×3 mesh, and are amplified 20000 times. These are VASP's rows round the strongest, with the energy in eV on its own scale and ε₂ along xx, yy and zz, cut of the off-diagonal columns, which aren't used:

```
    665.772424093198      1.837201246165      0.760462161769      0.230816661175
    665.805027392112      2.522935232308      1.108263635376      0.367414724949
    665.837630691025      2.275582276302      1.052162620393      0.372233450321
    665.870233989938      1.869658303731      0.813313864886      0.271994973195
    665.902837288852      2.558405385974      0.961210117109      0.273677841893
    665.935440587765      4.068096646949      1.462036315201      0.397643124602
    665.968043886679      4.238891334863      1.536446823591      0.427107075350
    666.000647185592      2.598360331672      0.968306251210      0.281258899819
    666.033250484506      0.909241924166      0.348523650303      0.105418918242
    666.065853783419      0.169478789705      0.066148382489      0.020519510258
    666.098457082332      0.015486341831      0.006099034097      0.001915925215
    666.131060381246      0.000849091614      0.000354678459      0.000111955942
    666.163663680159      0.001354200126      0.000649909600      0.000199486607
```

In the strongest row the mean of xx, yy and zz is 2.07, so before any further broadening σ = 666.0 eV × (2.07/20000) × 758 Å³/(ħc = 1973.3 eV Å) = 2.64 Mb, as 1 Å² is 100 Mb. The table's scale differs from the bands' by a constant, and on theirs that row is at 2.59 eV.

With the PAW file's arbitrary constant, the hole changes the energy by (-702.649) − (-526.142) = -176.507 eV, and the lowest empty level is at 2.333 eV. So on the scale with that constant, which isn't the photon's energy, the transitions begin at -174.174 eV. This site stands for F1, F2, F3, F4, F5, F6, F7, F8, F9, F10, F11, F12.

A hole in Mn2's 1s shell, on a 3×3×2 mesh, with a net moment of 36 μB before it. The atom's own moment goes from 4.27 to 4.23 μB. The net moment is held, since making a hole flips no spin. The settings with the hole are below, and then the last cycles without it and with it.

```
ENCUT = 450
LREAL = Auto
NBANDS = 225
ISMEAR = 0
SIGMA = 0.1
ISPIN = 2
LDAU = True
LDAUL = -1 -1 2 2 -1
LDAUU = 0.0 0.0 1.7 1.7 0.0
METAGGA = R2SCAN
ICORELEVEL = 2
CLNT = 3
CLN = 1
CLL = 0
CLZ = 1
NELECT = 402.0
NUPDOWN = 36

       N       E                     dE             d eps       ncg     rms          rms(c)
DAV:  18    -0.526160635923E+03   -0.54449E-04   -0.55095E-04  9738   0.145E-01    0.284E-02
DAV:  19    -0.526160620428E+03    0.15495E-04   -0.99718E-05  6417   0.125E-01
   1 F= -.52616062E+03 E0= -.52616062E+03  d E =-.414342E-21  mag=    35.9979
the core state eigenenergies are
  43-  1s  -6472.3652  2s   -750.8108  2p   -637.9621

       N       E                     dE             d eps       ncg     rms          rms(c)
DAV:  16    -0.762635731020E+03   -0.24499E-03   -0.35256E-04  9009   0.124E-01    0.953E-02
DAV:  17    -0.762635710011E+03    0.21009E-04   -0.87712E-05  6354   0.109E-01
   1 F= -.76263571E+03 E0= -.76263571E+03  d E =-.208590E-10  mag=    36.0000
```

The transitions use 660 bands on a 4×3×3 mesh, and are amplified 2e+06 times. These are VASP's rows round the strongest, with the energy in eV on its own scale and ε₂ along xx, yy and zz, cut of the off-diagonal columns, which aren't used:

```
   6436.841784276852      0.271857288706      0.734769929258      1.066824314804
   6436.868834525526      0.337310702388      0.639078193639      1.142301843176
   6436.895884774200      0.438006117758      0.613530322180      1.227901113356
   6436.922935022873      0.523091266764      0.620796127601      1.367399404086
   6436.949985271547      0.578047157581      0.592928815786      1.558702317550
   6436.977035520222      0.630538932384      0.568137882503      1.810475310593
   6437.004085768895      0.663073576392      0.611234476120      1.945406784370
   6437.031136017569      0.653889711890      0.670711209607      1.826921845979
   6437.058186266243      0.628742442102      0.673542781814      1.584661697043
   6437.085236514917      0.639856171949      0.660433089132      1.391298919954
   6437.112286763590      0.661292720530      0.679335224821      1.263700263182
   6437.139337012265      0.603283291636      0.691323566298      1.146053153824
   6437.166387260939      0.504494332724      0.680455880117      1.045195442751
```

In the strongest row the mean of xx, yy and zz is 1.07, so before any further broadening σ = 6437.0 eV × (1.07/2e+06) × 758 Å³/(ħc = 1973.3 eV Å) = 0.133 Mb, as 1 Å² is 100 Mb. The table's scale differs from the bands' by a constant, and on theirs that row is at 14.17 eV.

With the PAW file's arbitrary constant, the hole changes the energy by (-762.636) − (-526.161) = -236.475 eV, and the lowest empty level is at -0.909 eV. So on the scale with that constant, which isn't the photon's energy, the transitions begin at -237.385 eV. This site stands for Mn1, Mn2.

A hole in Sn2's 1s shell, on a 3×3×2 mesh, with a net moment of 36 μB before it. The net moment is held, since making a hole flips no spin. The settings with the hole are below, and then the last cycles without it and with it.

```
ENCUT = 450
LREAL = Auto
NBANDS = 230
ISMEAR = 0
SIGMA = 0.03
ISPIN = 2
LDAU = True
LDAUL = -1 -1 2 -1 -1
LDAUU = 0.0 0.0 1.7 0.0 0.0
NELECT = 412.0
METAGGA = R2SCAN
ICORELEVEL = 2
CLNT = 4
CLN = 1
CLL = 0
CLZ = 1
NUPDOWN = 36

       N       E                     dE             d eps       ncg     rms          rms(c)
DAV:  17    -0.526059751242E+03    0.14206E-03   -0.42482E-04 10452   0.170E-01    0.327E-02
DAV:  18    -0.526059799906E+03   -0.48664E-04   -0.21070E-04  7833   0.163E-01
   1 F= -.52605980E+03 E0= -.52605980E+03  d E =-.149475E-29  mag=    35.9980
the core state eigenenergies are
  49-  1s -29120.1699  2s  -4416.7343  2p  -3970.5437  3s   -859.0376  3p   -712.0124
       3d   -485.7273  4s   -136.4824  4p    -91.5848

       N       E                     dE             d eps       ncg     rms          rms(c)
DAV:  16    -0.267481461325E+03    0.74226E-04   -0.20572E-04  8067   0.895E-02    0.140E-02
DAV:  17    -0.267481457252E+03    0.40729E-05   -0.50735E-05  6033   0.813E-02
   1 F= -.26748146E+03 E0= -.26748146E+03  d E =-.208963E-11  mag=    36.0000
```

The transitions use 660 bands on a 4×3×3 mesh, and are amplified 3e+07 times. These are VASP's rows round the strongest, with the energy in eV on its own scale and ε₂ along xx, yy and zz, cut of the off-diagonal columns, which aren't used:

```
  29013.608204945904      0.964352953320      2.431252465834      3.779452896623
  29013.633523677567      1.489254241623      3.668765205478      6.633335359495
  29013.658842409233      2.499683494335      5.433449537601      8.623751303650
  29013.684161140896      3.984021347159      7.836695048669      8.502792537939
  29013.709479872559      5.486299503877     10.116920602307      7.664443329704
  29013.734798604226      6.501295761906     11.308723769598      8.218933242327
  29013.760117335889      7.017717694468     10.834304120463      9.478234504518
  29013.785436067552      7.426080388164      8.994128621524      9.504219856324
  29013.810754799219      7.762971423428      7.108900805643      8.347385669743
  29013.836073530882      7.571643036415      6.008410145788      6.976260132856
  29013.861392262548      7.286721046457      5.386344046706      5.594625515661
  29013.886710994211      7.696026979162      4.706074763703      4.102336295632
  29013.912029725874      7.933557627811      3.690635975264      2.609180712706
```

In the strongest row the mean of xx, yy and zz is 9.11, so before any further broadening σ = 29013.8 eV × (9.11/3e+07) × 758 Å³/(ħc = 1973.3 eV Å) = 0.338 Mb, as 1 Å² is 100 Mb. The table's scale differs from the bands' by a constant, and on theirs that row is at 6.36 eV.

With the PAW file's arbitrary constant, the hole changes the energy by (-267.481) − (-526.060) = 258.578 eV, and the lowest empty level is at 0.914 eV. So on the scale with that constant, which isn't the photon's energy, the transitions begin at 259.492 eV. This site stands for Sn1, Sn2.

### MnSnF6, a competing phase

Within 0.02 Å its space group is R-3, and its cell of 8 atoms has these vectors in Å, which fix x, y and z: a₁ = (-2.5457, 4.4094, 0.0000); a₂ = (2.5457, 4.4094, 0.0000); a₃ = (-2.5457, -1.4698, -4.8088). Each atom's number in VASP's tables for this cell (a supercell has its own), its site and its fractional coordinates are:

```
  1 F1    0.09690 0.14577 0.75957
  2 F1    0.38620 0.51690 0.75957
  3 F1    0.24267 0.14353 0.24043
  4 F1    0.61380 0.48310 0.24043
  5 F1    0.90310 0.85423 0.24043
  6 F1    0.75733 0.85647 0.75957
  7 Mn1   0.50000 0.00000 0.50000
  8 Sn1   0.00000 0.00000 0.00000
```

(This table is printed above, under “Field gradients and hyperfine fields at the nuclei of MnSnOF6, polymorph S3”.)

Its holes are made in a supercell of 48 atoms, in which a hole's images lie at least 9.1 Å away. The electron leaves the cell, whose charge a uniform background cancels.

With this electronic permittivity, from r²SCAN for independent particles, the images' energy is 1.067 eV.

(This output is printed above, under “Core-level photoemission of MnSnOF6, polymorph S3”.)

A hole in F1's 1s shell, on a 3×3×3 mesh, with a net moment of 30 μB before it. The net moment is held, since making a hole flips no spin. The settings with the hole are below, and then the last cycles without it and with it.

(This output is printed above, under “Core-level photoemission of MnSnOF6, polymorph S3”.)

The transitions use 576 bands on a 3×3×3 mesh, and are amplified 20000 times. These are VASP's rows round the strongest, with the energy in eV on its own scale and ε₂ along xx, yy and zz, cut of the off-diagonal columns, which aren't used:

```
    666.252463107405      0.043043688719      0.103624598588      0.069034648880
    666.284878935566      0.074702390628      0.181147947931      0.121150414276
    666.317294763727      0.181711097394      0.455906639444      0.304481802347
    666.349710591888      0.527080934039      1.338456780625      0.900385581022
    666.382126420049      1.165464396849      2.969561054986      2.011944500433
    666.414542248210      1.733631893928      4.454613303642      3.024952251912
    666.446958076371      1.739720365842      4.560273846937      3.088433738524
    666.479373904532      1.285785546454      3.511037876933      2.361245370100
    666.511789732693      0.776471882931      2.221941753464      1.484068269441
    666.544205560854      0.369039121036      1.091335820084      0.726906424657
    666.576621389015      0.137096092407      0.414353277328      0.275981551593
    666.609037217176      0.035808807243      0.109393227211      0.072897191120
    666.641453045337      0.005082556795      0.015580626846      0.010385073212
```

In the strongest row the mean of xx, yy and zz is 3.13, so before any further broadening σ = 666.4 eV × (3.13/20000) × 648 Å³/(ħc = 1973.3 eV Å) = 3.42 Mb, as 1 Å² is 100 Mb. The table's scale differs from the bands' by a constant, and on theirs that row is at 3.06 eV.

With the PAW file's arbitrary constant, the hole changes the energy by (-668.968) − (-491.990) = -176.978 eV, and the lowest empty level is at 2.823 eV. So on the scale with that constant, which isn't the photon's energy, the transitions begin at -174.155 eV. This site stands for F1.

A hole in Mn1's 1s shell, on a 3×3×3 mesh, with a net moment of 30 μB before it. The atom's own moment goes from 4.28 to 4.24 μB. The net moment is held, since making a hole flips no spin. The settings with the hole are below, and then the last cycles without it and with it.

```
ENCUT = 450
LREAL = Auto
NBANDS = 203
ISMEAR = 0
SIGMA = 0.1
ISPIN = 2
LDAU = True
LDAUL = -1 2 2 -1
LDAUU = 0.0 1.7 1.7 0.0
METAGGA = R2SCAN
ICORELEVEL = 2
CLNT = 2
CLN = 1
CLL = 0
CLZ = 1
NELECT = 366.0
NUPDOWN = 30

       N       E                     dE             d eps       ncg     rms          rms(c)
DAV:  16    -0.492007827989E+03   -0.33053E-03   -0.67119E-04 10224   0.197E-01    0.264E-02
DAV:  17    -0.492007821977E+03    0.60120E-05   -0.19360E-04  8216   0.974E-02
   1 F= -.49200782E+03 E0= -.49200782E+03  d E =-.229629E-11  mag=    30.0021
the core state eigenenergies are
  37-  1s  -6471.6147  2s   -750.0615  2p   -637.2121

       N       E                     dE             d eps       ncg     rms          rms(c)
DAV:  18    -0.729257909311E+03    0.61479E-04   -0.11725E-04  8864   0.833E-02    0.278E-02
DAV:  19    -0.729257868311E+03    0.41000E-04   -0.43700E-05  7688   0.808E-02
   1 F= -.72925787E+03 E0= -.72925787E+03  d E =-.497688E-18  mag=    30.0000
```

The transitions use 576 bands on a 3×3×3 mesh, and are amplified 2e+06 times. These are VASP's rows round the strongest, with the energy in eV on its own scale and ε₂ along xx, yy and zz, cut of the off-diagonal columns, which aren't used:

```
   6435.458180153832      1.266250097679      0.974497619433      0.649518043384
   6435.485201217875      1.124820846294      1.021202473625      0.667909192173
   6435.512222281918      1.024103037617      1.060888948769      0.734737271301
   6435.539243345960      1.007618712550      1.139561942873      0.899890329576
   6435.566264410003      1.085511307232      1.285364043463      1.222388906004
   6435.593285474046      1.199341502525      1.356736018633      1.490075237856
   6435.620306538089      1.250802754944      1.349953462485      1.463874964731
   6435.647327602132      1.249302038833      1.401157595527      1.333987208768
   6435.674348666174      1.230009353903      1.401244957987      1.317216395120
   6435.701369730216      1.173930109279      1.245696507782      1.286232901332
   6435.728390794259      1.069017026761      1.086644125351      1.101398705561
   6435.755411858302      1.014389124262      1.076323064479      0.896922004922
   6435.782432922345      1.071427397952      1.106590079872      0.780555811549
```

In the strongest row the mean of xx, yy and zz is 1.35, so before any further broadening σ = 6435.6 eV × (1.35/2e+06) × 648 Å³/(ħc = 1973.3 eV Å) = 0.143 Mb, as 1 Å² is 100 Mb. The table's scale differs from the bands' by a constant, and on theirs that row is at 12.79 eV.

With the PAW file's arbitrary constant, the hole changes the energy by (-729.258) − (-492.008) = -237.250 eV, and the lowest empty level is at -0.271 eV. So on the scale with that constant, which isn't the photon's energy, the transitions begin at -237.521 eV. This site stands for Mn1.

A hole in Sn1's 1s shell, on a 3×3×3 mesh, with a net moment of 30 μB before it. The net moment is held, since making a hole flips no spin. The settings with the hole are below, and then the last cycles without it and with it.

```
ENCUT = 450
LREAL = Auto
NBANDS = 208
ISMEAR = 0
SIGMA = 0.03
ISPIN = 2
LDAU = True
LDAUL = -1 2 -1 -1
LDAUU = 0.0 1.7 0.0 0.0
NELECT = 376.0
METAGGA = R2SCAN
ICORELEVEL = 2
CLNT = 3
CLN = 1
CLL = 0
CLZ = 1
NUPDOWN = 30

       N       E                     dE             d eps       ncg     rms          rms(c)
DAV:  16    -0.491903582947E+03   -0.20768E-04   -0.82361E-04 11096   0.211E-01    0.321E-02
DAV:  17    -0.491903579953E+03    0.29944E-05   -0.23141E-04  8984   0.118E-01
   1 F= -.49190358E+03 E0= -.49190358E+03  d E =-.545344E-43  mag=    30.0007
the core state eigenenergies are
  43-  1s -29119.7380  2s  -4416.3062  2p  -3970.1153  3s   -858.6107  3p   -711.5855
       3d   -485.3005  4s   -136.0577  4p    -91.1605

       N       E                     dE             d eps       ncg     rms          rms(c)
DAV:  12    -0.233864795457E+03   -0.18753E-03   -0.72551E-04 13576   0.188E-01    0.612E-02
DAV:  13    -0.233864768067E+03    0.27390E-04   -0.15789E-04  9432   0.118E-01
   1 F= -.23386477E+03 E0= -.23386477E+03  d E =-.104683E-12  mag=    30.0000
```

The transitions use 576 bands on a 3×3×3 mesh, and are amplified 3e+07 times. These are VASP's rows round the strongest, with the energy in eV on its own scale and ε₂ along xx, yy and zz, cut of the off-diagonal columns, which aren't used:

```
  29014.188907054599      0.620016050511      0.263681186313      1.439603366330
  29014.214218278139      1.880978107184      1.094226731713      1.651893089977
  29014.239529501679      3.857086170807      3.457202417603      1.743483362751
  29014.264840725220      6.428048302095      8.296047452009      1.740555320730
  29014.290151948760     10.711670748670     14.887844293485      1.422467969173
  29014.315463172305     17.023189913828     20.222416259441      1.066376020694
  29014.340774395845     21.983776689415     21.688299728637      1.260148507840
  29014.366085619386     22.237938575821     19.455940772220      2.514155279647
  29014.391396842926     19.265534374715     16.279306848717      4.793576633760
  29014.416708066470     16.251086142522     14.704749847480      6.909554522034
  29014.442019290011     13.399116869760     13.550894786500      8.376447628966
  29014.467330513551      9.727566065554     10.281481217703     11.150992581333
  29014.492641737092      5.761519802933      5.720948426741     16.472289359718
```

In the strongest row the mean of xx, yy and zz is 15, so before any further broadening σ = 29014.3 eV × (15/3e+07) × 648 Å³/(ħc = 1973.3 eV Å) = 0.475 Mb, as 1 Å² is 100 Mb. The table's scale differs from the bands' by a constant, and on theirs that row is at 6.94 eV.

With the PAW file's arbitrary constant, the hole changes the energy by (-233.865) − (-491.904) = 258.039 eV, and the lowest empty level is at 1.563 eV. So on the scale with that constant, which isn't the photon's energy, the transitions begin at 259.602 eV. This site stands for Sn1.

### O2, a competing phase

Within 0.02 Å its space group is P1, and its cell of 8 atoms has these vectors in Å, which fix x, y and z: a₁ = (3.2542, -0.0073, 0.0109); a₂ = (-0.0045, 3.9284, -0.0005); a₃ = (0.0432, 0.0066, 10.3066). Each atom's number in VASP's tables for this cell (a supercell has its own), its site and its fractional coordinates are:

```
  1 O1    0.49644 0.73400 0.46050
  2 O2    0.50270 0.27293 0.96054
  3 O3    0.99225 0.00465 0.21201
  4 O4    0.98782 0.00222 0.71225
  5 O5    0.50233 0.50234 0.03858
  6 O6    0.50079 0.50378 0.53826
  7 O7    0.01380 0.77277 0.78986
  8 O8    0.00611 0.23419 0.28986
```

(This table is printed above, under “Field gradients and hyperfine fields at the nuclei of MnSnOF6, polymorph S3”.)

Its holes are made in a supercell of 48 atoms, in which a hole's images lie at least 8.5 Å away. The electron leaves the cell, whose charge a uniform background cancels.

With this electronic permittivity, from r²SCAN for independent particles, the images' energy is 1.127 eV.

```
  frequency dependent      REAL DIELECTRIC FUNCTION (independent particle, no local field effects) density-density
     E(ev)        X           Y           Z
  ------------------------------------------------
    0.000000    1.577215    2.229733    2.098113
```

Only the diagonal is shown and used.

The K edge of O8 gave nothing, since the electrons didn't settle.

### The spectra

Each is the mean over directions and sites, broadened by a Gaussian of 0.7 eV and a Lorentzian of 0.4 eV. Energies are counted from where the reference's curve first reaches half its greatest height. Two crystals' maxima need not be the same features. So the reference's whole curve is moved, in steps of 0.01 eV up to 4 either way, and scaled, until it fits the other best by least squares, leaving out the last 4 eV. The misfit is the root mean square of what is left, as a share of the curve's own, and the shift is given only where that is under 15%. Transitions are kept up to 20 eV above the lowest empty level, or until bands run out, so an edge with weak low states ends soon after its main peak. A charged cell's images would raise a tightly bound final state by their energy and lower a free one by as much, so they aren't corrected for. The error bar is the largest of the difference between two crystals' image energies, the fit's own uncertainty, taken as half the range of shifts whose misfit is within a tenth of the best, and the spectra's step of 0.05 eV. O's edge in O2 has no result. In S3 these sites' edges stand in for their element's other sites: O1 (of 2 sites); F12 (of 12 sites); Mn2 (of 2 sites); Sn2 (of 2 sites). A hole on O closes or all but closes the gap in MnSnOF6, so its charge may spread there.

#### O

The curves' zero, the half height of MnSnOF6 (S3)'s, lies at -125.86 eV on the scale with the file's constant. The cross-sections are in Mb per atom.

| Energy (eV) | MnSnOF6 (S3) |
| --- | --- |
| -2.65 | 0.0239 |
| -2.40 | 0.0284 |
| -2.15 | 0.0343 |
| -1.90 | 0.0424 |
| -1.65 | 0.0537 |
| -1.40 | 0.0706 |
| -1.15 | 0.0976 |
| -0.90 | 0.146 |
| -0.65 | 0.247 |
| -0.40 | 0.49 |
| -0.15 | 1.03 |
| +0.10 | 1.91 |
| +0.35 | 2.66 |
| +0.60 | 2.65 |
| +0.85 | 1.89 |
| +1.10 | 1.02 |
| +1.35 | 0.481 |
| +1.60 | 0.244 |
| +1.85 | 0.147 |
| +2.10 | 0.103 |
| +2.35 | 0.0778 |
| +2.60 | 0.062 |
| +2.85 | 0.0526 |
| +3.10 | 0.0482 |
| +3.35 | 0.0459 |
| +3.60 | 0.0441 |
| +3.85 | 0.0434 |
| +4.10 | 0.0439 |
| +4.35 | 0.0455 |
| +4.60 | 0.0485 |
| +4.85 | 0.0532 |
| +5.10 | 0.0599 |
| +5.35 | 0.0697 |
| +5.60 | 0.0843 |
| +5.85 | 0.107 |
| +6.10 | 0.143 |
| +6.35 | 0.206 |
| +6.60 | 0.327 |
| +6.85 | 0.572 |
| +7.10 | 1.04 |
| +7.35 | 1.8 |
| +7.60 | 2.6 |
| +7.85 | 2.86 |
| +8.10 | 2.44 |
| +8.35 | 2.03 |
| +8.60 | 2.21 |
| +8.85 | 2.64 |
| +9.10 | 2.58 |
| +9.35 | 1.9 |
| +9.60 | 1.13 |
| +9.85 | 0.656 |
| +10.10 | 0.44 |
| +10.35 | 0.345 |
| +10.60 | 0.295 |
| +10.85 | 0.265 |
| +11.10 | 0.253 |
| +11.35 | 0.261 |
| +11.60 | 0.287 |
| +11.85 | 0.329 |
| +12.10 | 0.38 |
| +12.35 | 0.418 |
| +12.60 | 0.428 |
| +12.85 | 0.415 |
| +13.10 | 0.395 |
| +13.35 | 0.379 |
| +13.60 | 0.378 |
| +13.85 | 0.397 |
| +14.10 | 0.443 |
| +14.35 | 0.504 |
| +14.60 | 0.558 |
| +14.85 | 0.592 |
| +15.10 | 0.605 |
| +15.35 | 0.6 |
| +15.60 | 0.587 |
| +15.85 | 0.573 |
| +16.10 | 0.555 |
| +16.35 | 0.535 |
| +16.60 | 0.536 |
| +16.85 | 0.563 |
| +17.10 | 0.592 |
| +17.35 | 0.593 |
| +17.60 | 0.562 |
| +17.85 | 0.513 |
| +18.10 | 0.464 |
| +18.35 | 0.426 |
| +18.60 | 0.397 |
| +18.85 | 0.374 |
| +19.10 | 0.352 |

#### F

The curves' zero, the half height of MnSnF6's, lies at -174.23 eV on the scale with the file's constant. The cross-sections are in Mb per atom.

| Energy (eV) | MnSnOF6 (S3) | MnSnF6 |
| --- | --- | --- |
| -2.95 | 0.00402 | 0.0039 |
| -2.70 | 0.00475 | 0.00458 |
| -2.45 | 0.00578 | 0.00543 |
| -2.20 | 0.00701 | 0.00674 |
| -1.95 | 0.0088 | 0.00834 |
| -1.70 | 0.0112 | 0.0106 |
| -1.45 | 0.0148 | 0.014 |
| -1.20 | 0.0209 | 0.0193 |
| -0.95 | 0.0323 | 0.0292 |
| -0.70 | 0.0579 | 0.0504 |
| -0.45 | 0.12 | 0.102 |
| -0.20 | 0.242 | 0.214 |
| +0.05 | 0.387 | 0.37 |
| +0.30 | 0.435 | 0.455 |
| +0.55 | 0.338 | 0.381 |
| +0.80 | 0.201 | 0.235 |
| +1.05 | 0.125 | 0.14 |
| +1.30 | 0.112 | 0.115 |
| +1.55 | 0.126 | 0.121 |
| +1.80 | 0.141 | 0.128 |
| +2.05 | 0.156 | 0.134 |
| +2.30 | 0.178 | 0.145 |
| +2.55 | 0.201 | 0.16 |
| +2.80 | 0.209 | 0.165 |
| +3.05 | 0.206 | 0.161 |
| +3.30 | 0.206 | 0.173 |
| +3.55 | 0.211 | 0.205 |
| +3.80 | 0.226 | 0.232 |
| +4.05 | 0.249 | 0.251 |
| +4.30 | 0.288 | 0.285 |
| +4.55 | 0.35 | 0.35 |
| +4.80 | 0.418 | 0.452 |
| +5.05 | 0.478 | 0.559 |
| +5.30 | 0.529 | 0.625 |
| +5.55 | 0.565 | 0.655 |
| +5.80 | 0.604 | 0.672 |
| +6.05 | 0.655 | 0.671 |
| +6.30 | 0.678 | 0.646 |
| +6.55 | 0.652 | 0.613 |
| +6.80 | 0.604 | 0.583 |
| +7.05 | 0.558 | 0.55 |
| +7.30 | 0.517 | 0.511 |
| +7.55 | 0.478 | 0.473 |
| +7.80 | 0.445 | 0.45 |
| +8.05 | 0.423 | 0.443 |
| +8.30 | 0.416 | 0.448 |
| +8.55 | 0.42 | 0.465 |
| +8.80 | 0.424 | 0.502 |
| +9.05 | 0.419 | 0.554 |
| +9.30 | 0.408 | 0.6 |
| +9.55 | 0.4 | 0.62 |
| +9.80 | 0.401 | 0.609 |
| +10.05 | 0.405 | 0.571 |
| +10.30 | 0.412 | 0.513 |
| +10.55 | 0.42 | 0.45 |
| +10.80 | 0.431 | 0.392 |
| +11.05 | 0.44 | 0.342 |
| +11.30 | 0.445 | 0.303 |
| +11.55 | 0.44 | 0.276 |
| +11.80 | 0.42 | 0.255 |
| +12.05 | 0.386 | 0.236 |
| +12.30 | 0.342 | 0.217 |
| +12.55 | 0.3 | 0.201 |
| +12.80 | 0.27 | 0.19 |
| +13.05 | 0.253 | 0.184 |
| +13.30 | 0.246 | 0.181 |
| +13.55 | 0.243 | 0.179 |
| +13.80 | 0.242 | 0.176 |
| +14.05 | 0.241 | 0.172 |
| +14.30 | 0.242 | 0.167 |
| +14.55 | 0.246 | 0.161 |
| +14.80 | 0.251 | 0.156 |
| +15.05 | 0.253 | 0.153 |
| +15.30 | 0.251 | 0.152 |
| +15.55 | 0.245 | 0.15 |
| +15.80 | 0.235 | 0.148 |
| +16.05 | 0.224 | 0.151 |
| +16.30 | 0.211 | 0.157 |
| +16.55 | 0.201 | 0.166 |
| +16.80 | 0.193 | 0.173 |
| +17.05 | 0.188 | 0.181 |
| +17.30 | 0.188 | 0.194 |
| +17.55 | 0.191 | 0.216 |
| +17.80 | 0.193 | 0.246 |
| +18.05 | 0.193 | 0.27 |
| +18.30 | 0.195 | 0.277 |
| +18.55 | 0.198 | 0.265 |
| +18.80 | 0.202 | 0.246 |

#### Mn

The curves' zero, the half height of MnSnF6's, lies at -228.43 eV on the scale with the file's constant. The cross-sections are in Mb per atom.

| Energy (eV) | MnSnOF6 (S3) | MnSnF6 |
| --- | --- | --- |
| -12.10 | 0 | 0 |
| -11.85 | 0 | 0 |
| -11.60 | 0 | 0 |
| -11.35 | 0 | 0 |
| -11.10 | 0 | 0 |
| -10.85 | 0 | 0 |
| -10.60 | 0 | 0 |
| -10.35 | 0 | 0 |
| -10.10 | 0.000094 | 0 |
| -9.85 | 0.000179 | 0 |
| -9.60 | 0.000391 | 0 |
| -9.35 | 0.000793 | 0 |
| -9.10 | 0.00123 | 0 |
| -8.85 | 0.00131 | 0 |
| -8.60 | 0.000958 | 0 |
| -8.35 | 0.000534 | 0 |
| -8.10 | 0.000282 | 0 |
| -7.85 | 0.000176 | 0 |
| -7.60 | 0.000135 | 0 |
| -7.35 | 0.000121 | 0 |
| -7.10 | 0.00012 | 0 |
| -6.85 | 0.000135 | 0.0000936 |
| -6.60 | 0.000157 | 0.000119 |
| -6.35 | 0.000191 | 0.000155 |
| -6.10 | 0.000263 | 0.000206 |
| -5.85 | 0.000353 | 0.000293 |
| -5.60 | 0.000479 | 0.000459 |
| -5.35 | 0.000673 | 0.000736 |
| -5.10 | 0.000994 | 0.00119 |
| -4.85 | 0.00154 | 0.00199 |
| -4.60 | 0.00261 | 0.00343 |
| -4.35 | 0.00462 | 0.00556 |
| -4.10 | 0.00761 | 0.00761 |
| -3.85 | 0.0103 | 0.0083 |
| -3.60 | 0.0108 | 0.00713 |
| -3.35 | 0.00882 | 0.00498 |
| -3.10 | 0.00609 | 0.00317 |
| -2.85 | 0.00411 | 0.00223 |
| -2.60 | 0.00314 | 0.002 |
| -2.35 | 0.00295 | 0.00215 |
| -2.10 | 0.00331 | 0.00253 |
| -1.85 | 0.00423 | 0.00311 |
| -1.60 | 0.00605 | 0.00406 |
| -1.35 | 0.00947 | 0.00589 |
| -1.10 | 0.0149 | 0.00914 |
| -0.85 | 0.0224 | 0.0139 |
| -0.60 | 0.0326 | 0.0203 |
| -0.35 | 0.044 | 0.0293 |
| -0.10 | 0.0521 | 0.0428 |
| +0.15 | 0.056 | 0.0591 |
| +0.40 | 0.0591 | 0.0726 |
| +0.65 | 0.0625 | 0.0778 |
| +0.90 | 0.0635 | 0.0747 |
| +1.15 | 0.061 | 0.067 |
| +1.40 | 0.0557 | 0.0586 |
| +1.65 | 0.0497 | 0.0529 |
| +1.90 | 0.045 | 0.0519 |
| +2.15 | 0.0431 | 0.0551 |
| +2.40 | 0.0446 | 0.0605 |
| +2.65 | 0.0493 | 0.0675 |
| +2.90 | 0.0553 | 0.0756 |
| +3.15 | 0.0607 | 0.0835 |
| +3.40 | 0.0643 | 0.0897 |
| +3.65 | 0.0658 | 0.0931 |
| +3.90 | 0.0665 | 0.0927 |
| +4.15 | 0.0679 | 0.0868 |
| +4.40 | 0.0691 | 0.0767 |
| +4.65 | 0.0693 | 0.0661 |
| +4.90 | 0.069 | 0.057 |
| +5.15 | 0.0694 | 0.0505 |
| +5.40 | 0.072 | 0.0477 |
| +5.65 | 0.0776 | 0.0482 |
| +5.90 | 0.085 | 0.0508 |
| +6.15 | 0.091 | 0.0542 |
| +6.40 | 0.0937 | 0.0577 |
| +6.65 | 0.0928 | 0.0599 |
| +6.90 | 0.0894 | 0.0606 |
| +7.15 | 0.0843 | 0.0603 |
| +7.40 | 0.078 | 0.0598 |
| +7.65 | 0.071 | 0.0589 |
| +7.90 | 0.0638 | 0.0567 |
| +8.15 | 0.0572 | 0.0536 |
| +8.40 | 0.0511 | 0.0509 |
| +8.65 | 0.0457 | 0.0496 |
| +8.90 | 0.0409 | 0.0487 |
| +9.15 | 0.037 | 0.0471 |
| +9.40 | 0.0344 | 0.044 |
| +9.65 | 0.0333 | 0.0398 |
| +9.90 | 0.0332 |  |

#### Sn

The curves' zero, the half height of MnSnF6's, lies at 264.50 eV on the scale with the file's constant. The cross-sections are in Mb per atom.

| Energy (eV) | MnSnOF6 (S3) | MnSnF6 |
| --- | --- | --- |
| -8.00 | 0 | 0 |
| -7.75 | 0 | 0 |
| -7.50 | 0 | 0 |
| -7.25 | 0 | 0 |
| -7.00 | 0 | 0 |
| -6.75 | 0 | 0 |
| -6.50 | 0 | 0 |
| -6.25 | 0 | 0 |
| -6.00 | 0 | 0 |
| -5.75 | 0 | 0 |
| -5.50 | 0.00014 | 0 |
| -5.25 | 0.000222 | 0.000224 |
| -5.00 | 0.000271 | 0.000284 |
| -4.75 | 0.000322 | 0.000327 |
| -4.50 | 0.000399 | 0.000377 |
| -4.25 | 0.000466 | 0.00045 |
| -4.00 | 0.000536 | 0.000519 |
| -3.75 | 0.000633 | 0.000594 |
| -3.50 | 0.000752 | 0.000688 |
| -3.25 | 0.000874 | 0.000803 |
| -3.00 | 0.00101 | 0.000949 |
| -2.75 | 0.0012 | 0.00115 |
| -2.50 | 0.00148 | 0.00145 |
| -2.25 | 0.0019 | 0.00186 |
| -2.00 | 0.00245 | 0.00239 |
| -1.75 | 0.00313 | 0.003 |
| -1.50 | 0.00395 | 0.0037 |
| -1.25 | 0.00507 | 0.00454 |
| -1.00 | 0.007 | 0.00589 |
| -0.75 | 0.0111 | 0.00867 |
| -0.50 | 0.02 | 0.015 |
| -0.25 | 0.0367 | 0.029 |
| +0.00 | 0.0612 | 0.0546 |
| +0.25 | 0.0851 | 0.0883 |
| +0.50 | 0.0925 | 0.109 |
| +0.75 | 0.0803 | 0.0974 |
| +1.00 | 0.0655 | 0.0692 |
| +1.25 | 0.0584 | 0.0502 |
| +1.50 | 0.0523 | 0.0432 |
| +1.75 | 0.0443 | 0.0384 |
| +2.00 | 0.0384 | 0.0326 |
| +2.25 | 0.0339 | 0.0282 |
| +2.50 | 0.0277 | 0.0252 |
| +2.75 | 0.0212 | 0.0224 |
| +3.00 | 0.0168 | 0.0193 |
| +3.25 | 0.0144 | 0.016 |
| +3.50 | 0.0127 | 0.013 |
| +3.75 | 0.0115 | 0.011 |
| +4.00 | 0.0108 | 0.0103 |
| +4.25 | 0.0104 | 0.0102 |
| +4.50 | 0.0101 | 0.0104 |
| +4.75 | 0.00997 | 0.0108 |
| +5.00 | 0.01 | 0.0113 |
| +5.25 | 0.0102 | 0.0122 |
| +5.50 | 0.0105 | 0.0132 |
| +5.75 | 0.0107 | 0.0142 |
| +6.00 | 0.0106 | 0.0153 |
| +6.25 | 0.0105 | 0.016 |
| +6.50 | 0.0104 | 0.0157 |
| +6.75 | 0.0106 | 0.0142 |
| +7.00 | 0.0109 | 0.012 |
| +7.25 | 0.0112 | 0.00987 |
| +7.50 | 0.0114 | 0.00818 |
| +7.75 | 0.0113 | 0.0072 |
| +8.00 | 0.011 | 0.00687 |
| +8.25 | 0.0108 | 0.00693 |
| +8.50 | 0.0108 | 0.00722 |
| +8.75 | 0.0108 | 0.00772 |
| +9.00 | 0.0107 | 0.0083 |
| +9.25 | 0.0105 | 0.00869 |
| +9.50 | 0.0101 | 0.00876 |
| +9.75 | 0.00959 | 0.00857 |
| +10.00 | 0.00906 | 0.00825 |
| +10.25 | 0.0086 | 0.00782 |
| +10.50 | 0.00815 | 0.00735 |
| +10.75 | 0.00769 | 0.00698 |
| +11.00 | 0.00726 | 0.00685 |
| +11.25 | 0.00687 | 0.00696 |
| +11.50 | 0.00658 | 0.00716 |
| +11.75 | 0.00647 | 0.00742 |
| +12.00 | 0.00661 | 0.0078 |
| +12.25 | 0.00699 | 0.00835 |
| +12.50 | 0.00744 | 0.00905 |
| +12.75 | 0.00785 | 0.00974 |
| +13.00 | 0.0081 | 0.0104 |
| +13.25 | 0.00808 | 0.011 |
| +13.50 | 0.00784 | 0.012 |
| +13.75 | 0.00759 | 0.0132 |
| +14.00 |  | 0.014 |

| Element | Phase | Fitted shift (eV) | The fit's uncertainty (eV) | Difference of image energies (eV) |
| --- | --- | --- | --- | --- |
| Sn | MnSnOF6 (S3) | -0.04 | 0.07 | 0.03 |

| Element | Phase | Reference | Up to five most prominent maxima, in eV (height in Mb) | Misfit to the reference (%) | Shift that aligns them (eV) |
| --- | --- | --- | --- | --- | --- |
| O | MnSnOF6 (S3) | MnSnOF6 (S3) | +0.5 (2.77), +7.8 (2.87), +8.9 (2.7), +15.1 (0.605) | the reference |  |
| F | MnSnOF6 (S3) | MnSnF6 | +0.2 (0.438), +6.3 (0.678), +11.3 (0.445) | 21.0 | shapes differ |
| F | MnSnF6 | MnSnF6 | +0.3 (0.455), +5.9 (0.675), +9.6 (0.62), +18.2 (0.277) | the reference |  |
| Mn | MnSnOF6 (S3) | MnSnF6 | -3.7 (0.011), +0.8 (0.0636), +6.4 (0.0938) | 24.9 | shapes differ |
| Mn | MnSnF6 | MnSnF6 | -3.9 (0.00832), +0.6 (0.0778), +3.7 (0.0935), +6.9 (0.0606) | the reference |  |
| Sn | MnSnOF6 (S3) | MnSnF6 | +0.4 (0.0929) | 14.5 | -0.04 ± 0.07 |
| Sn | MnSnF6 | MnSnF6 | +0.5 (0.109), +6.3 (0.0161) | the reference |  |

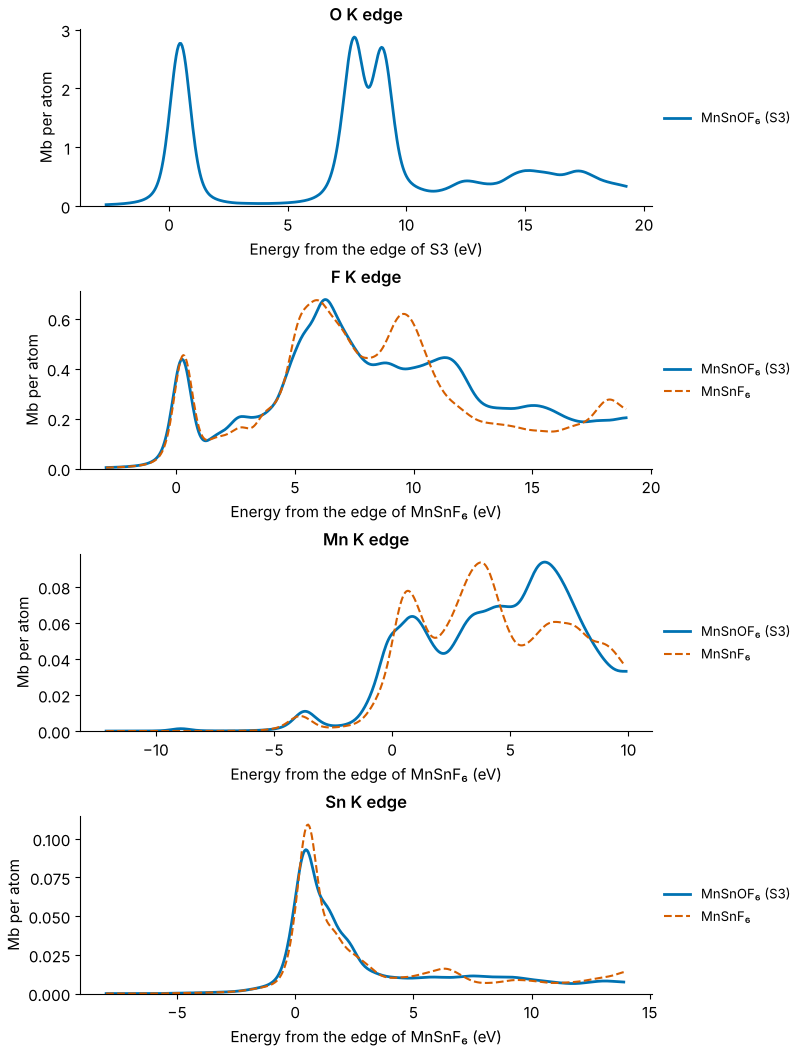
The K edges of a powder of MnSnOF6 (S3) and of its competing phases, with a whole core hole, in r²SCAN+U. Lines are broadened by a Gaussian of 0.7 eV and a Lorentzian of 0.4 eV. The hole's lifetime isn't included, and would blur a heavy element's edge much more.


Each is the whole time from the start to the converged result. Like runs can differ several times over from one machine to another.

```
```

## Surface energies, cleavage and equilibrium shape of MnSnOF₆, polymorph S3

### Set-up

The slabs are cut from polymorph S3, as DFT relaxed it. All the spins start parallel. No other order or filling of the orbitals was tried in the slabs. U is 1.7 eV on Mn, as calculated for this crystal. The crystal's cell and atoms were relaxed without U, and are kept. Miller indices refer to the conventional P1 cell with a = 5.467, b = 5.536 and c = 9.587 Å, α = 89.4°, β = 88.9° and γ = 60.5°.

A face's energy γ is what it costs to make a unit of its area, found from a slab with two faces: γ = (E_slab − N e_crystal)/2A, where the slab has N atoms and A is the area of one side. It sets which faces a crystal shows, where it cleaves, and how much small particles or thin films pay for their surface.

The many faces and cuts are ranked first in PET-OMat, an open machine-learned potential trained on PBE and PBE+U, with the D3 dispersion correction added. D3 alone treats Mn as Cu. The faces tried are the lattice's densest planes and those whose planes of atoms lie furthest apart. Each is cut between every two planes of atoms, through a plane whose atoms can be shared between the two sides, and along the path that breaks the weakest bonds, which needn't be flat. Every slab has the crystal's own composition. The lowest cuts are relaxed with their middle held, first in their own symmetry and then after a random shake of 0.1 Å.

### The ranking in PET-OMat

| Face | Spacing of lattice planes (Å) | Widest empty space between planes of atoms (Å) | Faces of its kind, with their opposites |
| --- | --- | --- | --- |
| (001) | 9.59 | 0.94 | 2 |
| (010) | 4.82 | 1.53 | 2 |
| (100) | 4.76 | 1.08 | 2 |
| (110) | 4.75 | 1.06 | 2 |
| (011) | 4.31 | 0.67 | 2 |
| (0 1 −1) | 4.30 | 0.65 | 2 |
| (101) | 4.29 | 0.60 | 2 |
| (111) | 4.29 | 0.60 | 2 |
| (1 0 −1) | 4.24 | 0.62 | 2 |
| (1 1 −1) | 4.23 | 0.66 | 2 |
| (1 −1 0) | 2.77 | 1.03 | 2 |
| (120) | 2.77 | 0.99 | 2 |

For the cuts that were relaxed the program returned the following, with energies in J/m². Each relaxation has at most 90 steps, and a shake is kept only if it gains over 0.02 J/m² and 4%. A result is rejected if an atom moves over 3 Å, atoms come too close, the slab swells by 2.4 Å or its surface energy falls below −0.03 J/m², which may also drop a real reconstruction. Broken bonds are counted for one surface cell, whose area is given. A bond's cutoff is put in the widest gap among that pair's distances in the crystal, between 1.15 and 1.4 times the shortest, which gives 2.67 Å for Mn–F, 1.54 Å for O–O and 2.51 Å for Sn–F.

| Face | Atoms | Area (Å²) | Like sides | Broken bonds | Largest move (Å) | As cut | Relaxed | Shaken |
| --- | --- | --- | --- | --- | --- | --- | --- | --- |
| (110) | 54 | 53.2 | no | 4 Mn–F | 1.95 | 0.731 | 0.214 | 0.213 |
| (100) | 54 | 53.1 | no | 4 Mn–F | 1.98 | 0.732 | 0.216 | 0.216 |
| (010) | 54 | 52.4 | no | 4 Mn–F | 1.26 | 0.755 | 0.280 | 0.279 |
| (110) | 108 | 106.3 | no | 7 Mn–F, 1 Sn–F | 2.04 | 0.899 | 0.317 | 0.312 |
| (100) | 54 | 53.1 | no | 4 Mn–F | 1.96 | 0.747 | 0.319 | 0.319 |
| (100) | 108 | 106.2 | no | 1 Sn–F, 7 Mn–F | 1.45 | 0.899 | 0.323 | 0.322 |
| (110) | 108 | 106.3 | no | 7 Mn–F, 1 Sn–F | 1.71 | 0.870 | 0.342 | 0.334 |
| (100) | 108 | 106.2 | no | 1 Sn–F, 7 Mn–F | 1.44 | 0.867 | 0.358 | 0.358 |
| (010) | 54 | 52.4 | no | 4 Mn–F | 1.15 | 0.750 | 0.394 | 0.382 |
| (0 1 −1) | 72 | 58.7 | no | 5 Mn–F | 1.77 | 1.065 | 0.404 | 0.404 |
| (011) | 72 | 58.6 | no | 5 Mn–F | 1.80 | 1.068 | 0.411 | 0.408 |
| (110) | 54 | 53.2 | no | 3 Mn–F, 1 Sn–F | 1.27 | 1.078 | 0.423 | 0.418 |
| (011) | 72 | 58.6 | no | 3 Sn–F, 2 Mn–F | 1.74 | 1.193 | 0.428 | 0.428 |
| (1 0 −1) | 72 | 59.6 | no | 5 Mn–F | 1.19 | 1.042 | 0.433 | 0.433 |
| (1 −1 0) | 72 | 91.1 | no | 8 Mn–F | 2.10 | 0.914 | 0.434 | 0.432 |
| (0 1 −1) | 72 | 58.7 | no | 3 Sn–F, 2 Mn–F | 1.72 | 1.189 | 0.434 | 0.434 |
| (1 0 −1) | 72 | 59.6 | no | 5 Mn–F | 2.22 | 1.074 | 0.437 | 0.437 |
| (1 1 −1) | 72 | 59.7 | no | 5 Mn–F | 2.21 | 1.067 | 0.437 | 0.437 |
| (1 1 −1) | 72 | 59.7 | no | 5 Mn–F | 1.17 | 1.047 | 0.439 | 0.439 |
| (120) | 72 | 91.3 | no | 8 Mn–F | 2.11 | 0.916 | 0.444 | 0.439 |
| (101) | 72 | 58.9 | no | 5 Mn–F | 1.68 | 1.043 | 0.447 | 0.431 |
| (001) | 36 | 26.4 | no | 1 Sn–F, 2 Mn–F | 2.55 | 1.091 | 0.453 | 0.453 |
| (1 0 −1) | 72 | 59.6 | no | 3 Sn–F, 2 Mn–F | 1.32 | 1.140 | 0.455 | 0.454 |
| (111) | 72 | 59.0 | no | 5 Mn–F | 1.75 | 1.054 | 0.463 | 0.461 |
| (0 1 −1) | 144 | 117.3 | no | 6 Sn–F, 4 Mn–F | 1.54 | 1.186 | 0.468 | 0.467 |
| (111) | 144 | 117.9 | no | 5 Mn–F, 5 Sn–F | 1.80 | 1.247 | 0.472 | 0.466 |
| (0 1 −1) | 144 | 117.3 | no | 6 Sn–F, 4 Mn–F | 1.72 | 1.200 | 0.472 | 0.472 |
| (1 1 −1) | 72 | 59.7 | no | 2 Mn–F, 3 Sn–F | 1.33 | 1.141 | 0.473 | 0.461 |
| (011) | 144 | 117.3 | no | 6 Sn–F, 4 Mn–F | 1.63 | 1.190 | 0.474 | 0.474 |
| (011) | 144 | 117.3 | no | 6 Sn–F, 4 Mn–F | 1.79 | 1.204 | 0.474 | 0.474 |
| (1 1 −1) | 144 | 119.5 | no | 6 Sn–F, 4 Mn–F | 1.91 | 1.156 | 0.478 | 0.478 |
| (1 0 −1) | 144 | 119.3 | no | 6 Sn–F, 4 Mn–F | 1.34 | 1.159 | 0.478 | 0.461 |
| (010) | 108 | 104.8 | no | 2 Sn–F, 8 Mn–F | 1.74 | 1.111 | 0.547 | 0.481 |
| (1 0 −1) | 144 | 119.3 | no | 6 Sn–F, 4 Mn–F | 1.85 | 1.151 | 0.524 | 0.487 |
| (010) | 108 | 104.8 | no | 2 Sn–F, 8 Mn–F | 1.82 | 1.058 | 0.520 | 0.497 |
| (101) | 72 | 58.9 | no | 2 Mn–F, 3 Sn–F | 1.28 | 1.227 | 0.508 | 0.505 |
| (0 1 −1) | 72 | 58.7 | no | 5 Mn–F | 1.25 | 1.082 | 0.512 | 0.512 |
| (111) | 72 | 59.0 | no | 3 Sn–F, 2 Mn–F | 1.30 | 1.224 | 0.512 | 0.505 |
| (011) | 72 | 58.6 | no | 5 Mn–F | 1.24 | 1.083 | 0.514 | 0.514 |
| (1 1 −1) | 144 | 119.5 | no | 6 Sn–F, 4 Mn–F | 1.28 | 1.150 | 0.532 | 0.528 |
| (001) | 36 | 26.4 | no | 1 Sn–F, 2 Mn–F | 1.99 | 1.135 | 0.539 | 0.539 |
| (101) | 72 | 58.9 | no | 5 Mn–F | 2.28 | 1.099 | 0.605 | 0.540 |
| (001) | 36 | 26.4 | no | 1 Sn–F, 2 Mn–F | 1.08 | 1.093 | 0.544 | 0.545 |
| (001) | 36 | 26.4 | no | 1 Sn–F, 2 Mn–F | 1.99 | 1.144 | 0.551 | 0.551 |
| (1 −1 0) | 72 | 91.1 | no | 5 Mn–F, 3 Sn–F | 2.24 | 1.138 | 0.620 | 0.608 |
| (120) | 72 | 91.3 | no | 3 Sn–F, 5 Mn–F | 2.50 | 1.140 | 0.624 | 0.611 |
| (1 −1 0) | 72 | 91.1 | no | 5 Mn–F, 3 Sn–F | 2.12 | 1.130 | 0.635 | 0.635 |
| (120) | 72 | 91.3 | no | 3 Sn–F, 5 Mn–F | 1.96 | 1.128 | 0.641 | 0.637 |
| (111) | 72 | 59.0 | no | 3 Mn–F, 2 Sn–F | 1.79 | 1.226 | 0.653 | 0.653 |
| (1 −1 0) | 72 | 91.1 | no | 4 Sn–F, 4 Mn–F | 1.59 | 1.139 | 0.666 | 0.666 |
| (120) | 72 | 91.3 | no | 4 Sn–F, 4 Mn–F | 1.70 | 1.136 | 0.669 | 0.669 |
| (101) | 72 | 58.9 | no | 2 Sn–F, 3 Mn–F | 1.89 | 1.233 | 0.673 | 0.673 |
| (001) | 36 | 26.4 | no | 3 Mn–F | 1.12 | 2.032 | 1.455 | 1.454 |

A face's best cut is its lowest, though a tie within 5% goes to one with like sides, and then to the one with fewest atoms.

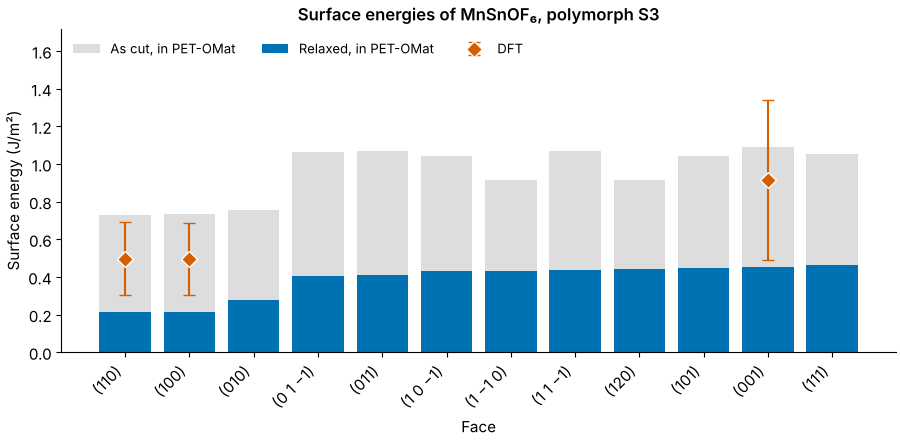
The energy of each face's best cut, before and after relaxing in PET-OMat, and in DFT for the faces that were run there, with their numerical errors where those are larger than the markers.

### The equilibrium shape

By Wulff's construction, the shape of least surface energy for its volume has each face at a distance from the centre in proportion to its γ. A face whose plane lies outside the others' doesn't appear. Where a slab's sides differ, both get their mean energy.

| Face | γ (J/m²) | Share of the area |
| --- | --- | --- |
| (110) | 0.214 | 32% |
| (100) | 0.216 | 31% |
| (010) | 0.280 | 14% |
| (0 1 −1) | 0.404 | 3% |
| (011) | 0.411 | 2% |
| (1 0 −1) | 0.433 | none |
| (1 −1 0) | 0.434 | none |
| (1 1 −1) | 0.437 | none |
| (120) | 0.444 | none |
| (101) | 0.447 | none |
| (001) | 0.453 | 18% |
| (111) | 0.463 | none |

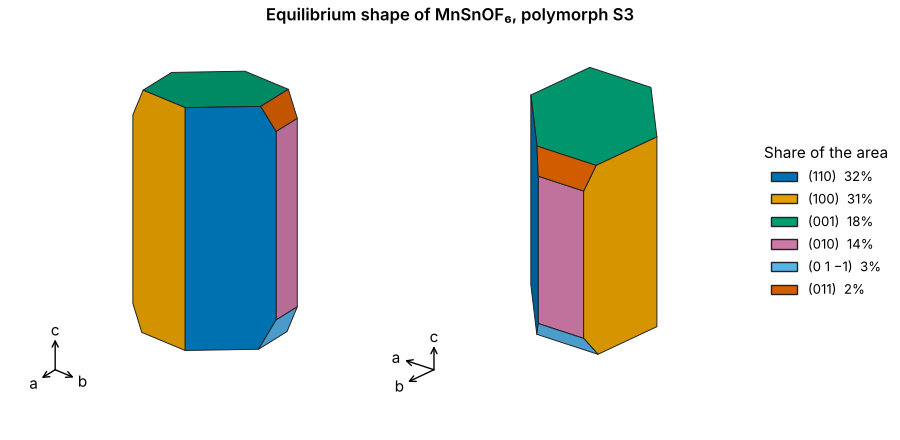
The equilibrium shape by Wulff's construction from PET-OMat's surface energies, seen from two directions. Faces that symmetry makes equal share a colour with their opposites, and the arrows are the cell's edges.

The mean over the area is Σ share × γ = 0.278 J/m², and the faces' spread about it is 34% of that. With the distances in units of γ, the shape has an area of 1.817 and a volume of 0.1681, so its shape factor A/V^(2/3) is 5.97, against (36π)^(1/3) = 4.84 for a sphere. The crystal has 14.03 Å³ an atom, so a particle whose volume is that of a cube of side L has a surface energy per atom of 17.32 meV/Å² × 5.97 × 14.03 Å³/L, which is 29 meV for 5 nm, 7 meV for 20 nm and 1 meV for 100 nm.

### Slabs in DFT

The faces (110), (100) and (001) are calculated in r²SCAN+rVV10+U, in VASP with a 600 eV cutoff. Each run starts from PET-OMat's slab. After each DFT point, the next geometry is the least of PET-OMat's energy with its slope corrected to DFT's forces, within 0.2 Å.

#### The (110) face

The slab has 54 atoms in 3 repeats of the crystal, and as cut is 13.2 Å thick between its outermost atoms, with 14.3 Å of vacuum. Its surface cell is 5.547 by 9.587 Å at 90.5°, with an area of 53.17 Å², and its k-mesh is 3×2×1. The cut breaks 4 Mn–F bonds in each surface cell. For speed the projectors are applied in real space, here and in the crystal's run. Its two sides differ, so a dipole correction is applied, and the energy is the mean of the two. The 18 atoms nearest the middle are held.

The crystal itself is calculated first, in a cell with the same surface vectors and a 3×2×4 mesh, so that errors of the mesh cancel. VASP printed:

```
  FREE ENERGIE OF THE ION-ELECTRON SYSTEM (eV)
  ---------------------------------------------------
  free  energy   TOTEN  =      -170.15900671 eV

  energy  without entropy=     -170.15900671  energy(sigma->0) =     -170.15900671

 POSITION                                       TOTAL-FORCE (eV/Angst)
 -----------------------------------------------------------------------------------
      1.26550      2.62175      4.20431        -0.001360     -0.000339      0.004258
      1.51934      1.55002      3.70713        -0.000646      0.000255     -0.003878
      2.98682      5.93987      3.02531         0.046982     -0.037872     -0.025652
     -0.17929      3.04676      1.78836        -0.050569      0.035231      0.027791
     -0.27950      8.18081      3.59438        -0.048642      0.041298     -0.023528
     -1.37563      3.78297      4.22244        -0.001574      0.036790     -0.047462
      0.20350      5.61926      2.74501        -0.045074     -0.041500     -0.029092
      2.60549      3.38018      1.92728         0.044559      0.037748      0.030384
      2.50442      8.53083      3.31588         0.047388      0.048234     -0.028543
      2.96235      0.71926      1.28097         0.049012     -0.036992      0.022745
     -1.28887      1.14285      3.71130        -0.000794     -0.037471     -0.056297
      4.08973      7.77854      1.09191         0.002244      0.036226      0.055240
      0.19983      0.40268      1.44209        -0.041375     -0.034986      0.022841
      4.09538      5.18632      0.52818        -0.000316     -0.046202      0.054728
      1.39580      2.05370      0.81653         0.007888      0.001629      0.002779
      1.35703      6.89903      3.96247        -0.004179     -0.000742     -0.002971
     -1.44079      9.24899      2.40627        -0.004067      0.001080      0.001541
     -1.38081      4.49723      2.37983         0.000522     -0.002388     -0.004884
 -----------------------------------------------------------------------------------
    total drift:                               -0.000109      0.008798     -0.000941
```

Its 18 atoms have −170.1590 eV, or −9.45328 eV each, and its largest force is 0.073 eV/Å. Those leftover forces are taken off the slab's, and the work that they do is added back to its energy, so that only the face moves the atoms.

The slab's point 1:

```
       N       E                     dE             d eps       ncg     rms          rms(c)
DAV:   1    -0.506712953252E+03   -0.50671E+03   -0.55751E-05  4544   0.335E-01    0.433E-01
DAV:   2    -0.506712927796E+03    0.25456E-04   -0.50483E-04  7968   0.174E-01    0.308E-01
DAV:   3    -0.506712917450E+03    0.10347E-04   -0.35082E-04  6888   0.241E-01    0.133E-01
DAV:   4    -0.506712906955E+03    0.10495E-04   -0.87885E-05  4824   0.207E-01    0.252E-02
DAV:   5    -0.506712920347E+03   -0.13392E-04   -0.16222E-04  6120   0.950E-02    0.172E-02
DAV:   6    -0.506712921865E+03   -0.15176E-05   -0.37210E-05  4088   0.627E-02
   1 F= -.50671292E+03 E0= -.50671292E+03  d E =-.230201E-21  mag=    32.0000

  FREE ENERGIE OF THE ION-ELECTRON SYSTEM (eV)
  ---------------------------------------------------
  free  energy   TOTEN  =      -506.71292187 eV

  energy  without entropy=     -506.71292187  energy(sigma->0) =     -506.71292187

 dipolmoment           0.000000      0.000000     -0.053420 electrons x Angstroem

 POSITION                                       TOTAL-FORCE (eV/Angst)
 -----------------------------------------------------------------------------------
      1.20299      1.89896     10.39304         0.808416      0.473221     -0.198686
      2.12171      2.58010     10.83458        -0.867669     -0.446818     -0.287260
      4.36133      1.62860     15.06957         0.003448      0.017431      0.052266
      4.10748      2.70034     15.56675         0.019091     -0.001249      0.078227
      1.54999      2.12290     20.08269         0.167070     -0.155009      1.532759
      1.69097      2.03934     21.29864        -0.170938      0.097120     -1.455585
      4.22428      5.60270      7.18002        -0.004084     -0.357895      0.507291
      3.61327      8.10341      7.33323         0.142908      0.302613      0.523297
      3.09977      1.11063      7.93701        -0.108515     -0.169000      0.133961
      0.22254      0.36348      8.05022        -0.006493      0.060880      0.082506
      5.20023      3.13808      7.86373         0.087088      0.058796      0.300363
      2.52737      3.71686      8.37758         0.028998     -0.052585      0.117646
      0.47553      5.38354      9.36770        -0.139817      0.098160     -0.060919
      3.23028      5.96901      9.93782        -0.000023     -0.034136     -0.173660
      2.33575      8.63258      9.80461         0.099606     -0.050122     -0.017928
      5.17650      7.95491      9.91667        -0.083690      0.057834     -0.075651
      4.28564      0.90071     10.35824        -0.020120     -0.061338     -0.152271
      4.43752      3.58629     10.54802        -0.026560      0.077033     -0.184401
      1.39083      5.26490     11.89062        -0.010234     -0.086481      0.226945
      1.38518      7.85712     12.45434        -0.045587      0.036188     -0.186872
      0.25780      0.79784     12.64340         0.049029      0.108924      0.003262
      3.04182      0.48127     12.80453        -0.024985      0.047702      0.050639
      2.66270      3.12534     13.15080         0.113785      0.096351      0.256151
      5.44748      3.45877     13.28972        -0.053555     -0.067156     -0.094520
      3.04549      5.69784     14.10745        -0.033937     -0.102859     -0.124983
      0.28227      6.01845     14.38775        -0.077681     -0.111186      0.101723
      5.34641      8.60941     14.67832         0.053428      0.043641     -0.049818
      2.56249      8.25939     14.95682        -0.071555      0.057717     -0.060909
      1.55311      1.22144     15.07374         0.028723      0.040857      0.120675
      1.46636      3.86156     15.58488         0.025847     -0.063221     -0.016785
      3.61170      5.50893     16.73712         0.252363     -0.045040      0.086916
      4.20727      8.08420     17.20079         0.026939     -0.008502      0.042430
      3.12779      0.90688     17.52187         0.032260      0.001311     -0.068701
      0.38628      0.68011     17.71413        -0.055874     -0.089340     -0.044334
      0.16541      3.32762     17.90063        -0.053533      0.094871     -0.096290
      3.08682      3.48265     18.27557         0.234632      0.183838     -0.083775
      0.46860      6.06242     17.56962        -0.278383     -0.187842      0.286063
      3.25547      5.83302     19.51712         0.114568     -0.023828     -0.299783
      2.68198      8.49087     19.40633         0.060950      0.028900     -0.116689
      5.46026      8.11271     19.60967        -0.055153      0.073716     -0.130521
      4.40882      1.10246     20.11940        -0.018577     -0.279762     -0.434133
      0.21570      5.17436     19.94716        -0.244491      0.051511     -0.561123
      1.34093      2.06908      8.04953        -0.043543     -0.038417      0.223570
      1.38707      6.89650     10.50440         0.000625     -0.055025      0.081925
      4.23778      2.13228     12.17896         0.035926     -0.218123     -0.685140
      4.19902      6.97761     15.32491         0.002161      0.258537      0.300742
      1.68680      2.24455     16.95106        -0.028607     -0.003940      0.406479
      1.47399      6.82871     19.25375        -0.049125     -0.011320      0.057369
      4.24780      4.65364      8.83725         0.044701      0.048314     -0.157440
      4.00915      9.17808      8.85848         0.012385      0.070838     -0.064154
      1.46118      4.57581     13.74227         0.096552      0.378281     -0.139282
      1.40120      9.32757     13.76871         0.026186     -0.213078      0.031657
      4.54787      4.83505     18.36041         0.017012      0.016141      0.181186
      4.29367      9.44956     18.65378        -0.011969      0.052550      0.235565
 -----------------------------------------------------------------------------------
    total drift:                               -0.000456      0.007720     -0.118228
```

The slab's point 2:

```
       N       E                     dE             d eps       ncg     rms          rms(c)
DAV:   1    -0.233373222907E+03   -0.23337E+03   -0.13480E+04  7688   0.701E+02    0.366E+01
DAV:   2    -0.494152028560E+03   -0.26078E+03   -0.24410E+03  9464   0.310E+02    0.235E+01
DAV:   3    -0.506081766497E+03   -0.11930E+02   -0.18376E+02  9336   0.131E+02    0.157E+01
DAV:   4    -0.508137925482E+03   -0.20562E+01   -0.21044E+01  9456   0.428E+01    0.134E+01
DAV:   5    -0.507728988835E+03    0.40894E+00   -0.35546E+00  9288   0.209E+01    0.928E+00
DAV:   6    -0.507171184652E+03    0.55780E+00   -0.49378E+00  9336   0.189E+01    0.481E+00
DAV:   7    -0.507221859172E+03   -0.50675E-01   -0.14998E+00  9360   0.978E+00    0.406E+00
DAV:   8    -0.507130784981E+03    0.91074E-01   -0.27586E-01  9208   0.548E+00    0.256E+00
DAV:   9    -0.507098353605E+03    0.32431E-01   -0.36149E-01  9416   0.475E+00    0.935E-01
DAV:  10    -0.507099125606E+03   -0.77200E-03   -0.73424E-02  9072   0.325E+00    0.653E-01
DAV:  11    -0.507095709595E+03    0.34160E-02   -0.24055E-02  9384   0.167E+00    0.467E-01
DAV:  12    -0.507089776880E+03    0.59327E-02   -0.11383E-02  9088   0.172E+00    0.227E-01
DAV:  13    -0.507087786598E+03    0.19903E-02   -0.94893E-03  9240   0.136E+00    0.121E-01
DAV:  14    -0.507087561542E+03    0.22506E-03   -0.49353E-03  9048   0.836E-01    0.994E-02
DAV:  15    -0.507087376747E+03    0.18479E-03   -0.17526E-03  8624   0.507E-01    0.759E-02
DAV:  16    -0.507087160971E+03    0.21578E-03   -0.41574E-04  7920   0.500E-01    0.503E-02
DAV:  17    -0.507086862523E+03    0.29845E-03   -0.53627E-04  7832   0.743E-01    0.366E-02
DAV:  18    -0.507087004727E+03   -0.14220E-03   -0.16688E-03  8320   0.331E-01    0.465E-02
DAV:  19    -0.507086996041E+03    0.86856E-05   -0.20692E-04  6856   0.234E-01    0.389E-02
DAV:  20    -0.507086974271E+03    0.21770E-04   -0.48491E-05  4696   0.235E-01    0.250E-02
DAV:  21    -0.507086976191E+03   -0.19197E-05   -0.18106E-04  6096   0.245E-01    0.938E-03
DAV:  22    -0.507087050006E+03   -0.73815E-04   -0.45310E-04  7352   0.142E-01    0.173E-02
DAV:  23    -0.507087067942E+03   -0.17937E-04   -0.58209E-05  4816   0.792E-02    0.159E-02
DAV:  24    -0.507087073925E+03   -0.59825E-05   -0.15200E-05  3768   0.465E-02
   1 F= -.50708707E+03 E0= -.50708707E+03  d E =-.518737E-48  mag=    32.0000

  FREE ENERGIE OF THE ION-ELECTRON SYSTEM (eV)
  ---------------------------------------------------
  free  energy   TOTEN  =      -507.08707392 eV

  energy  without entropy=     -507.08707392  energy(sigma->0) =     -507.08707392

 dipolmoment           0.000000      0.000000     -0.238951 electrons x Angstroem
```

The slab's point 3:

```
       N       E                     dE             d eps       ncg     rms          rms(c)
DAV:   1    -0.273305184409E+03   -0.27331E+03   -0.99790E+03  7696   0.608E+02    0.355E+01
DAV:   2    -0.489041315378E+03   -0.21574E+03   -0.18840E+03  9392   0.268E+02    0.235E+01
DAV:   3    -0.502996882464E+03   -0.13956E+02   -0.16528E+02  9240   0.119E+02    0.158E+01
DAV:   4    -0.506527362931E+03   -0.35305E+01   -0.21147E+01  9368   0.393E+01    0.128E+01
DAV:   5    -0.507295044598E+03   -0.76768E+00   -0.51687E+00  9376   0.207E+01    0.645E+00
DAV:   6    -0.507259333586E+03    0.35711E-01   -0.30827E+00  9336   0.128E+01    0.398E+00
DAV:   7    -0.507253982826E+03    0.53508E-02   -0.61801E-01  9064   0.758E+00    0.294E+00
DAV:   8    -0.507192693576E+03    0.61289E-01   -0.39456E-01  9208   0.476E+00    0.111E+00
DAV:   9    -0.507198205528E+03   -0.55120E-02   -0.12013E-01  9440   0.255E+00    0.798E-01
DAV:  10    -0.507193187748E+03    0.50178E-02   -0.22079E-02  9296   0.153E+00    0.566E-01
DAV:  11    -0.507185502310E+03    0.76854E-02   -0.16037E-02  9248   0.160E+00    0.261E-01
DAV:  12    -0.507182033745E+03    0.34686E-02   -0.10500E-02  9184   0.145E+00    0.131E-01
DAV:  13    -0.507180823707E+03    0.12100E-02   -0.53751E-03  9040   0.947E-01    0.928E-02
DAV:  14    -0.507180545496E+03    0.27821E-03   -0.26963E-03  8736   0.588E-01    0.680E-02
DAV:  15    -0.507179779316E+03    0.76618E-03   -0.75921E-04  8032   0.716E-01    0.435E-02
DAV:  16    -0.507179600875E+03    0.17844E-03   -0.11348E-03  8688   0.479E-01    0.405E-02
DAV:  17    -0.507179576005E+03    0.24870E-04   -0.51006E-04  7544   0.385E-01    0.289E-02
DAV:  18    -0.507179596919E+03   -0.20913E-04   -0.37893E-04  7144   0.403E-01    0.198E-02
DAV:  19    -0.507179731270E+03   -0.13435E-03   -0.97420E-04  8264   0.219E-01    0.260E-02
DAV:  20    -0.507179760226E+03   -0.28956E-04   -0.14321E-04  6296   0.125E-01    0.254E-02
DAV:  21    -0.507179774853E+03   -0.14628E-04   -0.11080E-05  3840   0.427E-02
   1 F= -.50717977E+03 E0= -.50717977E+03  d E =-.442856E-14  mag=    32.0000

  FREE ENERGIE OF THE ION-ELECTRON SYSTEM (eV)
  ---------------------------------------------------
  free  energy   TOTEN  =      -507.17977485 eV

  energy  without entropy=     -507.17977485  energy(sigma->0) =     -507.17977485

 dipolmoment           0.000000      0.000000     -0.227096 electrons x Angstroem
```

The slab's point 4, which is its lowest:

```
       N       E                     dE             d eps       ncg     rms          rms(c)
DAV:   1    -0.401016477683E+03   -0.40102E+03   -0.36653E+03  6648   0.303E+02    0.267E+01
DAV:   2    -0.504919392401E+03   -0.10390E+03   -0.86500E+02  9416   0.152E+02    0.223E+01
DAV:   3    -0.506255962498E+03   -0.13366E+01   -0.75890E+01  9336   0.589E+01    0.187E+01
DAV:   4    -0.505446813350E+03    0.80915E+00   -0.21145E+01  9368   0.206E+01    0.113E+01
DAV:   5    -0.506275080442E+03   -0.82827E+00   -0.19544E+00  9224   0.101E+01    0.940E+00
DAV:   6    -0.506870414057E+03   -0.59533E+00   -0.55218E-01  9152   0.506E+00    0.724E+00
DAV:   7    -0.507265134944E+03   -0.39472E+00   -0.22474E+00  9040   0.819E+00    0.572E+00
DAV:   8    -0.507280021070E+03   -0.14886E-01   -0.71032E-01  9144   0.651E+00    0.260E+00
DAV:   9    -0.507227829786E+03    0.52191E-01   -0.28944E-01  9280   0.317E+00    0.154E+00
DAV:  10    -0.507200932006E+03    0.26898E-01   -0.12833E-01  9296   0.235E+00    0.841E-01
DAV:  11    -0.507193226734E+03    0.77053E-02   -0.56489E-02  9416   0.173E+00    0.564E-01
DAV:  12    -0.507189044699E+03    0.41820E-02   -0.26627E-02  9128   0.128E+00    0.423E-01
DAV:  13    -0.507187815399E+03    0.12293E-02   -0.19448E-02  9168   0.101E+00    0.365E-01
DAV:  14    -0.507186559549E+03    0.12559E-02   -0.87961E-03  9104   0.873E-01    0.224E-01
DAV:  15    -0.507185999084E+03    0.56046E-03   -0.25271E-03  9096   0.435E-01    0.156E-01
DAV:  16    -0.507185610928E+03    0.38816E-03   -0.13900E-03  7400   0.342E-01    0.856E-02
DAV:  17    -0.507185580273E+03    0.30655E-04   -0.74678E-04  7472   0.309E-01    0.440E-02
DAV:  18    -0.507185633666E+03   -0.53394E-04   -0.51259E-04  6368   0.315E-01    0.319E-02
DAV:  19    -0.507185644116E+03   -0.10450E-04   -0.35944E-04  6712   0.327E-01    0.303E-02
DAV:  20    -0.507185694855E+03   -0.50739E-04   -0.59136E-04  7488   0.214E-01    0.296E-02
DAV:  21    -0.507185712667E+03   -0.17812E-04   -0.17169E-04  6720   0.129E-01    0.258E-02
DAV:  22    -0.507185765735E+03   -0.53068E-04   -0.11392E-05  3840   0.132E-01    0.204E-02
DAV:  23    -0.507185792247E+03   -0.26512E-04   -0.39703E-05  4280   0.312E-01    0.146E-02
DAV:  24    -0.507185866478E+03   -0.74231E-04   -0.14072E-04  5448   0.219E-01    0.111E-02
DAV:  25    -0.507185905050E+03   -0.38572E-04   -0.37992E-04  6904   0.106E-01    0.119E-02
DAV:  26    -0.507185915458E+03   -0.10408E-04   -0.44355E-05  4400   0.742E-02
   1 F= -.50718592E+03 E0= -.50718592E+03  d E =-.105775E-11  mag=    32.0005

  FREE ENERGIE OF THE ION-ELECTRON SYSTEM (eV)
  ---------------------------------------------------
  free  energy   TOTEN  =      -507.18591546 eV

  energy  without entropy=     -507.18591546  energy(sigma->0) =     -507.18591546

 dipolmoment           0.000000      0.000000     -0.146220 electrons x Angstroem

 POSITION                                       TOTAL-FORCE (eV/Angst)
 -----------------------------------------------------------------------------------
      1.40298      1.69896     10.17152         0.157060     -0.030289      0.783097
      1.92171      2.40710     11.02130        -0.383673     -0.239923     -0.806962
      4.36133      1.62860     15.06957         0.010744      0.018904      0.017331
      4.10748      2.70034     15.56675         0.031037     -0.041620      0.063806
      1.74999      1.57757     20.29252        -0.221359      0.492580      0.218620
      1.49097      2.62598     20.84864         0.134662     -0.474570     -0.257159
      4.18470      5.14288      7.07987        -0.063102     -0.028437      0.059557
      3.93886      7.71700      7.74731         0.026561      0.044643      0.036101
      3.09921      0.77517      7.85090         0.049059     -0.025154     -0.001163
      0.27164      0.23908      8.10569        -0.048919     -0.029618      0.035858
      5.33456      3.00018      8.20302        -0.025134      0.017801      0.001912
      2.58054      3.48944      8.56749         0.046207      0.031301     -0.026095
      0.35213      5.56039      9.33697         0.001565     -0.041168     -0.069119
      3.14141      5.94065      9.80563         0.042596     -0.028094     -0.022365
      2.40402      8.62020      9.94692         0.044283      0.015295     -0.054059
      5.22220      8.08118     10.28141        -0.041907      0.028317     -0.023075
      4.26867      1.03923     10.31311         0.006636     -0.063611     -0.105467
      4.40630      3.67172     10.67478        -0.013669      0.032850     -0.040371
      1.39083      5.26490     11.89062         0.010386     -0.185643      0.194809
      1.38518      7.85712     12.45434         0.031395      0.086557      0.121350
      0.25780      0.79784     12.64340         0.018966      0.112306     -0.085250
      3.04182      0.48127     12.80453         0.016188     -0.004565      0.051859
      2.66270      3.12534     13.15080         0.161041      0.176094      0.353969
      5.44748      3.45877     13.28972        -0.008935     -0.049100     -0.029985
      3.04549      5.69784     14.10745        -0.106206     -0.053960     -0.234346
      0.28227      6.01845     14.38775        -0.038322     -0.085099      0.070606
      5.34641      8.60941     14.67832         0.021102      0.042694      0.013547
      2.56249      8.25939     14.95682        -0.061089      0.058372     -0.031748
      1.55311      1.22144     15.07374         0.007610      0.039563      0.066064
      1.46636      3.86156     15.58488        -0.008932     -0.163857      0.117979
      3.76598      5.31620     16.55893        -0.007788     -0.034051      0.017669
      4.14856      7.93518     17.21399         0.010856      0.035719      0.037677
      3.08865      0.80890     17.39300         0.054014     -0.028945      0.019666
      0.34188      0.56178     17.59281        -0.035265     -0.042264     -0.006010
      0.18698      3.26099     17.94330        -0.032157      0.027009      0.011872
      3.09666      3.39257     18.24307         0.008984      0.024594      0.005475
      0.44599      6.00613     17.58270         0.003365     -0.000773     -0.018642
      3.15765      5.84181     19.25332         0.045418     -0.004347     -0.064048
      2.61853      8.48914     19.35495         0.045476      0.060338     -0.030581
      5.38923      8.11259     19.60085        -0.031904      0.030798     -0.033843
      4.44310      1.12435     19.93833        -0.030006     -0.044217     -0.072184
      0.06316      5.18999     19.89895        -0.005270     -0.002486     -0.020415
      1.44603      1.88314      8.10068         0.064023      0.220116      0.062018
      1.40380      6.88348     10.55309        -0.030371      0.028535      0.038321
      4.23778      2.13228     12.17896        -0.061757     -0.045199     -0.473976
      4.19902      6.97761     15.32491         0.022192      0.088166     -0.048733
      1.65675      2.20159     16.96944         0.020350     -0.001785     -0.010708
      1.38037      6.83600     19.24129         0.009824     -0.021702      0.023233
      4.24613      4.57271      8.88624         0.026205     -0.027291      0.013276
      4.09559      9.11038      9.02115        -0.026956      0.030496      0.070830
      1.46118      4.57581     13.74227         0.094983      0.260828     -0.029413
      1.40120      9.32757     13.76871         0.026636     -0.211430     -0.030270
      4.52353      4.76571     18.28347         0.002281     -0.006298      0.069306
      4.24045      9.39401     18.56801         0.031018      0.011623      0.050177
 -----------------------------------------------------------------------------------
    total drift:                                0.014337      0.019326      0.214553

 magnetization (x)

# of ion       s       p       d       f       tot
--------------------------------------------------
    1       -0.011  -0.716  -0.007   0.000  -0.734
    2       -0.016  -0.823  -0.006   0.000  -0.846
    3        0.019   0.853   0.009   0.000   0.882
    4        0.018   0.822   0.010   0.000   0.850
    5        0.019   0.842   0.009   0.000   0.870
    6        0.019   0.844   0.009   0.000   0.872
    7        0.000   0.005   0.000   0.000   0.005
    8        0.000   0.003   0.000   0.000   0.003
    9        0.003   0.023   0.002   0.000   0.029
   10        0.004   0.027   0.002   0.000   0.032
   11        0.003   0.022   0.002   0.000   0.028
   12        0.004   0.023   0.002   0.000   0.029
   13        0.004   0.017   0.002   0.000   0.023
   14        0.004   0.015   0.002   0.000   0.021
   15        0.003   0.014   0.002   0.000   0.019
   16        0.003   0.015   0.002   0.000   0.020
   17        0.003   0.008   0.001   0.000   0.013
   18        0.003   0.012   0.001   0.000   0.017
   19        0.003   0.015   0.002   0.000   0.020
   20        0.004   0.014   0.002   0.000   0.019
   21        0.004   0.018   0.002   0.000   0.023
   22        0.003   0.017   0.001   0.000   0.022
   23        0.003   0.012   0.002   0.000   0.018
   24        0.003   0.016   0.002   0.000   0.021
   25        0.004   0.016   0.002   0.000   0.021
   26        0.004   0.016   0.002   0.000   0.021
   27        0.003   0.017   0.002   0.000   0.022
   28        0.004   0.017   0.002   0.000   0.022
   29        0.004   0.019   0.002   0.000   0.024
   30        0.003   0.018   0.001   0.000   0.023
   31        0.003   0.017   0.002   0.000   0.021
   32        0.003   0.015   0.002   0.000   0.020
   33        0.003   0.018   0.002   0.000   0.024
   34        0.003   0.015   0.001   0.000   0.019
   35        0.003   0.017   0.002   0.000   0.022
   36        0.003   0.014   0.001   0.000   0.018
   37        0.003   0.027   0.002   0.000   0.032
   38        0.003   0.017   0.002   0.000   0.023
   39        0.003   0.020   0.002   0.000   0.025
   40        0.003   0.022   0.002   0.000   0.028
   41        0.000   0.008   0.000   0.000   0.009
   42        0.003   0.018   0.001   0.000   0.021
   43        0.019   0.013   4.367   0.000   4.399
   44        0.013   0.017   4.498   0.001   4.528
   45        0.012   0.016   4.485   0.001   4.515
   46        0.013   0.016   4.501   0.001   4.531
   47        0.013   0.016   4.505   0.001   4.535
   48        0.018   0.017   4.477   0.001   4.513
   49        0.011   0.010   0.003   0.001   0.026
   50        0.009   0.008   0.003   0.001   0.021
   51        0.015   0.012   0.004   0.001   0.031
   52        0.014   0.011   0.004   0.001   0.030
   53        0.011   0.009   0.002   0.001   0.022
   54        0.010   0.009   0.003   0.001   0.023
--------------------------------------------------
tot          0.317   2.564  26.933   0.010  29.825
```

The slab's point 5:

```
       N       E                     dE             d eps       ncg     rms          rms(c)
DAV:   1    -0.388667541565E+03   -0.38867E+03   -0.43484E+03  6824   0.354E+02    0.272E+01
DAV:   2    -0.504309721096E+03   -0.11564E+03   -0.10117E+03  9448   0.183E+02    0.211E+01
DAV:   3    -0.505751625160E+03   -0.14419E+01   -0.80892E+01  9344   0.679E+01    0.190E+01
DAV:   4    -0.509297700999E+03   -0.35461E+01   -0.51636E+01  9248   0.269E+01    0.184E+01
DAV:   5    -0.506873061834E+03    0.24246E+01   -0.30998E+00  9376   0.152E+01    0.176E+01
DAV:   6    -0.506021354708E+03    0.85171E+00   -0.59412E-01  9392   0.649E+00    0.170E+01
DAV:   7    -0.505313249028E+03    0.70811E+00   -0.82564E+00  8712   0.120E+01    0.122E+01
DAV:   8    -0.506176504621E+03   -0.86326E+00   -0.60401E-01  8936   0.875E+00    0.102E+01
DAV:   9    -0.506075180826E+03    0.10132E+00   -0.10482E-01  9368   0.281E+00    0.108E+01
DAV:  10    -0.506960002100E+03   -0.88482E+00   -0.55558E-01  8864   0.536E+00    0.586E+00
DAV:  11    -0.506112651745E+03    0.84735E+00   -0.31861E+00  8960   0.165E+01    0.770E+00
DAV:  12    -0.506642158088E+03   -0.52951E+00   -0.89647E-01  9392   0.538E+00    0.598E+00
DAV:  13    -0.507073912148E+03   -0.43175E+00   -0.18064E-01  9080   0.340E+00    0.370E+00
DAV:  14    -0.507314049452E+03   -0.24014E+00   -0.31664E-01  9072   0.369E+00    0.182E+00
DAV:  15    -0.507314281775E+03   -0.23232E-03   -0.75414E-02  9224   0.239E+00    0.163E+00
DAV:  16    -0.507301621484E+03    0.12660E-01   -0.28192E-02  9344   0.128E+00    0.128E+00
DAV:  17    -0.507270586469E+03    0.31035E-01   -0.14311E-02  9176   0.119E+00    0.100E+00
DAV:  18    -0.507250111824E+03    0.20475E-01   -0.11002E-02  8656   0.699E-01    0.838E-01
DAV:  19    -0.507246821888E+03    0.32899E-02   -0.28693E-03  8880   0.429E-01    0.818E-01
DAV:  20    -0.507237452356E+03    0.93695E-02   -0.14869E-03  7664   0.428E-01    0.752E-01
DAV:  21    -0.507208820169E+03    0.28632E-01   -0.75329E-03  8656   0.168E+00    0.606E-01
DAV:  22    -0.507196279631E+03    0.12541E-01   -0.11178E-02  9112   0.967E-01    0.496E-01
DAV:  23    -0.507193154001E+03    0.31256E-02   -0.37448E-03  8544   0.627E-01    0.507E-01
DAV:  24    -0.507186180626E+03    0.69734E-02   -0.15546E-03  8240   0.737E-01    0.493E-01
DAV:  25    -0.507176281577E+03    0.98990E-02   -0.25541E-03  8480   0.112E+00    0.490E-01
DAV:  26    -0.507170217833E+03    0.60637E-02   -0.42452E-03  8504   0.884E-01    0.474E-01
DAV:  27    -0.507168314550E+03    0.19033E-02   -0.31305E-03  8336   0.535E-01    0.450E-01
DAV:  28    -0.507167816515E+03    0.49804E-03   -0.10706E-03  8088   0.285E-01    0.440E-01
DAV:  29    -0.507167903286E+03   -0.86771E-04   -0.15917E-04  6584   0.141E-01    0.442E-01
DAV:  30    -0.507167942299E+03   -0.39014E-04   -0.21280E-05  4232   0.512E-02    0.443E-01
DAV:  31    -0.507166648653E+03    0.12936E-02   -0.44702E-05  4648   0.261E-01    0.429E-01
DAV:  32    -0.507161395222E+03    0.52534E-02   -0.12769E-03  6192   0.136E+00    0.329E-01
DAV:  33    -0.507160064275E+03    0.13309E-02   -0.37370E-03  8248   0.592E-01    0.273E-01
DAV:  34    -0.507158114993E+03    0.19493E-02   -0.89451E-04  7176   0.850E-01    0.202E-01
DAV:  35    -0.507157323331E+03    0.79166E-03   -0.22826E-03  8392   0.686E-01    0.126E-01
DAV:  36    -0.507157020025E+03    0.30331E-03   -0.11480E-03  7584   0.427E-01    0.983E-02
DAV:  37    -0.507156794353E+03    0.22567E-03   -0.93023E-04  7672   0.272E-01    0.815E-02
DAV:  38    -0.507156567390E+03    0.22696E-03   -0.17341E-04  6176   0.246E-01    0.689E-02
DAV:  39    -0.507156088386E+03    0.47900E-03   -0.32582E-04  6312   0.595E-01    0.452E-02
DAV:  40    -0.507156145902E+03   -0.57516E-04   -0.87088E-04  7888   0.187E-01    0.399E-02
DAV:  41    -0.507156123550E+03    0.22352E-04   -0.95967E-05  5856   0.134E-01    0.352E-02
DAV:  42    -0.507156096436E+03    0.27114E-04   -0.50557E-05  4744   0.162E-01    0.305E-02
DAV:  43    -0.507156110242E+03   -0.13805E-04   -0.91545E-05  5120   0.173E-01
   1 F= -.50715611E+03 E0= -.50715611E+03  d E =-.234122E-75  mag=    32.0001

  FREE ENERGIE OF THE ION-ELECTRON SYSTEM (eV)
  ---------------------------------------------------
  free  energy   TOTEN  =      -507.15611024 eV

  energy  without entropy=     -507.15611024  energy(sigma->0) =     -507.15611024

 dipolmoment           0.000000      0.000000     -0.215554 electrons x Angstroem
```

The slab's point 6:

```
       N       E                     dE             d eps       ncg     rms          rms(c)
DAV:   1    -0.507181600809E+03   -0.50718E+03   -0.55419E-06  3608   0.886E-02    0.806E-02
DAV:   2    -0.507181574253E+03    0.26557E-04   -0.40008E-05  4608   0.106E-01    0.552E-02
DAV:   3    -0.507181508954E+03    0.65299E-04   -0.24367E-04  7024   0.202E-01    0.250E-02
DAV:   4    -0.507181505707E+03    0.32470E-05   -0.10074E-04  5632   0.775E-02    0.216E-02
DAV:   5    -0.507181510256E+03   -0.45489E-05   -0.12839E-05  3584   0.696E-02
   1 F= -.50718151E+03 E0= -.50718151E+03  d E =-.813868E-23  mag=    32.0000

  FREE ENERGIE OF THE ION-ELECTRON SYSTEM (eV)
  ---------------------------------------------------
  free  energy   TOTEN  =      -507.18151026 eV

  energy  without entropy=     -507.18151026  energy(sigma->0) =     -507.18151026

 dipolmoment           0.000000      0.000000     -0.112739 electrons x Angstroem
```

The slab's point 7:

```
       N       E                     dE             d eps       ncg     rms          rms(c)
DAV:   1    -0.361093735446E+03   -0.36109E+03   -0.42320E+03  6512   0.374E+02    0.310E+01
DAV:   2    -0.505071048307E+03   -0.14398E+03   -0.11977E+03  9432   0.183E+02    0.213E+01
DAV:   3    -0.507617075154E+03   -0.25460E+01   -0.10253E+02  9344   0.710E+01    0.240E+01
DAV:   4    -0.505499673219E+03    0.21174E+01   -0.12443E+01  9352   0.259E+01    0.140E+01
DAV:   5    -0.505829460785E+03   -0.32979E+00   -0.11743E+01  9184   0.133E+01    0.121E+01
DAV:   6    -0.506486309672E+03   -0.65685E+00   -0.85054E-01  9328   0.744E+00    0.103E+01
DAV:   7    -0.508931407937E+03   -0.24451E+01   -0.45906E+00  9128   0.141E+01    0.239E+01
DAV:   8    -0.506915854821E+03    0.20156E+01   -0.19635E+01  9032   0.988E+00    0.406E+00
DAV:   9    -0.507160774382E+03   -0.24492E+00   -0.11299E+00  9272   0.497E+00    0.213E+00
DAV:  10    -0.507192669459E+03   -0.31895E-01   -0.36439E-01  9440   0.367E+00    0.196E+00
DAV:  11    -0.507225457506E+03   -0.32788E-01   -0.13679E-01  9224   0.302E+00    0.200E+00
DAV:  12    -0.507244528796E+03   -0.19071E-01   -0.55047E-02  9424   0.213E+00    0.200E+00
DAV:  13    -0.507250765579E+03   -0.62368E-02   -0.19870E-02  9224   0.223E+00    0.170E+00
DAV:  14    -0.507244262638E+03    0.65029E-02   -0.15632E-02  9392   0.137E+00    0.147E+00
DAV:  15    -0.507235595979E+03    0.86667E-02   -0.90235E-03  8896   0.954E-01    0.124E+00
DAV:  16    -0.507224853101E+03    0.10743E-01   -0.78504E-03  9016   0.731E-01    0.102E+00
DAV:  17    -0.507215239416E+03    0.96137E-02   -0.52585E-03  8672   0.565E-01    0.864E-01
DAV:  18    -0.507205030260E+03    0.10209E-01   -0.56030E-03  8128   0.612E-01    0.692E-01
DAV:  19    -0.507199225651E+03    0.58046E-02   -0.63202E-03  8880   0.497E-01    0.536E-01
DAV:  20    -0.507196827818E+03    0.23978E-02   -0.20001E-03  8488   0.414E-01    0.496E-01
DAV:  21    -0.507194437717E+03    0.23901E-02   -0.13866E-03  7864   0.244E-01    0.429E-01
DAV:  22    -0.507192529103E+03    0.19086E-02   -0.85809E-04  7536   0.249E-01    0.373E-01
DAV:  23    -0.507191083909E+03    0.14452E-02   -0.72108E-04  7600   0.241E-01    0.333E-01
DAV:  24    -0.507189055355E+03    0.20286E-02   -0.55105E-04  6400   0.367E-01    0.275E-01
DAV:  25    -0.507188374765E+03    0.68059E-03   -0.12685E-03  8104   0.200E-01    0.243E-01
DAV:  26    -0.507187728138E+03    0.64663E-03   -0.16732E-04  5968   0.180E-01    0.217E-01
DAV:  27    -0.507186879588E+03    0.84855E-03   -0.23627E-04  5488   0.263E-01    0.183E-01
DAV:  28    -0.507186015875E+03    0.86371E-03   -0.70436E-04  6792   0.365E-01    0.139E-01
DAV:  29    -0.507185797383E+03    0.21849E-03   -0.10325E-03  7912   0.203E-01    0.115E-01
DAV:  30    -0.507185623607E+03    0.17378E-03   -0.19274E-04  6664   0.146E-01    0.995E-02
DAV:  31    -0.507185372137E+03    0.25147E-03   -0.12520E-04  5056   0.237E-01    0.711E-02
DAV:  32    -0.507185240853E+03    0.13128E-03   -0.20755E-04  5784   0.256E-01    0.489E-02
DAV:  33    -0.507185258430E+03   -0.17578E-04   -0.47725E-04  7208   0.127E-01    0.383E-02
DAV:  34    -0.507185247129E+03    0.11301E-04   -0.72469E-05  5312   0.810E-02
   1 F= -.50718525E+03 E0= -.50718525E+03  d E =-.146134E-56  mag=    31.9996

  FREE ENERGIE OF THE ION-ELECTRON SYSTEM (eV)
  ---------------------------------------------------
  free  energy   TOTEN  =      -507.18524713 eV

  energy  without entropy=     -507.18524713  energy(sigma->0) =     -507.18524713

 dipolmoment           0.000000      0.000000     -0.244617 electrons x Angstroem
```

For each point the relaxation's driver returned the following. Its force is the largest on a free atom, after the crystal's are taken off.

| Point | Energy (eV) | Work added back (eV) | Largest force (eV/Å) | Surface energy (J/m²) | Expected further fall (J/m²) | Electronic cycles |
| --- | --- | --- | --- | --- | --- | --- |
| 1 | −506.7129 | −0.0077 | 1.552 | 0.5659 | 0.1297 | 6 |
| 2 | −507.0871 | 0.0000 | 0.695 | 0.5107 | 0.1077 | 24 |
| 3 | −507.1798 | 0.0077 | 1.018 | 0.4979 | 0.1032 | 21 |
| 4 | −507.1859 | 0.0096 | 0.926 | 0.4973 | 0.0953 | 26 |
| 5 | −507.1561 | 0.0079 | 1.096 | 0.5015 | 0.1023 | 43 |
| 6 | −507.1815 | 0.0111 | 0.883 | 0.4982 | 0.1107 | 5 |
| 7 | −507.1852 | 0.0094 | 1.158 | 0.4973 | 0.0996 | 34 |

At the lowest point, γ = (E_slab + W − N e_crystal)/2A = (−507.1859 + (0.0096) − 54 × (−9.45328))/(2 × 53.17) = 0.03104 eV/Å², or 0.497 J/m². The later steps didn't lower it. PET-OMat gave 0.214. The largest force on a held atom is 0.48 eV/Å. The relaxation was stopped before it finished, and a further step is expected to gain 0.095 J/m², so this is an upper bound.

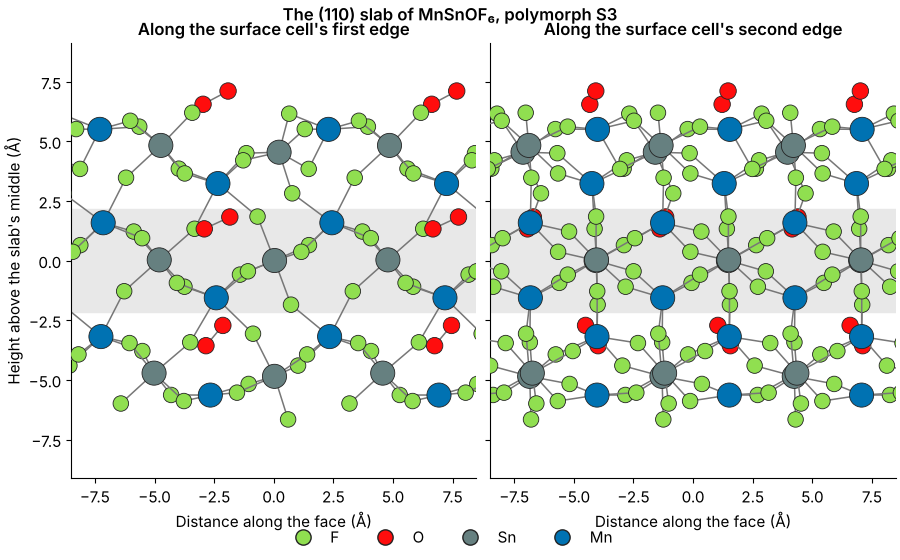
The (110) slab at its lowest point in DFT, seen edge on from two directions, with vacuum above and below. The grey band spans the atoms that were held where the crystal has them.

To test the thickness, the same cut is relaxed in PET-OMat with more repeats and a deeper skin of free atoms, in the cut's own symmetry. It returned:

| Atoms | Thickness (Å) | Energy (eV) | Crystal's energy per atom (eV) | γ (J/m²) |
| --- | --- | --- | --- | --- |
| 54 | 13.20 | −285.8768 | −5.320268 | 0.2136 |
| 72 | 17.95 | −382.1683 | −5.320268 | 0.1342 |
| 90 | 22.70 | −478.0281 | −5.320268 | 0.1199 |

Once relaxed it has O outermost on top and F below. The atom that moved most is F 42, by 1.86 Å. The atoms are numbered in the order of VASP's output. In the table x and y lie in the face and z is the height above the slab's middle, all in Å. The move is from the atom's place in the crystal, and a positive outward move is away from the middle. Neighbours are counted out to the bonds' cutoffs.

| Atom | x | y | z | Move | Outward | Neighbours in the crystal, as cut and relaxed |
| --- | --- | --- | --- | --- | --- | --- |
| O 1 | 1.403 | 1.699 | −3.566 | 0.240 | +0.147 | 1, 1, 1 |
| O 2 | 1.922 | 2.407 | −2.716 | 0.720 | −0.205 | 1, 1, 1 |
| O 3 | 4.361 | 1.629 | 1.332 | held |  | 1, 1, 1 |
| O 4 | 4.107 | 2.700 | 1.829 | held |  | 1, 1, 1 |
| O 5 | 1.750 | 1.578 | 6.555 | 0.499 | +0.472 | 1, 1, 1 |
| O 6 | 1.491 | 2.626 | 7.111 | 0.560 | +0.531 | 1, 1, 1 |
| F 7 | 4.185 | 5.143 | −6.658 | 0.116 | +0.060 | 2, 1, 1 |
| F 8 | 3.939 | 7.717 | −5.990 | 0.169 | −0.044 | 2, 1, 1 |
| F 9 | 3.099 | 0.775 | −5.887 | 0.154 | +0.042 | 2, 2, 2 |
| F 10 | 0.272 | 0.239 | −5.632 | 0.186 | −0.052 | 2, 2, 2 |
| F 11 | 5.335 | 3.000 | −5.535 | 0.205 | +0.197 | 2, 2, 2 |
| F 12 | 2.581 | 3.489 | −5.170 | 0.116 | −0.028 | 2, 2, 2 |
| F 13 | 0.352 | 5.560 | −4.401 | 0.161 | +0.020 | 2, 2, 2 |
| F 14 | 3.141 | 5.941 | −3.932 | 0.229 | −0.168 | 2, 2, 2 |
| F 15 | 2.404 | 8.620 | −3.791 | 0.136 | −0.019 | 2, 2, 2 |
| F 16 | 5.222 | 8.081 | −3.456 | 0.133 | −0.075 | 2, 2, 2 |
| F 17 | 4.269 | 1.039 | −3.425 | 0.105 | +0.010 | 2, 2, 2 |
| F 18 | 4.406 | 3.672 | −3.063 | 0.305 | +0.159 | 2, 2, 2 |
| F 19 | 1.391 | 5.265 | −1.847 | held |  | 2, 2, 2 |
| F 20 | 1.385 | 7.857 | −1.283 | held |  | 2, 2, 2 |
| F 21 | 0.258 | 0.798 | −1.094 | held |  | 2, 2, 2 |
| F 22 | 3.042 | 0.481 | −0.933 | held |  | 2, 2, 2 |
| F 23 | 2.663 | 3.125 | −0.587 | held |  | 2, 2, 2 |
| F 24 | 5.447 | 3.459 | −0.448 | held |  | 2, 2, 2 |
| F 25 | 3.045 | 5.698 | 0.370 | held |  | 2, 2, 2 |
| F 26 | 0.282 | 6.018 | 0.650 | held |  | 2, 2, 2 |
| F 27 | 5.346 | 8.609 | 0.941 | held |  | 2, 2, 2 |
| F 28 | 2.562 | 8.259 | 1.219 | held |  | 2, 2, 2 |
| F 29 | 1.553 | 1.221 | 1.336 | held |  | 2, 2, 2 |
| F 30 | 1.466 | 3.862 | 1.847 | held |  | 2, 2, 2 |
| F 31 | 3.766 | 5.316 | 2.821 | 0.475 | −0.082 | 2, 2, 2 |
| F 32 | 4.149 | 7.935 | 3.476 | 0.079 | +0.009 | 2, 2, 2 |
| F 33 | 3.089 | 0.809 | 3.655 | 0.068 | −0.001 | 2, 2, 2 |
| F 34 | 0.342 | 0.562 | 3.855 | 0.038 | +0.038 | 2, 2, 2 |
| F 35 | 5.734 | 3.261 | 4.206 | 0.240 | +0.042 | 2, 2, 2 |
| F 36 | 3.097 | 3.393 | 4.505 | 0.433 | +0.203 | 2, 2, 2 |
| F 37 | 0.446 | 6.006 | 3.845 | 1.300 | −1.275 | 2, 2, 2 |
| F 38 | 3.158 | 5.842 | 5.516 | 0.282 | +0.115 | 2, 2, 2 |
| F 39 | 2.619 | 8.489 | 5.617 | 0.213 | −0.074 | 2, 2, 2 |
| F 40 | 5.389 | 8.113 | 5.863 | 0.250 | −0.107 | 2, 2, 2 |
| F 41 | 4.443 | 1.124 | 6.201 | 0.215 | +0.114 | 2, 1, 1 |
| F 42 | 5.610 | 5.190 | 6.161 | 1.856 | −0.437 | 2, 1, 2 |
| Mn 43 | 1.446 | 1.883 | −5.637 | 0.695 | −0.672 | 6, 4, 4 |
| Mn 44 | 1.404 | 6.883 | −3.185 | 0.054 | +0.021 | 6, 6, 6 |
| Mn 45 | 4.238 | 2.132 | −1.559 | held |  | 6, 6, 6 |
| Mn 46 | 4.199 | 6.978 | 1.587 | held |  | 6, 6, 6 |
| Mn 47 | 1.657 | 2.202 | 3.232 | 0.130 | +0.040 | 6, 6, 6 |
| Mn 48 | 1.380 | 6.836 | 5.504 | 0.870 | −0.834 | 6, 4, 5 |
| Sn 49 | 4.246 | 4.573 | −4.852 | 0.153 | +0.105 | 6, 6, 6 |
| Sn 50 | 4.096 | 9.110 | −4.717 | 0.139 | −0.003 | 6, 6, 6 |
| Sn 51 | 1.461 | 4.576 | 0.005 | held |  | 6, 6, 6 |
| Sn 52 | 1.401 | 9.328 | 0.031 | held |  | 6, 6, 6 |
| Sn 53 | 4.524 | 4.766 | 4.546 | 0.324 | −0.209 | 6, 6, 6 |
| Sn 54 | 4.240 | 9.394 | 4.830 | 0.050 | +0.049 | 6, 6, 6 |

These are the cut slab's bonds that have an atom within 2 Å of the outermost ones, with the same pairs of atoms after relaxing.

| Bond | Count | Mean and range as cut (Å) | Relaxed (Å) |
| --- | --- | --- | --- |
| Mn–F | 8 | 2.110 (2.10 to 2.13) | 2.033 (2.00 to 2.08) |
| O–O | 1 | 1.208 (1.21) | 1.215 (1.21) |
| Sn–F | 17 | 1.975 (1.97 to 1.98) | 1.983 (1.89 to 2.03) |

The surface stress f is the face's pull on the crystal along it. VASP printed these stresses for the slab's lowest point and then for the crystal, where a negative one is tension. x and y are those of the coordinates above, in which the surface cell's edges are (5.547, 0.000) and (−0.083, 9.587) Å.

```
  Direction    XX          YY          ZZ          XY          YZ          ZX
  in kB      -4.60399    -5.03440    -4.82680    -3.13494    -0.49978    -0.01643

  Direction    XX          YY          ZZ          XY          YZ          ZX
  in kB      -4.93529    -4.19817    -4.94143    -0.06401     0.16805    -0.02020
```

With the slab's cell of 1461.0 Å³, and the 757.8 Å³ that its atoms fill in the crystal, f = −0.01 (σ_slab V_slab − σ_crystal V_crystal)/2A in N/m. So f_xx = −0.01 × (−4.604 × 1461.0 − (−4.935) × 757.8)/(2 × 53.17) = 0.28 N/m, and likewise f_yy = 0.39 and f_xy = 0.43. Its principal values are −0.09 and 0.77 N/m. A positive value means that the face would shrink, and each is the mean of the slab's two sides.

At point 3, one step from the lowest, the slab's stress was:

```
  Direction    XX          YY          ZZ          XY          YZ          ZX
  in kB      -3.79592    -2.94065    -4.05622    -2.52514     1.89580     0.31521
```

That step changes a principal value by at most 0.29 N/m.

The error bar of this face's principal stresses, in N/m, is 0.285 for the last step and 0.074 for the mesh, as tested on (001), which combine as √(0.285² + 0.074²) = 0.294. It leaves out the thickness and the held atoms.

#### The (100) face

The slab has 54 atoms in 3 repeats of the crystal, and as cut is 13.2 Å thick between its outermost atoms, with 14.3 Å of vacuum. Its surface cell is 5.536 by 9.587 Å at 89.4°, with an area of 53.08 Å², and its k-mesh is 3×2×1. The cut breaks 4 Mn–F bonds in each surface cell. For speed the projectors are applied in real space, here and in the crystal's run. Its two sides differ, so a dipole correction is applied, and the energy is the mean of the two. The 18 atoms nearest the middle are held.

The crystal itself is calculated first, in a cell with the same surface vectors and a 3×2×4 mesh, so that errors of the mesh cancel. VASP printed:

```
  FREE ENERGIE OF THE ION-ELECTRON SYSTEM (eV)
  ---------------------------------------------------
  free  energy   TOTEN  =      -170.15887808 eV

  energy  without entropy=     -170.15887808  energy(sigma->0) =     -170.15887808

 POSITION                                       TOTAL-FORCE (eV/Angst)
 -----------------------------------------------------------------------------------
      2.38938      2.53353      1.02527         0.000828     -0.004903      0.000437
      2.07785      1.46263      0.56012        -0.003171      0.006038      0.000509
      4.99758      5.91333      3.67761         0.002778     -0.038703     -0.055605
      5.11707      2.99844      1.02137        -0.000977      0.038265      0.057724
      6.68820      8.11808      1.99655        -0.045985      0.041533      0.030208
      6.60201      3.73053      3.29226        -0.041342      0.039768     -0.024945
      6.17095      5.55737      1.16500        -0.050982     -0.040818      0.024109
      3.82330      3.36838      3.46004         0.050336      0.038040     -0.022738
      5.03605      8.50812      4.22151         0.000883      0.049258     -0.056723
      3.41414      0.70833      2.84172         0.045121     -0.038014     -0.030628
      6.17048      1.09384      2.97496        -0.051463     -0.036648     -0.027390
      3.93083      7.75289      1.72485         0.048997      0.038819      0.026636
      4.97702      0.35242      0.53788        -0.002075     -0.034178      0.048490
      3.41322      5.16564      1.44979         0.047884     -0.047168      0.029197
      7.76677      2.06787      3.93757         0.006967     -0.006346     -0.005990
      2.28956      6.81104      0.79079        -0.002475     -0.007029      0.004134
      5.08774      9.21193      2.37506        -0.001206      0.001940      0.004361
      5.02840      4.46018      2.34530        -0.004118      0.000145     -0.001785
 -----------------------------------------------------------------------------------
    total drift:                                0.003067     -0.004629      0.000625
```

Its 18 atoms have −170.1589 eV, or −9.45327 eV each, and its largest force is 0.075 eV/Å. Those leftover forces are taken off the slab's, and the work that they do is added back to its energy, so that only the face moves the atoms.

The slab's point 1:

```
       N       E                     dE             d eps       ncg     rms          rms(c)
DAV:   1    -0.506176163442E+03   -0.50618E+03   -0.16853E-04  4248   0.808E-02    0.187E-01
DAV:   2    -0.506176283551E+03   -0.12011E-03   -0.28541E-04  5560   0.143E-01    0.148E-01
DAV:   3    -0.506176651802E+03   -0.36825E-03   -0.31116E-03  6856   0.360E-01    0.643E-02
DAV:   4    -0.506176836875E+03   -0.18507E-03   -0.71092E-04  6872   0.137E-01    0.650E-02
DAV:   5    -0.506176888285E+03   -0.51410E-04   -0.10816E-04  5520   0.589E-02    0.641E-02
DAV:   6    -0.506176926956E+03   -0.38671E-04   -0.63845E-05  4304   0.715E-02    0.636E-02
DAV:   7    -0.506177419947E+03   -0.49299E-03   -0.14123E-02  7176   0.403E-01    0.714E-02
DAV:   8    -0.506177348580E+03    0.71367E-04   -0.31047E-03  7544   0.292E-01    0.568E-02
DAV:   9    -0.506177381813E+03   -0.33233E-04   -0.14588E-04  4944   0.864E-02    0.624E-02
DAV:  10    -0.506177708752E+03   -0.32694E-03   -0.63754E-03  6096   0.175E-01    0.505E-02
DAV:  11    -0.506178113383E+03   -0.40463E-03   -0.19082E-02  7944   0.244E-01    0.678E-02
DAV:  12    -0.506178476954E+03   -0.36357E-03   -0.18991E-03  6664   0.134E-01    0.657E-02
DAV:  13    -0.506178351522E+03    0.12543E-03   -0.60065E-04  5376   0.115E-01    0.637E-02
DAV:  14    -0.506178435978E+03   -0.84455E-04   -0.14819E-03  4992   0.103E-01    0.539E-02
DAV:  15    -0.506178486758E+03   -0.50780E-04   -0.14869E-04  4680   0.917E-02    0.530E-02
DAV:  16    -0.506178559509E+03   -0.72751E-04   -0.95034E-04  5184   0.782E-02    0.441E-02
DAV:  17    -0.506178701772E+03   -0.14226E-03   -0.11909E-03  5664   0.791E-02    0.442E-02
DAV:  18    -0.506178839507E+03   -0.13773E-03   -0.15675E-03  6256   0.803E-02    0.419E-02
DAV:  19    -0.506178987463E+03   -0.14796E-03   -0.69507E-04  5160   0.599E-02    0.406E-02
DAV:  20    -0.506179099920E+03   -0.11246E-03   -0.11205E-03  5496   0.702E-02    0.360E-02
DAV:  21    -0.506179227591E+03   -0.12767E-03   -0.33622E-03  6592   0.989E-02    0.302E-02
DAV:  22    -0.506179412680E+03   -0.18509E-03   -0.24747E-04  5056   0.657E-02    0.336E-02
DAV:  23    -0.506179433424E+03   -0.20744E-04   -0.24306E-05  4608   0.382E-02    0.350E-02
DAV:  24    -0.506179374141E+03    0.59283E-04   -0.31569E-04  4040   0.497E-02    0.406E-02
DAV:  25    -0.506179366269E+03    0.78714E-05   -0.36497E-05  4272   0.349E-02
   1 F= -.50617937E+03 E0= -.50617937E+03  d E =-.412464E-20  mag=    34.0000

  FREE ENERGIE OF THE ION-ELECTRON SYSTEM (eV)
  ---------------------------------------------------
  free  energy   TOTEN  =      -506.17936627 eV

  energy  without entropy=     -506.17936627  energy(sigma->0) =     -506.17936627

 dipolmoment           0.000000      0.000000      0.041910 electrons x Angstroem

 POSITION                                       TOTAL-FORCE (eV/Angst)
 -----------------------------------------------------------------------------------
      2.29875      2.13864      6.14708        -0.035045     -0.008671      1.392587
      2.26429      2.12715      7.37233         0.023335      0.075544     -1.472319
      4.76702      1.53839     11.92163         0.032088      0.001400     -0.100810
      5.07854      2.60929     12.38678         0.000595     -0.010973     -0.052130
      2.78238      1.64056     16.65492        -0.778867      0.471865      0.421185
      1.88577      2.35043     17.09590         0.698790     -0.411185      0.188902
      1.00236      8.66129      7.52156        -0.248500     -0.031762      0.566997
      5.08165      3.14981      7.36652         0.014870      0.272000      0.433964
      0.74178      5.70203      7.87163        -0.075818     -0.048830      0.114190
      3.50222      5.39310      8.04094         0.053596     -0.058334      0.152717
      4.02737      8.05113      7.94858         0.110424      0.020180      0.294143
      1.25960      7.80451      9.90809        -0.265796      0.160902     -0.289613
      3.78581      0.80303      9.21427         0.240955     -0.186149      0.076341
      0.87583      0.94069      9.55419        -0.072854     -0.119030      0.097287
      1.07597      3.57017      9.77933        -0.053771      0.089978      0.025846
      3.80041      3.39094      9.95614         0.049394     -0.007956      0.061803
      5.00447      5.77681     10.27084         0.010122      0.001554     -0.038649
      4.38381      8.34437     10.72714         0.261625      0.040602     -0.090209
      2.12982      0.42818     11.89939         0.019077      0.018465      0.030971
      2.26986      3.07419     12.38288         0.025553     -0.039306     -0.077053
      3.32375      5.63313     12.52651        -0.059676     -0.044696      0.048959
      0.56601      5.24139     12.81130         0.050665     -0.034224      0.053264
      1.08362      7.82864     13.08636        -0.079246      0.107822     -0.105509
      3.84099      8.19384     13.35806        -0.031775      0.102423      0.129840
      0.56693      0.78408     14.20322        -0.040840      0.055023      0.077389
      3.32327      1.16959     14.33647         0.091969     -0.121803     -0.322578
      3.75481      3.80628     14.65377        -0.041235     -0.038125     -0.054311
      0.97610      3.44413     14.82154         0.052400     -0.103525      0.014550
      2.15037      5.98909     15.03912        -0.052051     -0.031069      0.174255
      2.18884      8.58387     15.58302        -0.028410      0.092796     -0.248051
      5.11452      0.69338     16.94514        -0.040529     -0.077338      0.205607
      4.95791      3.37980     17.11035        -0.021064      0.057095      0.157165
      0.40767      5.90181     17.59406        -0.093787     -0.059428      0.088358
      3.10765      5.23760     17.69186         0.082406      0.028361      0.023927
      4.00543      7.88552     17.52229         0.002107      0.034788      0.187683
      1.25497      8.47773     18.10046        -0.121221     -0.098784      0.074234
      3.20053      0.52713     19.11832         0.026338      0.050684     -0.107349
      0.33178      1.10666     19.63831         0.092772     -0.064525     -0.298130
      0.90918      3.87848     19.43089         0.012977     -0.058249     -0.082433
      3.78024      3.13466     19.52837        -0.133808      0.135077     -0.128833
      4.37816      5.70089     20.18850         0.148819     -0.290162     -0.527182
      4.98983      8.20855     20.28154         0.005042      0.361276     -0.506859
      2.26389      7.02386      8.22484        -0.039343      0.045601     -0.057011
      2.39153      2.01897     10.52793        -0.043901      0.028580     -0.439348
      4.97873      6.88679     12.15230        -0.003655     -0.259699     -0.328651
      4.91956      2.14363     15.29908         0.102888      0.212531      0.595106
      2.15606      6.95909     16.97383         0.011067      0.032934     -0.079453
      2.02070      2.17270     19.44924        -0.070628      0.008593     -0.203897
      5.07557      4.39940      8.82484        -0.016772     -0.044183     -0.242813
      5.33025      9.02417      9.11022         0.019458      0.020433     -0.157287
      2.18119      4.53594     13.70681         0.030510      0.170906     -0.059038
      2.24054      9.28768     13.73657         0.095380     -0.373115      0.174380
      4.77181      4.66751     18.63280         0.031935     -0.064930      0.077999
      5.01444      9.18834     18.64170         0.051436     -0.011363      0.129868
 -----------------------------------------------------------------------------------
    total drift:                                0.007474     -0.011270      0.002734
```

The slab's point 2:

```
       N       E                     dE             d eps       ncg     rms          rms(c)
DAV:   1    -0.228918536462E+03   -0.22892E+03   -0.13612E+04  7648   0.753E+02    0.389E+01
DAV:   2    -0.493301096133E+03   -0.26438E+03   -0.24706E+03  9472   0.323E+02    0.241E+01
DAV:   3    -0.504496928630E+03   -0.11196E+02   -0.19154E+02  9424   0.138E+02    0.174E+01
DAV:   4    -0.507368091953E+03   -0.28712E+01   -0.21817E+01  9384   0.433E+01    0.149E+01
DAV:   5    -0.507629235317E+03   -0.26114E+00   -0.39671E+00  9272   0.210E+01    0.101E+01
DAV:   6    -0.507274791080E+03    0.35444E+00   -0.46521E+00  9296   0.176E+01    0.507E+00
DAV:   7    -0.507231135403E+03    0.43656E-01   -0.14411E+00  9360   0.980E+00    0.404E+00
DAV:   8    -0.507130000489E+03    0.10113E+00   -0.33523E-01  9184   0.560E+00    0.243E+00
DAV:   9    -0.507100481305E+03    0.29519E-01   -0.33454E-01  9344   0.434E+00    0.105E+00
DAV:  10    -0.507099917948E+03    0.56336E-03   -0.75720E-02  8856   0.325E+00    0.653E-01
DAV:  11    -0.507098157214E+03    0.17607E-02   -0.26381E-02  9400   0.119E+00    0.441E-01
DAV:  12    -0.507094411075E+03    0.37461E-02   -0.12458E-02  9000   0.990E-01    0.168E-01
DAV:  13    -0.507094022554E+03    0.38852E-03   -0.62889E-03  9424   0.561E-01    0.117E-01
DAV:  14    -0.507094106552E+03   -0.83999E-04   -0.12580E-03  8480   0.372E-01    0.777E-02
DAV:  15    -0.507094338101E+03   -0.23155E-03   -0.75215E-04  8048   0.299E-01    0.515E-02
DAV:  16    -0.507094745767E+03   -0.40767E-03   -0.54632E-04  8424   0.259E-01    0.315E-02
DAV:  17    -0.507095113447E+03   -0.36768E-03   -0.40509E-04  7776   0.218E-01    0.337E-02
DAV:  18    -0.507095363938E+03   -0.25049E-03   -0.36070E-04  7664   0.147E-01    0.311E-02
DAV:  19    -0.507095384626E+03   -0.20688E-04   -0.74087E-05  5344   0.889E-02    0.306E-02
DAV:  20    -0.507095415441E+03   -0.30815E-04   -0.96794E-06  3952   0.456E-02    0.286E-02
DAV:  21    -0.507095747323E+03   -0.33188E-03   -0.75597E-05  4752   0.205E-01    0.165E-02
DAV:  22    -0.507095926277E+03   -0.17895E-03   -0.11341E-04  5552   0.134E-01    0.181E-02
DAV:  23    -0.507095980266E+03   -0.53989E-04   -0.19422E-04  6128   0.737E-02    0.171E-02
DAV:  24    -0.507096012054E+03   -0.31788E-04   -0.20901E-05  4120   0.485E-02    0.151E-02
DAV:  25    -0.507096073555E+03   -0.61500E-04   -0.10623E-05  3880   0.630E-02    0.103E-02
DAV:  26    -0.507096150002E+03   -0.76447E-04   -0.34798E-05  4496   0.651E-02    0.705E-03
DAV:  27    -0.507096158372E+03   -0.83695E-05   -0.20232E-05  3912   0.502E-02
   1 F= -.50709616E+03 E0= -.50709616E+03  d E =-.893351E-33  mag=    32.0001

  FREE ENERGIE OF THE ION-ELECTRON SYSTEM (eV)
  ---------------------------------------------------
  free  energy   TOTEN  =      -507.09615837 eV

  energy  without entropy=     -507.09615837  energy(sigma->0) =     -507.09615837

 dipolmoment           0.000000      0.000000      0.279707 electrons x Angstroem
```

The slab's point 3:

```
       N       E                     dE             d eps       ncg     rms          rms(c)
DAV:   1    -0.200593753260E+03   -0.20059E+03   -0.12048E+04  7640   0.684E+02    0.403E+01
DAV:   2    -0.483537819347E+03   -0.28294E+03   -0.23954E+03  9424   0.331E+02    0.262E+01
DAV:   3    -0.503261709506E+03   -0.19724E+02   -0.22833E+02  9408   0.148E+02    0.222E+01
DAV:   4    -0.508172884864E+03   -0.49112E+01   -0.62932E+01  9264   0.562E+01    0.216E+01
DAV:   5    -0.505680778776E+03    0.24921E+01   -0.10427E+01  9408   0.254E+01    0.150E+01
DAV:   6    -0.506186644523E+03   -0.50587E+00   -0.21382E+00  9400   0.116E+01    0.135E+01
DAV:   7    -0.506713290400E+03   -0.52665E+00   -0.59503E-01  9440   0.546E+00    0.120E+01
DAV:   8    -0.504296491986E+03    0.24168E+01   -0.97911E+00  8640   0.244E+01    0.124E+01
DAV:   9    -0.506382738624E+03   -0.20862E+01   -0.25775E+00  9264   0.883E+00    0.732E+00
DAV:  10    -0.507021942355E+03   -0.63920E+00   -0.69708E-01  9128   0.481E+00    0.375E+00
DAV:  11    -0.507095411602E+03   -0.73469E-01   -0.55467E-01  9288   0.577E+00    0.302E+00
DAV:  12    -0.507203736600E+03   -0.10832E+00   -0.15832E-01  9416   0.410E+00    0.203E+00
DAV:  13    -0.507227138597E+03   -0.23402E-01   -0.67048E-02  9208   0.233E+00    0.144E+00
DAV:  14    -0.507205497456E+03    0.21641E-01   -0.27480E-02  9224   0.132E+00    0.120E+00
DAV:  15    -0.507169914770E+03    0.35583E-01   -0.25072E-02  9328   0.106E+00    0.823E-01
DAV:  16    -0.507152009044E+03    0.17906E-01   -0.13142E-02  9400   0.835E-01    0.696E-01
DAV:  17    -0.507150670779E+03    0.13383E-02   -0.34418E-03  8808   0.477E-01    0.669E-01
DAV:  18    -0.507145703820E+03    0.49670E-02   -0.11723E-03  7864   0.340E-01    0.646E-01
DAV:  19    -0.507129872472E+03    0.15831E-01   -0.56466E-03  8016   0.153E+00    0.484E-01
DAV:  20    -0.507115252849E+03    0.14620E-01   -0.16434E-02  9168   0.141E+00    0.331E-01
DAV:  21    -0.507113113492E+03    0.21394E-02   -0.83617E-03  9024   0.740E-01    0.274E-01
DAV:  22    -0.507111297943E+03    0.18155E-02   -0.19605E-03  7952   0.499E-01    0.249E-01
DAV:  23    -0.507106823339E+03    0.44746E-02   -0.18039E-03  7856   0.120E+00    0.216E-01
DAV:  24    -0.507104935740E+03    0.18876E-02   -0.39708E-03  8728   0.948E-01    0.156E-01
DAV:  25    -0.507104832639E+03    0.10310E-03   -0.28474E-03  8512   0.472E-01    0.119E-01
DAV:  26    -0.507104990416E+03   -0.15778E-03   -0.68989E-04  7688   0.261E-01    0.112E-01
DAV:  27    -0.507104701409E+03    0.28901E-03   -0.85104E-05  5320   0.255E-01    0.107E-01
DAV:  28    -0.507103930534E+03    0.77087E-03   -0.27405E-04  5400   0.586E-01    0.833E-02
DAV:  29    -0.507103648920E+03    0.28161E-03   -0.98992E-04  7400   0.363E-01    0.747E-02
DAV:  30    -0.507103609554E+03    0.39367E-04   -0.50964E-04  7496   0.191E-01    0.652E-02
DAV:  31    -0.507103597940E+03    0.11614E-04   -0.12662E-04  5984   0.114E-01
   1 F= -.50710360E+03 E0= -.50710360E+03  d E =-.752323E-17  mag=    32.0001

  FREE ENERGIE OF THE ION-ELECTRON SYSTEM (eV)
  ---------------------------------------------------
  free  energy   TOTEN  =      -507.10359794 eV

  energy  without entropy=     -507.10359794  energy(sigma->0) =     -507.10359794

 dipolmoment           0.000000      0.000000      0.215122 electrons x Angstroem
```

The slab's point 4, which is its lowest:

```
       N       E                     dE             d eps       ncg     rms          rms(c)
DAV:   1    -0.298803853906E+03   -0.29880E+03   -0.75704E+03  7120   0.545E+02    0.315E+01
DAV:   2    -0.499065890735E+03   -0.20026E+03   -0.18521E+03  9424   0.274E+02    0.213E+01
DAV:   3    -0.505026711015E+03   -0.59608E+01   -0.12161E+02  9320   0.102E+02    0.138E+01
DAV:   4    -0.506955244992E+03   -0.19285E+01   -0.14627E+01  9416   0.329E+01    0.110E+01
DAV:   5    -0.507406286017E+03   -0.45104E+00   -0.24011E+00  9448   0.145E+01    0.866E+00
DAV:   6    -0.507353586695E+03    0.52699E-01   -0.19407E+00  9384   0.104E+01    0.431E+00
DAV:   7    -0.507290837913E+03    0.62749E-01   -0.76233E-01  9440   0.597E+00    0.300E+00
DAV:   8    -0.507233310260E+03    0.57528E-01   -0.23441E-01  9384   0.398E+00    0.195E+00
DAV:   9    -0.507212882427E+03    0.20428E-01   -0.13188E-01  9336   0.280E+00    0.107E+00
DAV:  10    -0.507200495104E+03    0.12387E-01   -0.55982E-02  9344   0.216E+00    0.638E-01
DAV:  11    -0.507194075500E+03    0.64196E-02   -0.26074E-02  9256   0.130E+00    0.381E-01
DAV:  12    -0.507188653758E+03    0.54217E-02   -0.12474E-02  9192   0.106E+00    0.176E-01
DAV:  13    -0.507187580640E+03    0.10731E-02   -0.75246E-03  9288   0.657E-01    0.126E-01
DAV:  14    -0.507187791701E+03   -0.21106E-03   -0.17096E-03  8712   0.425E-01    0.910E-02
DAV:  15    -0.507187587608E+03    0.20409E-03   -0.87794E-04  7696   0.431E-01    0.500E-02
DAV:  16    -0.507187716283E+03   -0.12868E-03   -0.79222E-04  8408   0.223E-01    0.454E-02
DAV:  17    -0.507187736088E+03   -0.19806E-04   -0.12619E-04  5952   0.151E-01    0.367E-02
DAV:  18    -0.507187774757E+03   -0.38668E-04   -0.14379E-04  5240   0.259E-01    0.245E-02
DAV:  19    -0.507187834027E+03   -0.59270E-04   -0.65696E-04  7536   0.235E-01    0.187E-02
DAV:  20    -0.507187897677E+03   -0.63650E-04   -0.35228E-04  7728   0.142E-01    0.160E-02
DAV:  21    -0.507187946688E+03   -0.49011E-04   -0.54257E-05  5128   0.842E-02    0.135E-02
DAV:  22    -0.507188048211E+03   -0.10152E-03   -0.19421E-05  4104   0.122E-01    0.773E-03
DAV:  23    -0.507188143593E+03   -0.95382E-04   -0.50786E-05  4960   0.116E-01    0.688E-03
DAV:  24    -0.507188204048E+03   -0.60455E-04   -0.11401E-04  5808   0.714E-02    0.732E-03
DAV:  25    -0.507188234388E+03   -0.30341E-04   -0.25995E-05  4064   0.471E-02    0.686E-03
DAV:  26    -0.507188273038E+03   -0.38649E-04   -0.70793E-06  3776   0.446E-02    0.504E-03
DAV:  27    -0.507188333077E+03   -0.60039E-04   -0.11155E-05  3888   0.629E-02    0.298E-03
DAV:  28    -0.507188354057E+03   -0.20980E-04   -0.17304E-05  4024   0.434E-02    0.313E-03
DAV:  29    -0.507188372732E+03   -0.18675E-04   -0.12454E-05  3768   0.440E-02    0.282E-03
DAV:  30    -0.507188391282E+03   -0.18550E-04   -0.12455E-05  3624   0.364E-02    0.292E-03
DAV:  31    -0.507188408788E+03   -0.17506E-04   -0.88578E-06  3696   0.494E-02    0.241E-03
DAV:  32    -0.507188424316E+03   -0.15528E-04   -0.13107E-05  3800   0.296E-02
   1 F= -.50718842E+03 E0= -.50718842E+03  d E =-.196141E-16  mag=    32.0000

  FREE ENERGIE OF THE ION-ELECTRON SYSTEM (eV)
  ---------------------------------------------------
  free  energy   TOTEN  =      -507.18842432 eV

  energy  without entropy=     -507.18842432  energy(sigma->0) =     -507.18842432

 dipolmoment           0.000000      0.000000      0.155322 electrons x Angstroem

 POSITION                                       TOTAL-FORCE (eV/Angst)
 -----------------------------------------------------------------------------------
      2.49875      1.53864      6.66381        -0.123718      0.236220      0.068430
      2.06429      2.54859      7.17206         0.189696     -0.268838     -0.084332
      4.76702      1.53839     11.92163         0.025672      0.046804     -0.025631
      5.07854      2.60929     12.38678         0.022053     -0.043054     -0.002355
      2.18238      1.66803     16.54383        -0.226531     -0.132595      0.159005
      2.48577      2.57119     17.29590        -0.202769      0.249586     -0.210822
      0.82251      8.73524      7.57506        -0.018022     -0.024164     -0.003965
      4.89338      3.18256      7.51245         0.037052      0.023797      0.042479
      0.56363      5.76368      7.83756        -0.039901     -0.041745      0.021936
      3.31414      5.38808      8.22960         0.043676     -0.036876     -0.015125
      3.92662      7.99302      8.23369         0.027174      0.031748      0.012530
      1.21423      7.88124      9.87689        -0.009658      0.007663      0.001837
      3.71712      0.86537      9.23824        -0.003339     -0.002818     -0.023305
      0.80730      1.04133      9.58849        -0.028027     -0.036894     -0.057882
      1.06372      3.71021      9.78045        -0.061352      0.039998     -0.013109
      3.82319      3.44652     10.13453         0.029128      0.046177     -0.046178
      4.98683      5.91209     10.28105        -0.020053     -0.042541     -0.055312
      4.51922      8.53636     10.91728        -0.018455      0.025264     -0.037157
      2.12982      0.42818     11.89939         0.000094      0.158050     -0.103137
      2.26986      3.07419     12.38288        -0.031462     -0.035528     -0.061583
      3.32375      5.63313     12.52651        -0.055392     -0.058239      0.015704
      0.56601      5.24139     12.81130         0.032843     -0.050372     -0.001912
      1.08362      7.82864     13.08636        -0.042743      0.081165     -0.077113
      3.84099      8.19384     13.35806        -0.113081      0.053225      0.273839
      0.56693      0.78408     14.20322        -0.012187      0.016163      0.033793
      3.32327      1.16959     14.33647         0.085871     -0.033067     -0.126864
      3.75481      3.80628     14.65377         0.010768     -0.071522      0.036080
      0.97610      3.44413     14.82154         0.084943     -0.045761      0.006560
      2.15037      5.98909     15.03912         0.026320     -0.078887     -0.133162
      2.18884      8.58387     15.58302         0.034475      0.162188     -0.224016
      4.86765      0.59858     16.79601        -0.014439     -0.008146      0.057222
      5.13213      3.25589     17.14319        -0.034535      0.037488      0.083325
      0.48132      5.83149     17.24711        -0.048967     -0.024327      0.014951
      3.23251      5.22353     17.49197         0.047688     -0.047907      0.073682
      3.91313      7.86873     17.74618         0.041160      0.050189      0.001313
      1.13541      8.38169     18.07289        -0.052899      0.032041      0.102030
      3.23265      0.72716     19.03369        -0.045873     -0.038029      0.039064
      0.45602      1.32334     19.15353        -0.030922     -0.054669      0.030705
      1.02782      4.06206     19.37247        -0.061888      0.041225      0.006630
      3.84650      3.43123     19.58146         0.042269      0.059545      0.011297
      4.67304      6.07963     19.77651         0.044631     -0.042329     -0.047241
      4.98395      8.70811     20.40170         0.109711      0.048308     -0.081242
      2.10911      7.05237      8.20391         0.000530      0.001933      0.025999
      2.33631      2.08431     10.50215         0.023875      0.002098      0.010331
      4.97873      6.88679     12.15230         0.022098     -0.081715      0.099608
      4.91956      2.14363     15.29908         0.184728      0.043357      0.333732
      2.20328      6.97854     16.93335        -0.017928     -0.026933     -0.048003
      2.13987      2.38670     19.37159         0.044724     -0.132000     -0.084057
      4.98231      4.47604      8.90473        -0.022635      0.021321      0.051038
      5.26369      9.10871      9.19706         0.007592      0.003089      0.004945
      2.18119      4.53594     13.70681        -0.017190      0.210671      0.061665
      2.24054      9.28768     13.73657         0.112101     -0.264545     -0.008047
      4.90122      4.73750     18.45814         0.007693     -0.004624     -0.055300
      4.99802      9.29214     18.59772         0.015403     -0.001189     -0.052882
 -----------------------------------------------------------------------------------
    total drift:                                0.014235      0.015391     -0.268464

 magnetization (x)

# of ion       s       p       d       f       tot
--------------------------------------------------
    1        0.019   0.847   0.009   0.000   0.875
    2        0.019   0.839   0.010   0.000   0.867
    3        0.018   0.824   0.010   0.000   0.852
    4        0.019   0.851   0.009   0.000   0.879
    5       -0.018  -0.851  -0.007   0.000  -0.875
    6       -0.012  -0.718  -0.009   0.000  -0.738
    7        0.003   0.017   0.001   0.000   0.021
    8        0.000   0.007   0.000   0.000   0.007
    9        0.003   0.022   0.002   0.000   0.027
   10        0.003   0.021   0.002   0.000   0.026
   11        0.003   0.017   0.002   0.000   0.023
   12        0.003   0.029   0.002   0.000   0.033
   13        0.003   0.015   0.001   0.000   0.019
   14        0.004   0.016   0.002   0.000   0.022
   15        0.003   0.015   0.001   0.000   0.019
   16        0.003   0.019   0.002   0.000   0.024
   17        0.004   0.015   0.002   0.000   0.020
   18        0.003   0.017   0.002   0.000   0.021
   19        0.003   0.018   0.001   0.000   0.023
   20        0.004   0.020   0.002   0.000   0.025
   21        0.004   0.017   0.002   0.000   0.022
   22        0.003   0.017   0.002   0.000   0.022
   23        0.004   0.016   0.002   0.000   0.021
   24        0.003   0.016   0.002   0.000   0.021
   25        0.003   0.016   0.002   0.000   0.021
   26        0.003   0.008   0.002   0.000   0.013
   27        0.003   0.020   0.002   0.000   0.025
   28        0.003   0.016   0.002   0.000   0.021
   29        0.004   0.014   0.002   0.000   0.019
   30        0.004   0.016   0.002   0.000   0.021
   31        0.003   0.013   0.001   0.000   0.018
   32        0.003   0.008   0.001   0.000   0.013
   33        0.003   0.016   0.002   0.000   0.021
   34        0.003   0.014   0.002   0.000   0.019
   35        0.004   0.016   0.002   0.000   0.022
   36        0.003   0.016   0.002   0.000   0.021
   37        0.004   0.022   0.002   0.000   0.028
   38        0.004   0.025   0.002   0.000   0.031
   39        0.003   0.024   0.002   0.000   0.029
   40        0.003   0.024   0.002   0.000   0.030
   41        0.000   0.003   0.000   0.000   0.003
   42        0.000   0.005   0.000   0.000   0.005
   43        0.018   0.017   4.478   0.001   4.513
   44        0.013   0.016   4.505   0.001   4.535
   45        0.013   0.016   4.500   0.001   4.531
   46        0.013   0.017   4.500   0.001   4.531
   47        0.013   0.017   4.498   0.001   4.528
   48        0.019   0.012   4.376   0.000   4.408
   49        0.010   0.009   0.003   0.001   0.023
   50        0.011   0.009   0.002   0.001   0.023
   51        0.014   0.011   0.004   0.001   0.031
   52        0.015   0.012   0.004   0.001   0.031
   53        0.009   0.008   0.003   0.001   0.021
   54        0.011   0.010   0.003   0.001   0.026
--------------------------------------------------
tot          0.316   2.535  26.957   0.010  29.818
```

The slab's point 5:

```
       N       E                     dE             d eps       ncg     rms          rms(c)
DAV:   1    -0.259028825513E+03   -0.25903E+03   -0.88139E+03  7096   0.629E+02    0.336E+01
DAV:   2    -0.496242568956E+03   -0.23721E+03   -0.22281E+03  9432   0.308E+02    0.225E+01
DAV:   3    -0.504938488663E+03   -0.86959E+01   -0.14619E+02  9376   0.116E+02    0.146E+01
DAV:   4    -0.507241383895E+03   -0.23029E+01   -0.16480E+01  9416   0.364E+01    0.118E+01
DAV:   5    -0.507492806192E+03   -0.25142E+00   -0.33493E+00  9248   0.182E+01    0.700E+00
DAV:   6    -0.507305219236E+03    0.18759E+00   -0.20133E+00  9360   0.108E+01    0.405E+00
DAV:   7    -0.507220352357E+03    0.84867E-01   -0.62076E-01  9376   0.633E+00    0.274E+00
DAV:   8    -0.507163486487E+03    0.56866E-01   -0.27759E-01  9248   0.415E+00    0.129E+00
DAV:   9    -0.507156771738E+03    0.67147E-02   -0.99556E-02  9448   0.255E+00    0.840E-01
DAV:  10    -0.507148847672E+03    0.79241E-02   -0.24872E-02  9368   0.138E+00    0.602E-01
DAV:  11    -0.507138677185E+03    0.10170E-01   -0.16406E-02  9064   0.123E+00    0.269E-01
DAV:  12    -0.507133785256E+03    0.48919E-02   -0.11576E-02  9344   0.100E+00    0.150E-01
DAV:  13    -0.507132294957E+03    0.14903E-02   -0.43999E-03  9144   0.657E-01    0.108E-01
DAV:  14    -0.507131240438E+03    0.10545E-02   -0.12989E-03  8360   0.513E-01    0.650E-02
DAV:  15    -0.507129983281E+03    0.12572E-02   -0.12352E-03  8184   0.583E-01    0.545E-02
DAV:  16    -0.507129788703E+03    0.19458E-03   -0.15464E-03  8752   0.431E-01    0.444E-02
DAV:  17    -0.507129847552E+03   -0.58848E-04   -0.58903E-04  7656   0.346E-01    0.369E-02
DAV:  18    -0.507130026330E+03   -0.17878E-03   -0.60288E-04  8384   0.256E-01    0.238E-02
DAV:  19    -0.507130225434E+03   -0.19910E-03   -0.35548E-04  7584   0.159E-01    0.227E-02
DAV:  20    -0.507130301861E+03   -0.76427E-04   -0.71097E-05  5088   0.889E-02    0.200E-02
DAV:  21    -0.507130439120E+03   -0.13726E-03   -0.40635E-05  4328   0.762E-02    0.101E-02
DAV:  22    -0.507130572073E+03   -0.13295E-03   -0.95072E-05  5496   0.880E-02    0.788E-03
DAV:  23    -0.507130597535E+03   -0.25462E-04   -0.56672E-05  4928   0.650E-02    0.597E-03
DAV:  24    -0.507130627372E+03   -0.29838E-04   -0.12066E-05  3736   0.435E-02    0.479E-03
DAV:  25    -0.507130654004E+03   -0.26632E-04   -0.16059E-05  4056   0.535E-02    0.348E-03
DAV:  26    -0.507130668400E+03   -0.14395E-04   -0.23279E-05  4128   0.430E-02
   1 F= -.50713067E+03 E0= -.50713067E+03  d E =-.109512E-17  mag=    32.0000

  FREE ENERGIE OF THE ION-ELECTRON SYSTEM (eV)
  ---------------------------------------------------
  free  energy   TOTEN  =      -507.13066840 eV

  energy  without entropy=     -507.13066840  energy(sigma->0) =     -507.13066840

 dipolmoment           0.000000      0.000000      0.196966 electrons x Angstroem
```

For each point the relaxation's driver returned the following. Its force is the largest on a free atom, after the crystal's are taken off.

| Point | Energy (eV) | Work added back (eV) | Largest force (eV/Å) | Surface energy (J/m²) | Expected further fall (J/m²) | Electronic cycles |
| --- | --- | --- | --- | --- | --- | --- |
| 1 | −506.1794 | −0.0076 | 1.476 | 0.6475 | 0.1224 | 25 |
| 2 | −507.0962 | −0.0004 | 0.523 | 0.5102 | 0.0936 | 27 |
| 3 | −507.1036 | 0.0044 | 0.603 | 0.5098 | 0.0993 | 31 |
| 4 | −507.1884 | 0.0105 | 0.387 | 0.4979 | 0.0885 | 32 |
| 5 | −507.1307 | 0.0077 | 0.552 | 0.5062 | 0.1049 | 26 |

At the lowest point, γ = (E_slab + W − N e_crystal)/2A = (−507.1884 + (0.0105) − 54 × (−9.45327))/(2 × 53.08) = 0.03108 eV/Å², or 0.498 J/m². The later steps didn't lower it. PET-OMat gave 0.216. The largest force on a held atom is 0.38 eV/Å. The relaxation was stopped before it finished, and a further step is expected to gain 0.089 J/m², so this is an upper bound.

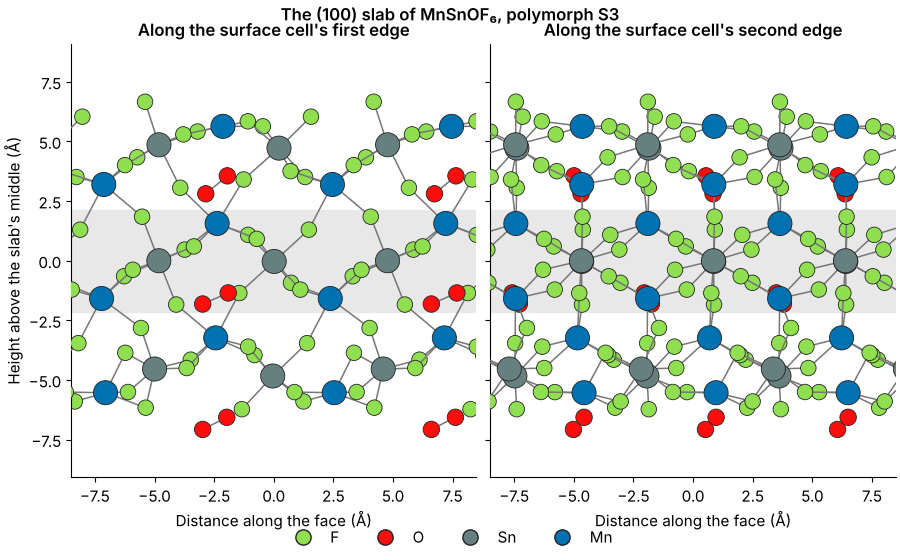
The (100) slab at its lowest point in DFT, seen edge on from two directions, with vacuum above and below. The grey band spans the atoms that were held where the crystal has them.

To test the thickness, the same cut is relaxed in PET-OMat with more repeats and a deeper skin of free atoms, in the cut's own symmetry. It returned:

| Atoms | Thickness (Å) | Energy (eV) | Crystal's energy per atom (eV) | γ (J/m²) |
| --- | --- | --- | --- | --- |
| 54 | 13.20 | −285.8442 | −5.319913 | 0.2160 |
| 72 | 17.96 | −382.1420 | −5.319913 | 0.1346 |
| 90 | 22.72 | −478.0054 | −5.319913 | 0.1188 |

Once relaxed it has F outermost on top and O below. The atom that moved most is F 7, by 1.82 Å. The atoms are numbered in the order of VASP's output. In the table x and y lie in the face and z is the height above the slab's middle, all in Å. The move is from the atom's place in the crystal, and a positive outward move is away from the middle. Neighbours are counted out to the bonds' cutoffs.

| Atom | x | y | z | Move | Outward | Neighbours in the crystal, as cut and relaxed |
| --- | --- | --- | --- | --- | --- | --- |
| O 1 | 2.499 | 1.539 | −7.077 | 0.657 | +0.498 | 1, 1, 1 |
| O 2 | 2.064 | 2.549 | −6.569 | 0.560 | +0.455 | 1, 1, 1 |
| O 3 | 4.767 | 1.538 | −1.820 | held |  | 1, 1, 1 |
| O 4 | 5.079 | 2.609 | −1.354 | held |  | 1, 1, 1 |
| O 5 | 2.182 | 1.668 | 2.803 | 0.301 | −0.137 | 1, 1, 1 |
| O 6 | 2.486 | 2.571 | 3.555 | 0.316 | +0.150 | 1, 1, 1 |
| F 7 | 6.265 | −0.851 | −6.166 | 1.816 | −0.435 | 2, 1, 2 |
| F 8 | 4.893 | 3.183 | −6.229 | 0.310 | +0.111 | 2, 1, 1 |
| F 9 | 0.564 | 5.764 | −5.904 | 0.229 | −0.070 | 2, 2, 2 |
| F 10 | 3.314 | 5.388 | −5.512 | 0.301 | −0.178 | 2, 2, 2 |
| F 11 | 3.927 | 7.993 | −5.508 | 0.258 | +0.093 | 2, 2, 2 |
| F 12 | 1.214 | 7.881 | −3.864 | 1.301 | −1.278 | 2, 2, 2 |
| F 13 | 3.717 | 0.865 | −4.503 | 0.398 | +0.206 | 2, 2, 2 |
| F 14 | 0.807 | 1.041 | −4.153 | 0.181 | −0.011 | 2, 2, 2 |
| F 15 | 1.064 | 3.710 | −3.961 | 0.116 | +0.114 | 2, 2, 2 |
| F 16 | 3.823 | 3.447 | −3.607 | 0.107 | −0.072 | 2, 2, 2 |
| F 17 | 4.987 | 5.912 | −3.460 | 0.011 | −0.001 | 2, 2, 2 |
| F 18 | 4.519 | 8.536 | −2.824 | 0.526 | −0.094 | 2, 2, 2 |
| F 19 | 2.130 | 0.428 | −1.842 | held |  | 2, 2, 2 |
| F 20 | 2.270 | 3.074 | −1.358 | held |  | 2, 2, 2 |
| F 21 | 3.324 | 5.633 | −1.215 | held |  | 2, 2, 2 |
| F 22 | 0.566 | 5.241 | −0.930 | held |  | 2, 2, 2 |
| F 23 | 1.084 | 7.829 | −0.655 | held |  | 2, 2, 2 |
| F 24 | 3.841 | 8.194 | −0.383 | held |  | 2, 2, 2 |
| F 25 | 0.567 | 0.784 | 0.462 | held |  | 2, 2, 2 |
| F 26 | 3.323 | 1.170 | 0.595 | held |  | 2, 2, 2 |
| F 27 | 3.755 | 3.806 | 0.913 | held |  | 2, 2, 2 |
| F 28 | 0.976 | 3.444 | 1.080 | held |  | 2, 2, 2 |
| F 29 | 2.150 | 5.989 | 1.298 | held |  | 2, 2, 2 |
| F 30 | 2.189 | 8.584 | 1.842 | held |  | 2, 2, 2 |
| F 31 | 4.868 | 0.599 | 3.055 | 0.174 | +0.137 | 2, 2, 2 |
| F 32 | 5.132 | 3.256 | 3.402 | 0.203 | +0.001 | 2, 2, 2 |
| F 33 | 0.481 | 5.831 | 3.506 | 0.129 | −0.039 | 2, 2, 2 |
| F 34 | 3.233 | 5.224 | 3.751 | 0.124 | −0.079 | 2, 2, 2 |
| F 35 | 3.913 | 7.869 | 4.005 | 0.176 | −0.100 | 2, 2, 2 |
| F 36 | 1.135 | 8.382 | 4.332 | 0.186 | −0.045 | 2, 2, 2 |
| F 37 | 3.233 | 0.727 | 5.292 | 0.152 | +0.071 | 2, 2, 2 |
| F 38 | 0.456 | 1.323 | 5.412 | 0.099 | +0.058 | 2, 2, 2 |
| F 39 | 1.028 | 4.062 | 5.631 | 0.220 | −0.041 | 2, 2, 2 |
| F 40 | 3.846 | 3.431 | 5.840 | 0.202 | +0.001 | 2, 2, 2 |
| F 41 | 4.673 | 6.080 | 6.035 | 0.169 | −0.022 | 2, 1, 1 |
| F 42 | 4.984 | 8.708 | 6.660 | 0.131 | +0.059 | 2, 1, 1 |
| Mn 43 | 2.109 | 7.052 | −5.537 | 0.865 | −0.811 | 6, 4, 5 |
| Mn 44 | 2.336 | 2.084 | −3.239 | 0.114 | +0.038 | 6, 6, 6 |
| Mn 45 | 4.979 | 6.887 | −1.589 | held |  | 6, 6, 6 |
| Mn 46 | 4.920 | 2.144 | 1.558 | held |  | 6, 6, 6 |
| Mn 47 | 2.203 | 6.979 | 3.192 | 0.077 | +0.022 | 6, 6, 6 |
| Mn 48 | 2.140 | 2.387 | 5.630 | 0.710 | −0.687 | 6, 4, 4 |
| Sn 49 | 4.982 | 4.476 | −4.836 | 0.065 | +0.043 | 6, 6, 6 |
| Sn 50 | 5.264 | 9.109 | −4.544 | 0.300 | −0.220 | 6, 6, 6 |
| Sn 51 | 2.181 | 4.536 | −0.034 | held |  | 6, 6, 6 |
| Sn 52 | 2.241 | 9.288 | −0.005 | held |  | 6, 6, 6 |
| Sn 53 | 4.901 | 4.737 | 4.717 | 0.130 | −0.008 | 6, 6, 6 |
| Sn 54 | 4.998 | 9.292 | 4.857 | 0.142 | +0.102 | 6, 6, 6 |

These are the cut slab's bonds that have an atom within 2 Å of the outermost ones, with the same pairs of atoms after relaxing.

| Bond | Count | Mean and range as cut (Å) | Relaxed (Å) |
| --- | --- | --- | --- |
| Mn–F | 8 | 2.110 (2.10 to 2.13) | 2.032 (2.00 to 2.07) |
| O–O | 1 | 1.208 (1.21) | 1.211 (1.21) |
| Sn–F | 17 | 1.975 (1.97 to 1.98) | 1.983 (1.90 to 2.03) |

The surface stress f is the face's pull on the crystal along it. VASP printed these stresses for the slab's lowest point and then for the crystal, where a negative one is tension. x and y are those of the coordinates above, in which the surface cell's edges are (5.536, 0.000) and (0.093, 9.587) Å.

```
  Direction    XX          YY          ZZ          XY          YZ          ZX
  in kB      -4.22568    -3.87304    -3.86703     3.19960     0.11477    -0.53996

  Direction    XX          YY          ZZ          XY          YZ          ZX
  in kB      -4.74808    -3.98293    -4.71578     0.09778     0.13637     0.02474
```

With the slab's cell of 1458.6 Å³, and the 757.8 Å³ that its atoms fill in the crystal, f = −0.01 (σ_slab V_slab − σ_crystal V_crystal)/2A in N/m. So f_xx = −0.01 × (−4.226 × 1458.6 − (−4.748) × 757.8)/(2 × 53.08) = 0.24 N/m, and likewise f_yy = 0.25 and f_xy = −0.43. Its principal values are −0.19 and 0.68 N/m. A positive value means that the face would shrink, and each is the mean of the slab's two sides.

At point 3, one step from the lowest, the slab's stress was:

```
  Direction    XX          YY          ZZ          XY          YZ          ZX
  in kB      -2.72279    -3.39661    -4.55650     2.46462     1.31605     0.05746
```

That step changes a principal value by at most 0.23 N/m.

The error bar of this face's principal stresses, in N/m, is 0.229 for the last step and 0.074 for the mesh, as tested on (001), which combine as √(0.229² + 0.074²) = 0.241. It leaves out the thickness and the held atoms.

#### The (001) face

The slab has 36 atoms in 2 repeats of the crystal, and as cut is 18.8 Å thick between its outermost atoms, with 14.3 Å of vacuum. Its surface cell is 5.467 by 5.536 Å at 60.5°, with an area of 26.35 Å², and its k-mesh is 4×4×1. The cut breaks 1 Sn–F bond and 2 Mn–F bonds in each surface cell. Its two sides differ, so a dipole correction is applied, and the energy is the mean of the two. The 15 atoms nearest the middle are held.

The crystal itself is calculated first, in a cell with the same surface vectors and a 4×4×2 mesh, so that errors of the mesh cancel. VASP printed:

```
  FREE ENERGIE OF THE ION-ELECTRON SYSTEM (eV)
  ---------------------------------------------------
  free  energy   TOTEN  =      -170.15572871 eV

  energy  without entropy=     -170.15572871  energy(sigma->0) =     -170.15572871

 POSITION                                       TOTAL-FORCE (eV/Angst)
 -----------------------------------------------------------------------------------
      4.19788      0.48010      5.77653         0.005588      0.000523      0.003526
      3.62488      0.44602      4.71317        -0.007114     -0.002735     -0.005614
      2.36955      1.42003      9.11369        -0.051492      0.031806     -0.039337
      5.54264      2.85327      6.24144         0.051799     -0.030829      0.039418
      7.05651      3.69515      1.75946         0.003697     -0.058484      0.044616
      2.79303      3.02356      6.93729        -0.042736     -0.025364      0.041990
      6.22152      3.68018      8.79776        -0.003274     -0.059813     -0.043533
      1.56727      0.52456      6.57252         0.004431      0.056808      0.041371
      2.71909      1.15936      2.11403        -0.051318      0.029940      0.054418
      0.79087      0.49325      3.92265        -0.004330      0.056820     -0.040039
      2.26801      2.82454      4.30599        -0.050805     -0.031474     -0.038870
      5.45861      1.43090      1.39863         0.051388      0.031479      0.038650
      5.01618      2.98985      3.60345         0.042419     -0.025644     -0.037820
      5.10754      1.14212      8.40155         0.052000      0.030357     -0.051029
      3.90469      3.73331      5.26458        -0.002994      0.007295     -0.002782
      3.82511      0.46867      0.47177         0.002255     -0.003618     -0.006120
      6.61394      2.10698      2.84714         0.003672     -0.003944      0.001988
      6.67182      2.11350      7.68193        -0.003185     -0.003122     -0.000831
 -----------------------------------------------------------------------------------
    total drift:                               -0.001189     -0.001417     -0.006039
```

Its 18 atoms have −170.1557 eV, or −9.45310 eV each, and its largest force is 0.081 eV/Å. Those leftover forces are taken off the slab's, and the work that they do is added back to its energy, so that only the face moves the atoms.

The slab's point 1:

```
       N       E                     dE             d eps       ncg     rms          rms(c)
DAV:   1    -0.337016568130E+03   -0.33702E+03   -0.18409E-05  7208   0.223E-01    0.395E-01
DAV:   2    -0.337016466561E+03    0.10157E-03   -0.33186E-04 13376   0.271E-01    0.305E-01
DAV:   3    -0.337016474715E+03   -0.81543E-05   -0.13455E-03 14888   0.521E-01    0.921E-02
DAV:   4    -0.337016421787E+03    0.52929E-04   -0.24826E-04 13696   0.263E-01    0.291E-02
DAV:   5    -0.337016434811E+03   -0.13024E-04   -0.37207E-05  7544   0.840E-02    0.113E-02
DAV:   6    -0.337016433164E+03    0.16467E-05   -0.18652E-05  6512   0.597E-02
   1 F= -.33701643E+03 E0= -.33701643E+03  d E =-.166504E-17  mag=    20.0000

  FREE ENERGIE OF THE ION-ELECTRON SYSTEM (eV)
  ---------------------------------------------------
  free  energy   TOTEN  =      -337.01643316 eV

  energy  without entropy=     -337.01643316  energy(sigma->0) =     -337.01643316

 dipolmoment           0.000000      0.000000      0.104676 electrons x Angstroem

 POSITION                                       TOTAL-FORCE (eV/Angst)
 -----------------------------------------------------------------------------------
      3.80371      0.45238     14.86611        -0.008342      0.002357     -0.024213
      4.37671      0.48646     15.92947        -0.003236      0.002504     -0.014003
      3.43757      0.04205     25.92391         0.731095      0.403487     -0.871482
      4.28172      0.50525     25.14365        -1.027671     -0.536907      1.004307
      0.99978      0.41834      7.15970         0.046545      0.544193      0.371878
      6.97375      3.17164      6.48059        -0.160981     -0.430155      0.650132
      4.87412      1.90926      8.96603         0.320952     -0.035239     -0.073702
      6.85840      3.80029      9.12966        -0.030950     -0.146377     -0.072083
      2.33535      1.27359      9.39040        -0.055641      0.086330     -0.044310
      5.73344      1.24490     11.54955         0.019201      0.124334      0.090664
      6.94400      3.73326     11.86214         0.061311     -0.096138      0.121590
      2.95767      1.40201     12.12637        -0.120278     -0.013120      0.136010
      5.19501      2.99621     13.75639        -0.070415     -0.151995      0.074507
      0.96970      0.49960     14.07559         0.174110      0.068056     -0.052166
      2.44684      2.83089     14.45893        -0.064637     -0.012066     -0.101371
      5.72146      2.85963     16.39438         0.049123     -0.040060      0.048146
      1.74610      0.53092     16.72546        -0.003925      0.058174      0.048554
      2.97186      3.02992     17.09023        -0.029585     -0.022494      0.026526
      5.28637      1.14848     18.55449         0.062924      0.021180      0.228547
      6.40035      3.68654     18.95070        -0.052474     -0.082179     -0.179884
      2.54838      1.42638     19.26663        -0.101027      0.083450     -0.092005
      5.51038      1.53076     21.49677         0.113508     -0.031507     -0.084330
      2.04350      3.51054     21.33502        -0.009237     -0.018455     -0.052678
      2.70184      0.60724     21.72342         0.014436      0.270484     -0.066049
      5.94211      3.26686     23.65875         0.178697     -0.198085     -0.243088
      1.28352      0.71183     24.04266         0.041185      0.134559     -0.433998
      3.25776      2.63753     23.57108        -0.320689     -0.077844     -0.237354
      3.45458      3.31304     26.52461         0.428838      0.167651     -0.829157
      4.02792      0.56955     10.49503         0.004225     -0.013533     -0.124296
      4.08352      3.73966     15.41752         0.022088     -0.020277     -0.024147
      4.18276      0.48139     20.21016         0.002252     -0.345498      0.382688
      4.41332      3.68131     24.97403        -0.137231      0.028217      0.798172
      6.61957      2.12419      8.04023        -0.013410     -0.092834     -0.229853
      1.32567      2.11333     13.00008        -0.154682      0.185000     -0.766491
      1.38356      2.11985     17.83487         0.087458      0.124978     -0.029367
      1.63240      2.03839     22.59472         0.006464      0.059808      0.664306
 -----------------------------------------------------------------------------------
    total drift:                               -0.000883      0.002627      0.018312
```

The slab's point 2:

```
       N       E                     dE             d eps       ncg     rms          rms(c)
DAV:   1    -0.603271822358E+02   -0.60327E+02   -0.12759E+04 13424   0.882E+02    0.368E+01
DAV:   2    -0.323816886273E+03   -0.26349E+03   -0.24166E+03 15976   0.399E+02    0.238E+01
DAV:   3    -0.334962654429E+03   -0.11146E+02   -0.20499E+02 15904   0.177E+02    0.158E+01
DAV:   4    -0.337801318466E+03   -0.28387E+01   -0.23949E+01 15960   0.586E+01    0.133E+01
DAV:   5    -0.337707228246E+03    0.94090E-01   -0.41782E+00 15784   0.260E+01    0.949E+00
DAV:   6    -0.337295330382E+03    0.41190E+00   -0.26592E+00 16000   0.150E+01    0.539E+00
DAV:   7    -0.337233731988E+03    0.61598E-01   -0.11182E+00 15928   0.969E+00    0.371E+00
DAV:   8    -0.337187160646E+03    0.46571E-01   -0.43599E-01 15696   0.103E+01    0.182E+00
DAV:   9    -0.337205386402E+03   -0.18226E-01   -0.20799E-01 15936   0.472E+00    0.123E+00
DAV:  10    -0.337202305679E+03    0.30807E-02   -0.47942E-02 15224   0.463E+00    0.882E-01
DAV:  11    -0.337201625892E+03    0.67979E-03   -0.21502E-02 15768   0.292E+00    0.671E-01
DAV:  12    -0.337200767406E+03    0.85849E-03   -0.11826E-02 15856   0.311E+00    0.396E-01
DAV:  13    -0.337201223398E+03   -0.45599E-03   -0.18215E-02 15896   0.141E+00    0.249E-01
DAV:  14    -0.337201168578E+03    0.54820E-04   -0.32031E-03 14360   0.639E-01    0.203E-01
DAV:  15    -0.337200916789E+03    0.25179E-03   -0.10907E-03 14176   0.550E-01    0.124E-01
DAV:  16    -0.337200896862E+03    0.19926E-04   -0.74424E-04 13400   0.753E-01    0.520E-02
DAV:  17    -0.337201089981E+03   -0.19312E-03   -0.72803E-04 14976   0.349E-01    0.344E-02
DAV:  18    -0.337201214554E+03   -0.12457E-03   -0.23169E-04 13592   0.157E-01    0.350E-02
DAV:  19    -0.337201254654E+03   -0.40100E-04   -0.17107E-05  7384   0.844E-02    0.258E-02
DAV:  20    -0.337201351835E+03   -0.97181E-04   -0.37694E-05  8080   0.187E-01    0.142E-02
DAV:  21    -0.337201368883E+03   -0.17048E-04   -0.80760E-05 10064   0.885E-02    0.117E-02
DAV:  22    -0.337201377401E+03   -0.85185E-05   -0.14422E-05  6488   0.611E-02
   1 F= -.33720138E+03 E0= -.33720138E+03  d E =-.193833E-91  mag=    20.0000

  FREE ENERGIE OF THE ION-ELECTRON SYSTEM (eV)
  ---------------------------------------------------
  free  energy   TOTEN  =      -337.20137740 eV

  energy  without entropy=     -337.20137740  energy(sigma->0) =     -337.20137740

 dipolmoment           0.000000      0.000000      0.033209 electrons x Angstroem
```

The slab's point 3, which is its lowest:

```
       N       E                     dE             d eps       ncg     rms          rms(c)
DAV:   1    -0.889338926713E+02   -0.88934E+02   -0.10600E+04 12912   0.757E+02    0.364E+01
DAV:   2    -0.326250994867E+03   -0.23732E+03   -0.21182E+03 15848   0.371E+02    0.288E+01
DAV:   3    -0.336223032800E+03   -0.99720E+01   -0.25777E+02 15704   0.180E+02    0.199E+01
DAV:   4    -0.337060615128E+03   -0.83758E+00   -0.38967E+01 15528   0.667E+01    0.148E+01
DAV:   5    -0.337887007232E+03   -0.82639E+00   -0.44728E+00 15896   0.242E+01    0.126E+01
DAV:   6    -0.340133379625E+03   -0.22464E+01   -0.25935E+01 15560   0.282E+01    0.228E+01
DAV:   7    -0.337615692471E+03    0.25177E+01   -0.43445E+00 15648   0.144E+01    0.117E+01
DAV:   8    -0.337599208315E+03    0.16484E-01   -0.52888E-01 15984   0.618E+00    0.110E+01
DAV:   9    -0.337318019731E+03    0.28119E+00   -0.31235E+00 15520   0.520E+00    0.479E+00
DAV:  10    -0.337313291465E+03    0.47283E-02   -0.51950E-01 15568   0.743E+00    0.347E+00
DAV:  11    -0.337291661159E+03    0.21630E-01   -0.35858E-01 15072   0.113E+01    0.261E+00
DAV:  12    -0.337314953966E+03   -0.23293E-01   -0.28395E-01 15952   0.642E+00    0.225E+00
DAV:  13    -0.337312702280E+03    0.22517E-02   -0.83092E-02 15896   0.342E+00    0.179E+00
DAV:  14    -0.337307224579E+03    0.54777E-02   -0.51747E-02 14808   0.433E+00    0.118E+00
DAV:  15    -0.337306055655E+03    0.11689E-02   -0.51844E-02 15568   0.323E+00    0.994E-01
DAV:  16    -0.337304313441E+03    0.17422E-02   -0.13035E-02 15640   0.202E+00    0.908E-01
DAV:  17    -0.337301188725E+03    0.31247E-02   -0.74398E-03 15760   0.118E+00    0.826E-01
DAV:  18    -0.337297549917E+03    0.36388E-02   -0.47236E-03 15264   0.120E+00    0.693E-01
DAV:  19    -0.337295383475E+03    0.21664E-02   -0.44224E-03 15072   0.651E-01    0.608E-01
DAV:  20    -0.337294720319E+03    0.66316E-03   -0.81348E-04 15112   0.440E-01    0.564E-01
DAV:  21    -0.337293639632E+03    0.10807E-02   -0.17190E-03 14208   0.877E-01    0.425E-01
DAV:  22    -0.337292352523E+03    0.12871E-02   -0.29038E-03 15088   0.118E+00    0.280E-01
DAV:  23    -0.337291655207E+03    0.69732E-03   -0.21533E-03 15112   0.121E+00    0.159E-01
DAV:  24    -0.337291152344E+03    0.50286E-03   -0.14935E-03 15296   0.120E+00    0.800E-02
DAV:  25    -0.337290885912E+03    0.26643E-03   -0.89694E-04 13920   0.117E+00    0.576E-02
DAV:  26    -0.337290904257E+03   -0.18345E-04   -0.92673E-04 14464   0.773E-01    0.656E-02
DAV:  27    -0.337290964105E+03   -0.59848E-04   -0.74758E-04 13728   0.301E-01    0.722E-02
DAV:  28    -0.337290970777E+03   -0.66722E-05   -0.12437E-04 11584   0.120E-01    0.734E-02
DAV:  29    -0.337290957567E+03    0.13210E-04   -0.54294E-06  5912   0.611E-02    0.742E-02
DAV:  30    -0.337290946422E+03    0.11145E-04   -0.47387E-05  8288   0.951E-01    0.518E-02
DAV:  31    -0.337290962916E+03   -0.16494E-04   -0.11948E-04  9592   0.488E-01    0.481E-02
DAV:  32    -0.337291002236E+03   -0.39320E-04   -0.22696E-04 10320   0.252E-01    0.478E-02
DAV:  33    -0.337291024293E+03   -0.22057E-04   -0.14722E-04 10464   0.105E-01    0.453E-02
DAV:  34    -0.337291035613E+03   -0.11320E-04   -0.29010E-05  7192   0.632E-02    0.455E-02
DAV:  35    -0.337291031404E+03    0.42087E-05   -0.11709E-05  6264   0.406E-02
   1 F= -.33729103E+03 E0= -.33729103E+03  d E =-.308387E-19  mag=    19.9995

  FREE ENERGIE OF THE ION-ELECTRON SYSTEM (eV)
  ---------------------------------------------------
  free  energy   TOTEN  =      -337.29103140 eV

  energy  without entropy=     -337.29103140  energy(sigma->0) =     -337.29103140

 dipolmoment           0.000000      0.000000      0.100148 electrons x Angstroem

 POSITION                                       TOTAL-FORCE (eV/Angst)
 -----------------------------------------------------------------------------------
      3.80371      0.45238     14.86611         0.004450     -0.004181      0.016712
      4.37671      0.48646     15.92947        -0.005138     -0.000441     -0.017985
      3.38840      0.04205     25.92391        -0.582275     -0.415675      0.245602
      4.20176      0.50525     25.14365         0.333886      0.234530     -0.352965
      1.39978      0.28308      7.55970         0.016884      0.026565      0.093006
      7.00271      3.01900      6.70359         0.019246      0.019600     -0.051269
      4.86378      1.56232      8.93627         0.029897      0.049046      0.015612
      6.45840      3.76211      9.26385        -0.085585     -0.038932     -0.008142
      2.40562      1.60031      9.73732        -0.038679     -0.026614     -0.049836
      5.67612      1.39113     11.52855         0.043957      0.041814      0.031300
      7.17920      3.71843     11.91723        -0.003977     -0.061783      0.026310
      2.92027      1.18997     12.28084        -0.063797      0.031287      0.019382
      5.19501      2.99621     13.75639         0.020493     -0.084819     -0.066153
      0.96970      0.49960     14.07559        -0.000818      0.063050     -0.055558
      2.44684      2.83089     14.45893        -0.048056     -0.011039     -0.025375
      5.72146      2.85963     16.39438         0.043368     -0.031262      0.030906
      1.74610      0.53092     16.72546        -0.000005      0.052751      0.037145
      2.97186      3.02992     17.09023        -0.034159     -0.024506      0.030132
      5.28637      1.14848     18.55449         0.053953      0.038707      0.095258
      6.40035      3.68654     18.95070        -0.047432     -0.078199     -0.138968
      2.54838      1.42638     19.26663        -0.061819      0.022044     -0.001440
      5.80803      1.36662     21.29128        -0.000757      0.037478     -0.004974
      7.45767      3.60599     21.38937         0.054526     -0.013184     -0.016723
      3.06182      1.00724     21.86668         0.038546     -0.010993      0.025214
      5.58193      3.12649     23.41647         0.071213      0.010340      0.036914
      1.28352      0.65253     23.92096        -0.008355      0.146147     -0.148463
      2.85776      2.91080     23.90845        -0.053659     -0.049081     -0.088325
      3.71149      3.31304     26.60869         0.082261      0.038008     -0.103181
      3.99799      0.50962     10.60029        -0.010465     -0.013642     -0.008140
      4.08352      3.73966     15.41752        -0.009125      0.000162      0.010240
      4.18276      0.48139     20.21016         0.228183     -0.155540      0.089789
      4.46006      3.73731     25.01717        -0.094238      0.151958      0.152957
      1.17199      2.03950      8.26565         0.078784     -0.013567      0.087904
      1.32567      2.11333     13.00008         0.022332      0.022873     -0.116149
      1.38356      2.11985     17.83487         0.032620      0.060797      0.020589
      1.61164      2.10763     22.61629        -0.026261     -0.013699      0.188674
 -----------------------------------------------------------------------------------
    total drift:                               -0.003032      0.003587      0.175493

 magnetization (x)

# of ion       s       p       d       f       tot
--------------------------------------------------
    1        0.019   0.840   0.010   0.000   0.868
    2        0.019   0.837   0.010   0.000   0.865
    3       -0.012  -0.722  -0.007   0.000  -0.741
    4       -0.017  -0.789  -0.007   0.000  -0.813
    5        0.000   0.002   0.000   0.000   0.002
    6        0.000   0.003   0.000   0.000   0.004
    7        0.003   0.014   0.001   0.000   0.018
    8        0.004   0.016   0.002   0.000   0.022
    9        0.003   0.014   0.002   0.000   0.019
   10        0.004   0.016   0.002   0.000   0.022
   11        0.003   0.015   0.002   0.000   0.020
   12        0.003   0.018   0.002   0.000   0.023
   13        0.004   0.019   0.002   0.000   0.024
   14        0.003   0.018   0.002   0.000   0.023
   15        0.004   0.019   0.002   0.000   0.025
   16        0.004   0.020   0.002   0.000   0.025
   17        0.003   0.018   0.002   0.000   0.023
   18        0.004   0.019   0.002   0.000   0.024
   19        0.003   0.017   0.002   0.000   0.022
   20        0.004   0.016   0.002   0.000   0.022
   21        0.004   0.016   0.002   0.000   0.021
   22        0.004   0.014   0.002   0.000   0.019
   23        0.003   0.016   0.002   0.000   0.021
   24        0.004   0.019   0.002   0.000   0.025
   25        0.003   0.017   0.002   0.000   0.022
   26        0.004   0.017   0.002   0.000   0.023
   27        0.004   0.010   0.002   0.000   0.016
   28        0.002   0.055   0.003   0.000   0.060
   29        0.013   0.017   4.499   0.001   4.529
   30        0.013   0.017   4.503   0.001   4.534
   31        0.013   0.017   4.501   0.001   4.531
   32        0.031   0.018   4.248   0.000   4.297
   33        0.007   0.006   0.002   0.001   0.016
   34        0.015   0.012   0.004   0.001   0.031
   35        0.015   0.012   0.004   0.001   0.032
   36        0.018   0.012   0.004   0.001   0.035
--------------------------------------------------
tot          0.208   0.684  17.808   0.007  18.707
```

The slab's point 4:

```
       N       E                     dE             d eps       ncg     rms          rms(c)
DAV:   1    -0.136796221008E+03   -0.13680E+03   -0.86641E+03 12952   0.641E+02    0.349E+01
DAV:   2    -0.332843056418E+03   -0.19605E+03   -0.15702E+03 15936   0.321E+02    0.508E+01
DAV:   3    -0.331556651265E+03    0.12864E+01   -0.18676E+02 15736   0.162E+02    0.188E+01
DAV:   4    -0.336249071037E+03   -0.46924E+01   -0.24070E+01 15712   0.573E+01    0.147E+01
DAV:   5    -0.337342904950E+03   -0.10938E+01   -0.63661E+00 15728   0.310E+01    0.643E+00
DAV:   6    -0.337289588870E+03    0.53316E-01   -0.26042E+00 15848   0.194E+01    0.335E+00
DAV:   7    -0.337292505397E+03   -0.29165E-02   -0.53940E-01 15536   0.918E+00    0.251E+00
DAV:   8    -0.337297386946E+03   -0.48815E-02   -0.25280E-01 15848   0.697E+00    0.132E+00
DAV:   9    -0.337311442780E+03   -0.14056E-01   -0.13395E-01 15816   0.380E+00    0.820E-01
DAV:  10    -0.337307573813E+03    0.38690E-02   -0.27490E-02 15504   0.220E+00    0.606E-01
DAV:  11    -0.337296529777E+03    0.11044E-01   -0.83643E-03 15416   0.177E+00    0.401E-01
DAV:  12    -0.337283579813E+03    0.12950E-01   -0.55527E-03 15776   0.194E+00    0.290E-01
DAV:  13    -0.337271948033E+03    0.11632E-01   -0.57191E-03 15280   0.207E+00    0.211E-01
DAV:  14    -0.337267613791E+03    0.43342E-02   -0.57824E-03 15728   0.109E+00    0.204E-01
DAV:  15    -0.337259811941E+03    0.78018E-02   -0.13573E-03 14280   0.158E+00    0.173E-01
DAV:  16    -0.337250595902E+03    0.92160E-02   -0.27374E-03 15016   0.218E+00    0.139E-01
DAV:  17    -0.337244294515E+03    0.63014E-02   -0.44587E-03 15424   0.208E+00    0.109E-01
DAV:  18    -0.337238121600E+03    0.61729E-02   -0.41054E-03 15256   0.304E+00    0.746E-02
DAV:  19    -0.337236154591E+03    0.19670E-02   -0.85926E-03 15648   0.229E+00    0.523E-02
DAV:  20    -0.337236636526E+03   -0.48193E-03   -0.83468E-03 14272   0.107E+00    0.704E-02
DAV:  21    -0.337236816518E+03   -0.17999E-03   -0.20285E-03 14024   0.440E-01    0.879E-02
DAV:  22    -0.337236827916E+03   -0.11397E-04   -0.23815E-04 12232   0.145E-01    0.948E-02
DAV:  23    -0.337236800412E+03    0.27504E-04   -0.47682E-06  6008   0.158E-01    0.960E-02
DAV:  24    -0.337236907837E+03   -0.10742E-03   -0.29934E-05  7840   0.204E-01    0.105E-01
DAV:  25    -0.337236974898E+03   -0.67062E-04   -0.25564E-04 12112   0.195E-01    0.133E-01
DAV:  26    -0.337236963724E+03    0.11174E-04   -0.43868E-05  7624   0.906E-02    0.131E-01
DAV:  27    -0.337236770583E+03    0.19314E-03   -0.16202E-04 10440   0.641E-01    0.101E-01
DAV:  28    -0.337236810121E+03   -0.39538E-04   -0.79384E-04 14432   0.344E-01    0.956E-02
DAV:  29    -0.337236821432E+03   -0.11311E-04   -0.14006E-04 11224   0.143E-01    0.999E-02
DAV:  30    -0.337236844122E+03   -0.22690E-04   -0.38046E-06  5792   0.250E-01    0.941E-02
DAV:  31    -0.337236959201E+03   -0.11508E-03   -0.39495E-05  8584   0.589E-01    0.742E-02
DAV:  32    -0.337237006979E+03   -0.47778E-04   -0.94725E-05  9504   0.234E-01    0.712E-02
DAV:  33    -0.337237051479E+03   -0.44500E-04   -0.11236E-04  9712   0.879E-02    0.722E-02
DAV:  34    -0.337237064865E+03   -0.13387E-04   -0.17093E-05  6624   0.479E-02    0.715E-02
DAV:  35    -0.337237075219E+03   -0.10353E-04   -0.67163E-06  5768   0.426E-02
   1 F= -.33723708E+03 E0= -.33723708E+03  d E =-.802532E-51  mag=    19.9999

  FREE ENERGIE OF THE ION-ELECTRON SYSTEM (eV)
  ---------------------------------------------------
  free  energy   TOTEN  =      -337.23707522 eV

  energy  without entropy=     -337.23707522  energy(sigma->0) =     -337.23707522

 dipolmoment           0.000000      0.000000      0.104683 electrons x Angstroem
```

For each point the relaxation's driver returned the following. Its force is the largest on a free atom, after the crystal's are taken off.

| Point | Energy (eV) | Work added back (eV) | Largest force (eV/Å) | Surface energy (J/m²) | Expected further fall (J/m²) | Electronic cycles |
| --- | --- | --- | --- | --- | --- | --- |
| 1 | −337.0164 | −0.0032 | 1.535 | 1.0007 | 0.1604 | 6 |
| 2 | −337.2014 | 0.0027 | 0.599 | 0.9462 | 0.1454 | 22 |
| 3 | −337.2910 | −0.0055 | 0.756 | 0.9165 | 0.0711 | 35 |
| 4 | −337.2371 | 0.0034 | 0.520 | 0.9356 | 0.1337 | 35 |

At the lowest point, γ = (E_slab + W − N e_crystal)/2A = (−337.2910 + (−0.0055) − 36 × (−9.45310))/(2 × 26.35) = 0.05720 eV/Å², or 0.916 J/m². The later steps didn't lower it. PET-OMat gave 0.453. The largest force on a held atom is 0.29 eV/Å. The relaxation was stopped before it finished, and a further step is expected to gain 0.071 J/m², so this is an upper bound.

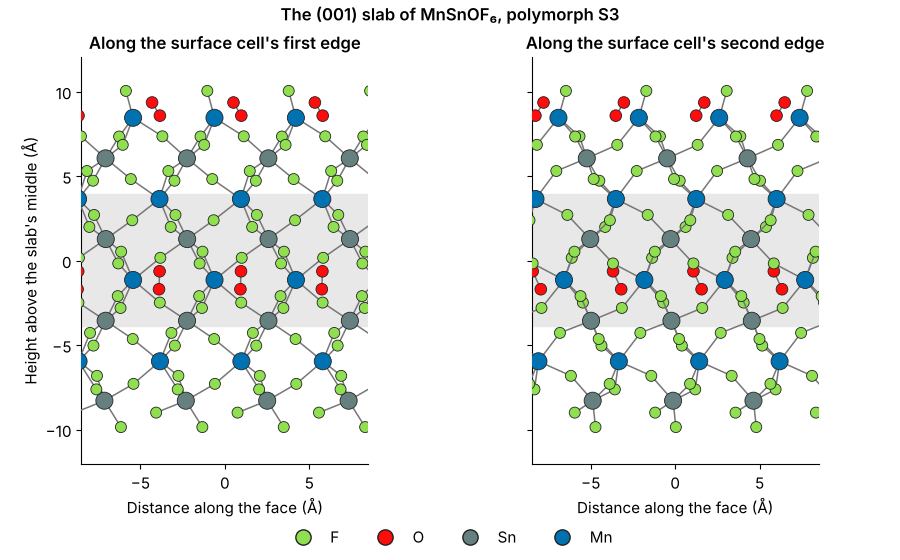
The (001) slab at its lowest point in DFT, seen edge on from two directions, with vacuum above and below. The grey band spans the atoms that were held where the crystal has them.

To test the thickness, the same cut is relaxed in PET-OMat with more repeats and a deeper skin of free atoms, in the cut's own symmetry. It returned:

| Atoms | Thickness (Å) | Energy (eV) | Crystal's energy per atom (eV) | γ (J/m²) |
| --- | --- | --- | --- | --- |
| 36 | 18.84 | −190.0472 | −5.320448 | 0.4526 |
| 54 | 28.43 | −286.1073 | −5.320448 | 0.3638 |
| 72 | 38.01 | −382.8860 | −5.320448 | 0.0566 |

The last repeat changes γ about as much as the one before, or more, so this test hasn't settled. The freed atoms may be relaxing as they would in the crystal, and not because of the face.

To test the mesh, the first point is run again on 5×5×1, with the crystal on 5×5×3. The crystal's energy and then the slab's:

```
  FREE ENERGIE OF THE ION-ELECTRON SYSTEM (eV)
  ---------------------------------------------------
  free  energy   TOTEN  =      -170.15565860 eV

  energy  without entropy=     -170.15565860  energy(sigma->0) =     -170.15565860

  FREE ENERGIE OF THE ION-ELECTRON SYSTEM (eV)
  ---------------------------------------------------
  free  energy   TOTEN  =      -336.56199101 eV

  energy  without entropy=     -336.56199101  energy(sigma->0) =     -336.56199101
```

With −0.0011 eV of work added back, they give 1.1394 J/m² against 1.0007, a change of +0.1387.

Once relaxed it has F outermost. The atom that moved most is F 28, by 2.32 Å. The atoms are numbered in the order of VASP's output. In the table x and y lie in the face and z is the height above the slab's middle, all in Å. The move is from the atom's place in the crystal, and a positive outward move is away from the middle. Neighbours are counted out to the bonds' cutoffs.

| Atom | x | y | z | Move | Outward | Neighbours in the crystal, as cut and relaxed |
| --- | --- | --- | --- | --- | --- | --- |
| O 1 | 3.804 | 0.452 | −1.694 | held |  | 1, 1, 1 |
| O 2 | 4.377 | 0.486 | −0.630 | held |  | 1, 1, 1 |
| O 3 | 3.388 | 0.042 | 9.364 | 1.641 | +1.472 | 1, 1, 1 |
| O 4 | 4.202 | 0.505 | 8.584 | 0.513 | −0.371 | 1, 1, 1 |
| F 5 | 1.400 | 0.283 | −9.000 | 0.512 | −0.420 | 2, 1, 1 |
| F 6 | 1.536 | 3.019 | −9.856 | 1.491 | +0.801 | 2, 1, 1 |
| F 7 | 4.864 | 1.562 | −7.624 | 0.487 | +0.033 | 2, 2, 2 |
| F 8 | 6.458 | 3.762 | −7.296 | 0.270 | +0.101 | 2, 2, 2 |
| F 9 | 2.406 | 1.600 | −6.823 | 0.192 | −0.056 | 2, 2, 2 |
| F 10 | 5.676 | 1.391 | −5.031 | 0.064 | +0.023 | 2, 2, 2 |
| F 11 | 7.179 | 3.718 | −4.643 | 0.059 | −0.005 | 2, 2, 2 |
| F 12 | 2.920 | 1.190 | −4.279 | 0.036 | −0.014 | 2, 2, 2 |
| F 13 | 5.195 | 2.996 | −2.804 | held |  | 2, 2, 2 |
| F 14 | 0.970 | 0.500 | −2.484 | held |  | 2, 2, 2 |
| F 15 | 2.447 | 2.831 | −2.101 | held |  | 2, 2, 2 |
| F 16 | 5.721 | 2.860 | −0.166 | held |  | 2, 2, 2 |
| F 17 | 1.746 | 0.531 | 0.166 | held |  | 2, 2, 2 |
| F 18 | 2.972 | 3.030 | 0.530 | held |  | 2, 2, 2 |
| F 19 | 5.286 | 1.148 | 1.995 | held |  | 2, 2, 2 |
| F 20 | 6.400 | 3.687 | 2.391 | held |  | 2, 2, 2 |
| F 21 | 2.548 | 1.426 | 2.707 | held |  | 2, 2, 2 |
| F 22 | 5.808 | 1.367 | 4.731 | 0.173 | +0.154 | 2, 2, 2 |
| F 23 | 7.458 | 3.606 | 4.829 | 0.155 | −0.108 | 2, 2, 2 |
| F 24 | 3.062 | 1.007 | 5.307 | 0.166 | +0.014 | 2, 2, 2 |
| F 25 | 5.582 | 3.126 | 6.857 | 0.253 | +0.075 | 2, 2, 2 |
| F 26 | 1.284 | 0.653 | 7.361 | 0.328 | +0.260 | 2, 2, 2 |
| F 27 | 2.858 | 2.911 | 7.349 | 0.279 | −0.136 | 2, 2, 2 |
| F 28 | 3.711 | 3.313 | 10.049 | 2.321 | +0.629 | 2, 1, 1 |
| Mn 29 | 3.998 | 0.510 | −5.960 | 0.043 | +0.024 | 6, 6, 6 |
| Mn 30 | 4.084 | 3.740 | −1.142 | held |  | 6, 6, 6 |
| Mn 31 | 4.183 | 0.481 | 3.650 | held |  | 6, 6, 6 |
| Mn 32 | 4.460 | 3.737 | 8.457 | 0.198 | +0.014 | 6, 4, 4 |
| Sn 33 | 1.172 | 2.039 | −8.294 | 0.083 | −0.016 | 6, 5, 5 |
| Sn 34 | 1.326 | 2.113 | −3.560 | held |  | 6, 6, 6 |
| Sn 35 | 1.384 | 2.120 | 1.275 | held |  | 6, 6, 6 |
| Sn 36 | 1.612 | 2.108 | 6.056 | 0.112 | +0.031 | 6, 6, 6 |

These are the cut slab's bonds that have an atom within 2 Å of the outermost ones, with the same pairs of atoms after relaxing.

| Bond | Count | Mean and range as cut (Å) | Relaxed (Å) |
| --- | --- | --- | --- |
| Mn–F | 4 | 2.111 (2.10 to 2.13) | 2.019 (1.81 to 2.12) |
| O–O | 1 | 1.208 (1.21) | 1.219 (1.22) |
| Sn–F | 5 | 1.974 (1.97 to 1.98) | 1.942 (1.88 to 2.00) |

The surface stress f is the face's pull on the crystal along it. VASP printed these stresses for the slab's lowest point and then for the crystal, where a negative one is tension. x and y are those of the coordinates above, in which the surface cell's edges are (5.467, 0.000) and (2.723, 4.820) Å.

```
  Direction    XX          YY          ZZ          XY          YZ          ZX
  in kB      -3.07518    -8.18204    -5.38741    -0.82327    -0.33009    -3.37757

  Direction    XX          YY          ZZ          XY          YZ          ZX
  in kB      -4.89068    -4.96680    -4.16564    -0.01000     0.01675     0.21055
```

With the slab's cell of 872.8 Å³, and the 505.2 Å³ that its atoms fill in the crystal, f = −0.01 (σ_slab V_slab − σ_crystal V_crystal)/2A in N/m. So f_xx = −0.01 × (−3.075 × 872.8 − (−4.891) × 505.2)/(2 × 26.35) = 0.04 N/m, and likewise f_yy = 0.88 and f_xy = 0.14. Its principal values are 0.02 and 0.90 N/m. A positive value means that the face would shrink, and each is the mean of the slab's two sides.

At point 2, one step from the lowest, the slab's stress was:

```
  Direction    XX          YY          ZZ          XY          YZ          ZX
  in kB      -5.98280    -8.78168    -4.91045    -0.21288    -0.29118    -0.31520
```

That step changes a principal value by at most 0.50 N/m.

At the starting geometry the slab's stress on the usual mesh, and then the slab's and the crystal's on the finer mesh, were:

```
  Direction    XX          YY          ZZ          XY          YZ          ZX
  in kB     -12.65510   -17.31785   -17.63152    -1.85738     1.84874     1.67404

  Direction    XX          YY          ZZ          XY          YZ          ZX
  in kB     -13.03422   -17.64868   -18.15288    -1.85236     1.75628     1.42480

  Direction    XX          YY          ZZ          XY          YZ          ZX
  in kB      -4.77231    -4.83525    -4.06229    -0.01109     0.01411     0.18131
```

There f_xx, f_yy and f_xy are 1.63, 2.39 and 0.31 N/m on the usual mesh, and 1.70, 2.46 and 0.31 on the finer. The largest change of a principal value is 0.07 N/m.

The error bar of this face's principal stresses, in N/m, is 0.500 for the last step and 0.074 for the mesh, which combine as √(0.500² + 0.074²) = 0.505. It leaves out the thickness and the held atoms.

### What the slabs give

| Face | DFT (J/m²) | PET-OMat (J/m²) | Ratio | 2γ in DFT (meV/Å²) |
| --- | --- | --- | --- | --- |
| (110) | 0.497 | 0.214 | 2.32 | 62.1 |
| (100) | 0.498 | 0.216 | 2.30 | 62.2 |
| (001) | 0.916 | 0.453 | 2.02 | 114.4 |

The errors of (110) in J/m² are 0.095 for further relaxation, 0.094 for the thickness and 0.139 for the mesh, which combine as √(0.095² + 0.094² + 0.139²) = 0.193. The errors of (100) in J/m² are 0.089 for further relaxation, 0.097 for the thickness and 0.139 for the mesh, which combine as √(0.089² + 0.097² + 0.139²) = 0.191. The errors of (001) in J/m² are 0.071 for further relaxation, 0.396 for the thickness and 0.139 for the mesh, which combine as √(0.071² + 0.396² + 0.139²) = 0.426. The mesh's was found on (001), and is taken for every face. The error bars cover further relaxation, the thickness and the mesh. They don't cover any difference between the slab's and the crystal's filling of the orbitals or the functional's own error.

The least work that parts the crystal along (110) is that of making two faces, 2γ = 0.995 J/m², or less once the slab is fully relaxed.

### Result

Of the 3 faces calculated in r²SCAN+rVV10+U, the lowest is (110) at 0.50 ± 0.19 J/m², with O outermost on top and F below. Its cut breaks 4 Mn–F bonds in each surface cell. Making two such faces takes at most 2γ = 0.99 J/m², or 62 meV/Å². Next come (100) at 0.50 ± 0.19 and (001) at 0.92 ± 0.43 J/m². Within the error bars (110) ties with (100) and (001). PET-OMat gives 0.21, 0.22 and 0.45 for these. The error bars cover further relaxation, the thickness and the mesh. They don't cover any difference between the slab's and the crystal's filling of the orbitals or the functional's own error. In PET-OMat the 12 faces run from 0.21 to 0.46 J/m².

By PET-OMat's energies the equilibrium crystal has the most area on (110) (32% of its area), (100) (31%) and (001) (18%), with a mean of 0.28 J/m².

### Limits

The faces are clean, in vacuum and at 0 K, and have the crystal's own composition. A rearrangement that one shake missed, a reconstruction in a larger cell, another termination or adsorbed molecules could lower them. The relaxation of (110) ended with forces of up to 0.93 eV/Å. Its next step was expected to gain 0.095 J/m², and later ones could gain more. The relaxation of (100) ended with forces of up to 0.39 eV/Å. Its next step was expected to gain 0.089 J/m², and later ones could gain more. The relaxation of (001) ended with forces of up to 0.76 eV/Å. Its next step was expected to gain 0.071 J/m², and later ones could gain more. The two sides of (110) differ, so its energy is their mean. The two sides of (100) differ, so its energy is their mean. The two sides of (001) differ, so its energy is their mean. In the (110) slab 2 moments ended over 0.7 μB from the crystal's. In the (100) slab 2 moments ended over 0.7 μB from the crystal's. In the (001) slab 2 moments ended over 0.7 μB from the crystal's. In PET-OMat an atom moves over 2 Å on (1 −1 0), (1 1 −1) and (120), which may be a reaction. DFT didn't check that, and the ranking depends on it. In PET-OMat the crystal itself gains by a distortion that fits the cell of (110), (100), (010), (0 1 −1), (011), (1 0 −1), (1 −1 0), (1 1 −1), (120), (101), (001) and (111), enough to make over a tenth of those energies. PET-OMat's γ is far from DFT's, so its ranking, its choice of cuts and the shape are unreliable, and no error bar covers that. PET-OMat's test of the thickness didn't settle on (001), so that part of its error bar is unsure.

## Band edges against the vacuum of MnSnOF₆, polymorph S3

### Set-up

The slabs are cut from polymorph S3, as DFT relaxed it. All the spins start parallel. No other order or filling of the orbitals was tried in the slabs. U is 1.7 eV on Mn, as calculated for this crystal. The crystal's cell and atoms were relaxed without U, and are kept. The slabs are those of the surface energies, with the same indices.

A crystal's levels have no zero of their own, so a slab ties them to the vacuum. A thin slab's own levels are moved by its faces and by confinement, so the crystal's edges are carried into it instead, by the potential at the cores of the atoms in its middle. The ionisation energy runs from the valence top to the vacuum, and the electron affinity from the conduction bottom. Both depend on the face, through its dipole.

### The crystal

In r²SCAN+rVV10+U on a 5×5×3 mesh, VASP printed the potential at each atom's core, and the levels at the k-points of the two edges:

```
 average (electrostatic) potential at core
       1-125.4807       2-125.4828       3-120.8256       4-120.8448       5-120.8431
       6-120.7719       7-120.8413       8-120.7809       9-120.8098      10-120.7844
      11-120.8484      12-120.8274      13-120.7707      14-120.8090      15 -96.2724
      16 -96.2054      17 -84.8279      18 -84.8251

 spin component 1
 k-point     1 :       0.0000    0.0000    0.0000
  band No.  band energies     occupation 
     81       0.2131      1.00000
     82       0.5245      1.00000
     83       0.5294      1.00000
     84       3.5392      0.00000
     85       4.9848      0.00000
     86       7.0013      0.00000

 spin component 2
 k-point     3 :       0.4000    0.0000    0.0000
  band No.  band energies     occupation 
     69      -2.4191      1.00000
     70      -2.3614      1.00000
     71      -2.2254      1.00000
     72       3.0302      0.00000
     73       3.1732      0.00000
     74       4.8941      0.00000
```

The highest filled level is 0.529 eV and the lowest empty one 3.030, on the crystal's own zero. The gap on this mesh is 2.501 eV.

### The (110) face

The slab has 54 atoms in 3 repeats of the crystal, and as cut is 13.2 Å thick. No thicker one was run in DFT.

This is VASP's electrostatic energy of an electron, averaged over planes, on the slab's own zero. Each pair is a height above the slab's middle in Å and the energy in eV.

```
−13.24 4.439; −12.74 4.438; −12.24 4.438; −11.74 4.437; −11.24 4.435; −10.74 4.433; −10.24 4.431; −9.74 4.428; −9.24 4.425; −8.74 4.421; −8.24 4.412; −7.74 4.366; −7.24 4.034; −6.74 2.109; −6.24 −0.480; −5.74 −6.292; −5.24 −7.070; −4.74 −5.882; −4.24 −4.978; −3.74 −6.244; −3.24 −5.349; −2.74 −1.790; −2.24 0.485; −1.74 −1.552; −1.24 −3.854; −0.74 −5.109; −0.24 −5.634; 0.26 −5.810; 0.76 −5.075; 1.26 −6.251; 1.76 −4.387; 2.26 0.039; 2.76 −0.647; 3.26 −2.782; 3.76 −6.636; 4.26 −7.023; 4.76 −6.290; 5.26 −5.782; 5.76 −5.693; 6.26 −2.767; 6.76 0.563; 7.26 1.959; 7.76 3.668; 8.26 3.918; 8.76 3.948; 9.26 3.949; 9.76 3.947; 10.26 3.944; 10.76 3.943; 11.26 3.942; 11.76 3.941; 12.26 3.941; 12.76 3.941; 13.26 3.941
```

The vacuum level, read 1.5 Å from the cell's edge, is 4.438 eV below the slab and 3.941 above it. It changes by 0.002 eV over the next 0.7 Å inward.

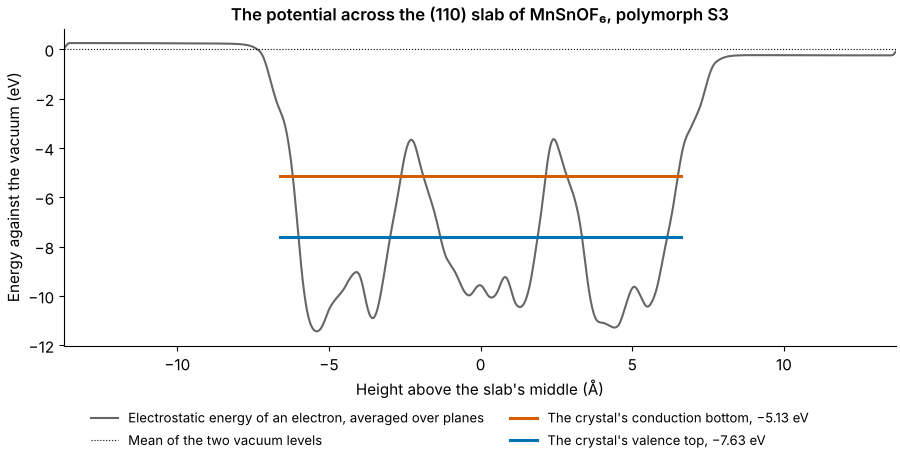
The potential across the (110) slab in r²SCAN+rVV10+U, with the crystal's band edges placed on it. The step at the cell's edge is the dipole correction.

VASP printed the potential at each atom's core, and the levels at the k-points of the slab's highest filled one and its lowest empty one:

```
 average (electrostatic) potential at core
       1-130.3632       2-130.1112       3-129.6245       4-129.6144       5-128.5821
       6-128.5666       7-123.0844       8-123.3861       9-124.8932      10-124.9104
      11-124.7055      12-124.7745      13-124.4608      14-124.4425      15-124.6123
      16-124.5079      17-124.5623      18-124.3720      19-124.6453      20-124.5854
      21-124.7860      22-124.7231      23-124.8722      24-124.8178      25-124.6912
      26-124.7831      27-124.7373      28-124.7385      29-124.7685      30-124.7417
      31-125.0130      32-124.7286      33-124.8264      34-124.4791      35-125.2177
      36-124.6318      37-124.9457      38-125.3154      39-124.7422      40-124.9835
      41-123.6282      42-124.8253      43-101.1509      44 -99.9102      45-100.4857
      46-100.1569      47-100.4632      48-100.7917      49 -88.3342      50 -88.4578
      51 -88.7796      52 -88.7428      53 -89.2313      54 -88.5837

 spin component 1
 k-point     1 :       0.0000    0.0000    0.0000
  band No.  band energies     occupation 
    245      -3.3521      1.00000
    246      -3.2355      1.00000
    247      -3.1428      1.00000
    248      -1.8152      0.00000
    249      -1.7727      0.00000
    250      -0.4290      0.00000

 spin component 1
 k-point     3 :       0.0000    0.5000    0.0000
  band No.  band energies     occupation 
    245      -3.3074      1.00000
    246      -3.2353      1.00000
    247      -3.2111      1.00000
    248      -1.8163      0.00000
    249      -1.7740      0.00000
    250      -0.1193      0.00000
```

The potential at each atom's core, in eV, is compared with that at the same site of the crystal. The atoms marked as inner give the shift between the two zeros, and the others show how far the face's influence reaches.

| Atom | Height (Å) | In the slab | In the crystal | Shift | Inner |
| --- | --- | --- | --- | --- | --- |
| F 7 | −6.66 | −123.084 | −120.809 | −2.275 |  |
| F 8 | −5.99 | −123.386 | −120.827 | −2.559 |  |
| F 9 | −5.89 | −124.893 | −120.784 | −4.109 |  |
| Mn 43 | −5.64 | −101.151 | −96.272 | −4.878 |  |
| F 10 | −5.63 | −124.910 | −120.771 | −4.140 |  |
| F 11 | −5.53 | −124.706 | −120.845 | −3.861 |  |
| F 12 | −5.17 | −124.775 | −120.781 | −3.994 |  |
| Sn 49 | −4.85 | −88.334 | −84.825 | −3.509 |  |
| Sn 50 | −4.72 | −88.458 | −84.828 | −3.630 |  |
| F 13 | −4.40 | −124.461 | −120.841 | −3.620 |  |
| F 14 | −3.93 | −124.442 | −120.826 | −3.617 |  |
| F 15 | −3.79 | −124.612 | −120.810 | −3.803 |  |
| O 1 | −3.57 | −130.363 | −125.483 | −4.880 |  |
| F 16 | −3.46 | −124.508 | −120.843 | −3.665 |  |
| F 17 | −3.42 | −124.562 | −120.848 | −3.714 |  |
| Mn 44 | −3.18 | −99.910 | −96.205 | −3.705 |  |
| F 18 | −3.06 | −124.372 | −120.772 | −3.600 |  |
| O 2 | −2.72 | −130.111 | −125.481 | −4.630 |  |
| F 19 | −1.85 | −124.645 | −120.809 | −3.836 | yes |
| Mn 45 | −1.56 | −100.486 | −96.272 | −4.213 | yes |
| F 20 | −1.28 | −124.585 | −120.827 | −3.758 | yes |
| F 21 | −1.09 | −124.786 | −120.784 | −4.002 | yes |
| F 22 | −0.93 | −124.723 | −120.771 | −3.952 | yes |
| F 23 | −0.59 | −124.872 | −120.845 | −4.027 | yes |
| F 24 | −0.45 | −124.818 | −120.781 | −4.037 | yes |
| Sn 51 | 0.00 | −88.780 | −84.825 | −3.954 | yes |
| Sn 52 | 0.03 | −88.743 | −84.828 | −3.915 | yes |
| F 25 | 0.37 | −124.691 | −120.841 | −3.850 | yes |
| F 26 | 0.65 | −124.783 | −120.826 | −3.958 | yes |
| F 27 | 0.94 | −124.737 | −120.810 | −3.928 | yes |
| F 28 | 1.22 | −124.739 | −120.843 | −3.895 | yes |
| O 3 | 1.33 | −129.625 | −125.483 | −4.142 | yes |
| F 29 | 1.34 | −124.769 | −120.848 | −3.920 | yes |
| Mn 46 | 1.59 | −100.157 | −96.205 | −3.951 | yes |
| O 4 | 1.83 | −129.614 | −125.481 | −4.134 | yes |
| F 30 | 1.85 | −124.742 | −120.772 | −3.970 | yes |
| F 31 | 2.82 | −125.013 | −120.809 | −4.204 |  |
| Mn 47 | 3.23 | −100.463 | −96.272 | −4.191 |  |
| F 32 | 3.48 | −124.729 | −120.827 | −3.901 |  |
| F 33 | 3.66 | −124.826 | −120.784 | −4.042 |  |
| F 37 | 3.84 | −124.946 | −120.841 | −4.104 |  |
| F 34 | 3.86 | −124.479 | −120.771 | −3.708 |  |
| F 35 | 4.21 | −125.218 | −120.845 | −4.373 |  |
| F 36 | 4.51 | −124.632 | −120.781 | −3.851 |  |
| Sn 53 | 4.55 | −89.231 | −84.825 | −4.406 |  |
| Sn 54 | 4.83 | −88.584 | −84.828 | −3.756 |  |
| Mn 48 | 5.50 | −100.792 | −96.205 | −4.586 |  |
| F 38 | 5.52 | −125.315 | −120.826 | −4.490 |  |
| F 39 | 5.62 | −124.742 | −120.810 | −3.932 |  |
| F 40 | 5.86 | −124.984 | −120.843 | −4.140 |  |
| F 42 | 6.16 | −124.825 | −120.772 | −4.053 |  |
| F 41 | 6.20 | −123.628 | −120.848 | −2.780 |  |
| O 5 | 6.55 | −128.582 | −125.483 | −3.099 |  |
| O 6 | 7.11 | −128.567 | −125.481 | −3.086 |  |

The 18 inner atoms' mean shift is −3.969 eV, with a scatter of 0.108 about a slope that, if it went on, would drop 0.08 eV from the middle to a side.

So the crystal's valence top lies at 0.529 + (−3.969) = −3.440 eV on the slab's zero. The ionisation energy is 4.189 − (−3.440) = 7.630 eV, as the mean of 7.88 below and 7.38 above. The electron affinity is that less the gap, 7.630 − 2.501 = 5.129 eV.

At each point of the relaxation the driver returned the mean vacuum level and the held cores' mean potential, in eV.

| Point | Vacuum | Cores | Difference |
| --- | --- | --- | --- |
| 1 | 4.326 | −118.788 | 123.114 |
| 2 | 4.198 | −118.586 | 122.784 |
| 3 | 4.227 | −118.609 | 122.836 |
| 4 | 4.189 | −118.572 | 122.761 |
| 5 | 4.219 | −118.619 | 122.838 |
| 6 | 4.188 | −118.572 | 122.760 |
| 7 | 4.211 | −118.588 | 122.799 |

For both energies the error in eV is 0.108 for the inner cores' scatter, 0.080 for the field inside, 0.075 for the last step of the relaxation and 0.001 for the mesh, which combine as √(0.108² + 0.080² + 0.075² + 0.001²) = 0.154, with the mesh's taken from (001). The slab's highest filled level lies 0.30 eV above the crystal's valence top. Within the atoms' spheres it is 74% Mn d, 23% F p and 2% Sn d, with 35% on the 35% of the atoms that lie within 2.5 Å of the outermost. The slab's lowest empty level lies 0.88 eV below the crystal's conduction bottom. Within the atoms' spheres it is 89% O p, 6% Mn d and 3% F p, with 4% on the 35% of the atoms that lie within 2.5 Å of the outermost.

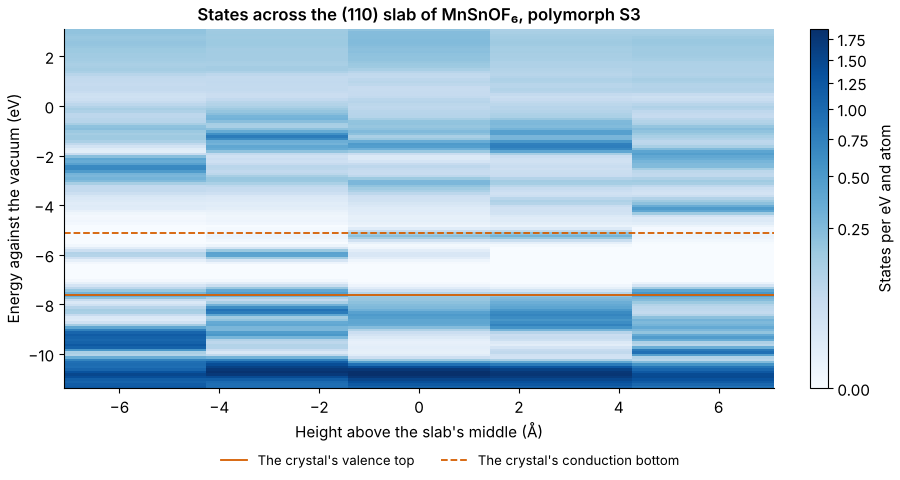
The density of states in slices across the (110) slab in r²SCAN+rVV10+U, counting only what lies within the atoms' spheres, with each atom shared between its two nearest slices. It comes from a 3×2×1 mesh with each level broadened by a Gaussian of 0.1 eV, so edges are blurred and a wide band can show false dips. The colour scale is stretched at its low end, so that faint states show.

These are the states per eV and atom near the edges, by slices of height in Å. Energies are in eV from the crystal's valence top.

| Energy | −7.1 to −4.3 | −4.3 to −1.4 | −1.4 to 1.4 | 1.4 to 4.3 | 4.3 to 7.1 |
| --- | --- | --- | --- | --- | --- |
| −2.30 | 0.126 | 0.018 | 0.004 | 0.069 | 0.920 |
| −2.10 | 1.094 | 0.098 | 0.006 | 0.025 | 0.336 |
| −1.90 | 1.096 | 0.077 | 0.004 | 0.013 | 0.119 |
| −1.70 | 1.095 | 0.285 | 0.014 | 0.056 | 0.485 |
| −1.50 | 1.060 | 0.470 | 0.046 | 0.090 | 0.194 |
| −1.30 | 0.396 | 0.272 | 0.237 | 0.569 | 0.364 |
| −1.10 | 0.037 | 0.364 | 0.399 | 0.617 | 0.259 |
| −0.90 | 0.016 | 0.152 | 0.455 | 0.634 | 0.213 |
| −0.70 | 0.124 | 0.798 | 0.436 | 0.641 | 0.064 |
| −0.50 | 0.091 | 0.615 | 0.256 | 0.407 | 0.080 |
| −0.30 | 0.016 | 0.128 | 0.210 | 0.328 | 0.166 |
| −0.10 | 0.199 | 0.119 | 0.179 | 0.250 | 0.280 |
| 0.10 | 0.293 | 0.461 | 0.096 | 0.095 | 0.535 |
| 0.30 | 0.079 | 0.176 | 0.008 | 0.004 | 0.149 |
| 0.50 | 0.004 | 0.007 | 0.000 | 0.000 | 0.002 |
| 0.70 | 0.000 | 0.000 | 0.000 | 0.000 | 0.000 |
| 0.90 | 0.000 | 0.000 | 0.000 | 0.000 | 0.000 |
| 1.10 | 0.000 | 0.000 | 0.000 | 0.000 | 0.000 |
| 1.30 | 0.000 | 0.001 | 0.000 | 0.000 | 0.000 |
| 1.50 | 0.034 | 0.155 | 0.007 | 0.000 | 0.000 |
| 1.70 | 0.103 | 0.426 | 0.018 | 0.000 | 0.000 |
| 1.90 | 0.007 | 0.027 | 0.001 | 0.000 | 0.000 |
| 2.10 | 0.000 | 0.000 | 0.004 | 0.005 | 0.000 |
| 2.30 | 0.000 | 0.001 | 0.131 | 0.179 | 0.001 |
| 2.50 | 0.000 | 0.002 | 0.158 | 0.216 | 0.001 |
| 2.70 | 0.000 | 0.000 | 0.008 | 0.012 | 0.000 |
| 2.90 | 0.000 | 0.001 | 0.003 | 0.006 | 0.008 |
| 3.10 | 0.000 | 0.001 | 0.004 | 0.010 | 0.013 |
| 3.30 | 0.001 | 0.001 | 0.007 | 0.029 | 0.157 |
| 3.50 | 0.009 | 0.006 | 0.011 | 0.035 | 0.492 |
| 3.70 | 0.009 | 0.008 | 0.021 | 0.095 | 0.213 |
| 3.90 | 0.016 | 0.014 | 0.034 | 0.083 | 0.103 |
| 4.10 | 0.044 | 0.037 | 0.078 | 0.034 | 0.028 |
| 4.30 | 0.063 | 0.060 | 0.150 | 0.056 | 0.043 |
| 4.50 | 0.132 | 0.121 | 0.268 | 0.136 | 0.131 |
| 4.70 | 0.297 | 0.176 | 0.166 | 0.098 | 0.110 |
| 4.90 | 0.295 | 0.081 | 0.053 | 0.049 | 0.070 |

### The (100) face

The slab has 54 atoms in 3 repeats of the crystal, and as cut is 13.2 Å thick. No thicker one was run in DFT.

This is VASP's electrostatic energy of an electron, averaged over planes, on the slab's own zero. Each pair is a height above the slab's middle in Å and the energy in eV.

```
−13.24 3.909; −12.74 3.909; −12.24 3.909; −11.74 3.909; −11.24 3.910; −10.74 3.910; −10.24 3.910; −9.74 3.911; −9.24 3.910; −8.74 3.906; −8.24 3.872; −7.74 3.622; −7.24 1.889; −6.74 0.172; −6.24 −3.095; −5.74 −5.425; −5.24 −6.029; −4.74 −6.258; −4.24 −7.273; −3.74 −6.255; −3.24 −2.731; −2.74 −0.497; −2.24 −0.004; −1.74 −4.664; −1.24 −6.109; −0.74 −5.123; −0.24 −5.699; 0.26 −5.553; 0.76 −5.139; 1.26 −3.605; 1.76 −1.435; 2.26 0.772; 2.76 −1.920; 3.26 −5.685; 3.76 −6.095; 4.26 −5.279; 4.76 −5.475; 5.26 −7.589; 5.76 −5.900; 6.26 −0.201; 6.76 2.190; 7.26 4.080; 7.76 4.381; 8.26 4.421; 8.76 4.428; 9.26 4.429; 9.76 4.430; 10.26 4.430; 10.76 4.431; 11.26 4.431; 11.76 4.431; 12.26 4.432; 12.76 4.432; 13.26 4.432
```

The vacuum level, read 1.5 Å from the cell's edge, is 3.909 eV below the slab and 4.432 above it. It changes by 0.001 eV over the next 0.7 Å inward.

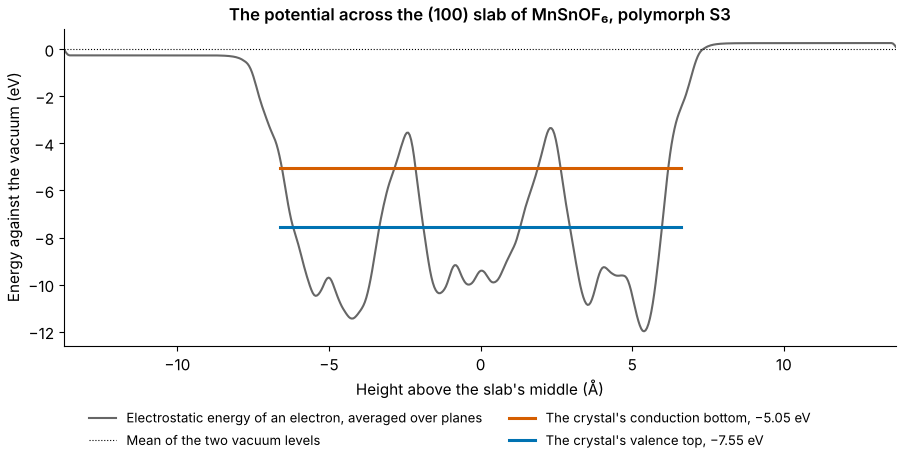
The potential across the (100) slab in r²SCAN+rVV10+U, with the crystal's band edges placed on it. The step at the cell's edge is the dipole correction.

VASP printed the potential at each atom's core, and the levels at the k-points of the slab's highest filled one and its lowest empty one:

```
 average (electrostatic) potential at core
       1-128.5924       2-128.5939       3-129.5379       4-129.5448       5-130.0628
       6-130.3497       7-124.8774       8-123.6422       9-124.9697      10-124.7214
      11-125.3039      12-124.9358      13-124.6771      14-125.1902      15-124.4748
      16-124.7300      17-124.6909      18-124.9770      19-124.6678      20-124.7259
      21-124.6864      22-124.6735      23-124.7305      24-124.6284      25-124.7627
      26-124.8303      27-124.6957      28-124.6907      29-124.5224      30-124.6009
      31-124.3555      32-124.5218      33-124.5190      34-124.5552      35-124.4549
      36-124.4217      37-124.7262      38-124.7627      39-124.8975      40-124.8661
      41-123.3251      42-123.0844      43-100.8050      44-100.4091      45-100.0940
      46-100.3380      47 -99.8661      48-101.0899      49 -88.5606      50 -89.2168
      51 -88.6829      52 -88.7248      53 -88.4244      54 -88.3141

 spin component 1
 k-point     1 :       0.0000    0.0000    0.0000
  band No.  band energies     occupation 
    245      -3.3162      1.00000
    246      -3.2407      1.00000
    247      -3.0735      1.00000
    248      -1.6688      0.00000
    249      -1.5702      0.00000
    250      -0.4037      0.00000

 spin component 1
 k-point     4 :       0.3333    0.5000    0.0000
  band No.  band energies     occupation 
    245      -3.3429      1.00000
    246      -3.2806      1.00000
    247      -3.2393      1.00000
    248      -1.6745      0.00000
    249      -1.5987      0.00000
    250       0.4840      0.00000
```

The potential at each atom's core, in eV, is compared with that at the same site of the crystal. The atoms marked as inner give the shift between the two zeros, and the others show how far the face's influence reaches.

| Atom | Height (Å) | In the slab | In the crystal | Shift | Inner |
| --- | --- | --- | --- | --- | --- |
| O 1 | −7.08 | −128.592 | −125.483 | −3.110 |  |
| O 2 | −6.57 | −128.594 | −125.481 | −3.113 |  |
| F 8 | −6.23 | −123.642 | −120.845 | −2.797 |  |
| F 7 | −6.17 | −124.877 | −120.771 | −4.107 |  |
| F 9 | −5.90 | −124.970 | −120.841 | −4.128 |  |
| Mn 43 | −5.54 | −100.805 | −96.205 | −4.600 |  |
| F 10 | −5.51 | −124.721 | −120.809 | −3.912 |  |
| F 11 | −5.51 | −125.304 | −120.827 | −4.477 |  |
| Sn 49 | −4.84 | −88.561 | −84.825 | −3.735 |  |
| Sn 50 | −4.54 | −89.217 | −84.828 | −4.389 |  |
| F 13 | −4.50 | −124.677 | −120.784 | −3.893 |  |
| F 14 | −4.15 | −125.190 | −120.848 | −4.342 |  |
| F 15 | −3.96 | −124.475 | −120.772 | −3.703 |  |
| F 12 | −3.86 | −124.936 | −120.843 | −4.093 |  |
| F 16 | −3.61 | −124.730 | −120.781 | −3.949 |  |
| F 17 | −3.46 | −124.691 | −120.826 | −3.865 |  |
| Mn 44 | −3.24 | −100.409 | −96.272 | −4.137 |  |
| F 18 | −2.82 | −124.977 | −120.810 | −4.167 |  |
| F 19 | −1.84 | −124.668 | −120.771 | −3.897 | yes |
| O 3 | −1.82 | −129.538 | −125.483 | −4.055 | yes |
| Mn 45 | −1.59 | −100.094 | −96.205 | −3.889 | yes |
| F 20 | −1.36 | −124.726 | −120.845 | −3.881 | yes |
| O 4 | −1.35 | −129.545 | −125.481 | −4.064 | yes |
| F 21 | −1.21 | −124.686 | −120.841 | −3.845 | yes |
| F 22 | −0.93 | −124.674 | −120.809 | −3.865 | yes |
| F 23 | −0.65 | −124.731 | −120.827 | −3.903 | yes |
| F 24 | −0.38 | −124.628 | −120.843 | −3.785 | yes |
| Sn 51 | −0.03 | −88.683 | −84.825 | −3.858 | yes |
| Sn 52 | 0.00 | −88.725 | −84.828 | −3.897 | yes |
| F 25 | 0.46 | −124.763 | −120.784 | −3.978 | yes |
| F 26 | 0.60 | −124.830 | −120.848 | −3.982 | yes |
| F 27 | 0.91 | −124.696 | −120.772 | −3.924 | yes |
| F 28 | 1.08 | −124.691 | −120.781 | −3.910 | yes |
| F 29 | 1.30 | −124.522 | −120.826 | −3.697 | yes |
| Mn 46 | 1.56 | −100.338 | −96.272 | −4.066 | yes |
| F 30 | 1.84 | −124.601 | −120.810 | −3.791 | yes |
| O 5 | 2.80 | −130.063 | −125.483 | −4.580 |  |
| F 31 | 3.05 | −124.356 | −120.771 | −3.585 |  |
| Mn 47 | 3.19 | −99.866 | −96.205 | −3.661 |  |
| F 32 | 3.40 | −124.522 | −120.845 | −3.677 |  |
| F 33 | 3.51 | −124.519 | −120.841 | −3.678 |  |
| O 6 | 3.55 | −130.350 | −125.481 | −4.869 |  |
| F 34 | 3.75 | −124.555 | −120.809 | −3.746 |  |
| F 35 | 4.00 | −124.455 | −120.827 | −3.627 |  |
| F 36 | 4.33 | −124.422 | −120.843 | −3.579 |  |
| Sn 53 | 4.72 | −88.424 | −84.825 | −3.599 |  |
| Sn 54 | 4.86 | −88.314 | −84.828 | −3.486 |  |
| F 37 | 5.29 | −124.726 | −120.784 | −3.942 |  |
| F 38 | 5.41 | −124.763 | −120.848 | −3.914 |  |
| Mn 48 | 5.63 | −101.090 | −96.272 | −4.817 |  |
| F 39 | 5.63 | −124.897 | −120.772 | −4.126 |  |
| F 40 | 5.84 | −124.866 | −120.781 | −4.085 |  |
| F 41 | 6.04 | −123.325 | −120.826 | −2.500 |  |
| F 42 | 6.66 | −123.084 | −120.810 | −2.275 |  |

The 18 inner atoms' mean shift is −3.905 eV, with a scatter of 0.094 about a slope that, if it went on, would drop 0.10 eV from the middle to a side.

So the crystal's valence top lies at 0.529 + (−3.905) = −3.376 eV on the slab's zero. The ionisation energy is 4.171 − (−3.376) = 7.546 eV, as the mean of 7.29 below and 7.81 above. The electron affinity is that less the gap, 7.546 − 2.501 = 5.046 eV.

At each point of the relaxation the driver returned the mean vacuum level and the held cores' mean potential, in eV.

| Point | Vacuum | Cores | Difference |
| --- | --- | --- | --- |
| 1 | 4.321 | −118.774 | 123.095 |
| 2 | 4.180 | −118.544 | 122.724 |
| 3 | 4.266 | −118.675 | 122.941 |
| 4 | 4.170 | −118.508 | 122.678 |
| 5 | 4.265 | −118.644 | 122.909 |

For both energies the error in eV is 0.094 for the inner cores' scatter, 0.101 for the field inside, 0.263 for the last step of the relaxation and 0.001 for the mesh, which combine as √(0.094² + 0.101² + 0.263² + 0.001²) = 0.297, with the mesh's taken from (001). The slab's highest filled level lies 0.30 eV above the crystal's valence top. Within the atoms' spheres it is 74% Mn d, 22% F p and 2% Sn d, with 34% on the 35% of the atoms that lie within 2.5 Å of the outermost. The slab's lowest empty level lies 0.80 eV below the crystal's conduction bottom. Within the atoms' spheres it is 86% O p, 8% Mn d and 3% F p, with 10% on the 35% of the atoms that lie within 2.5 Å of the outermost.

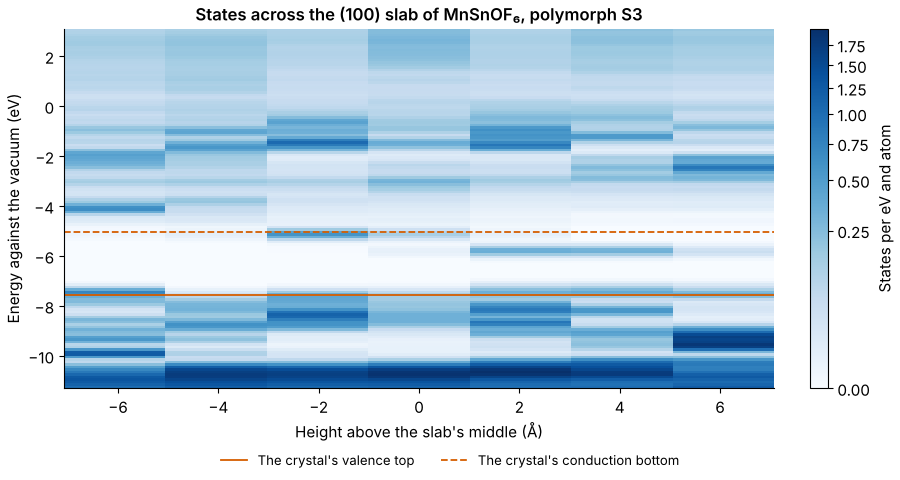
The density of states in slices across the (100) slab in r²SCAN+rVV10+U, counting only what lies within the atoms' spheres, with each atom shared between its two nearest slices. It comes from a 3×2×1 mesh with each level broadened by a Gaussian of 0.1 eV, so edges are blurred and a wide band can show false dips. The colour scale is stretched at its low end, so that faint states show.

These are the states per eV and atom near the edges, by slices of height in Å. Energies are in eV from the crystal's valence top.

| Energy | −7.1 to −5.1 | −5.1 to −3.0 | −3.0 to −1.0 | −1.0 to 1.0 | 1.0 to 3.0 | 3.0 to 5.1 | 5.1 to 7.1 |
| --- | --- | --- | --- | --- | --- | --- | --- |
| −2.50 | 0.521 | 0.055 | 0.026 | 0.035 | 0.134 | 0.240 | 0.223 |
| −2.30 | 1.220 | 0.113 | 0.023 | 0.004 | 0.010 | 0.031 | 0.288 |
| −2.10 | 0.119 | 0.013 | 0.002 | 0.004 | 0.041 | 0.183 | 1.672 |
| −1.90 | 0.315 | 0.121 | 0.005 | 0.003 | 0.029 | 0.210 | 1.648 |
| −1.70 | 0.467 | 0.178 | 0.008 | 0.009 | 0.157 | 0.270 | 1.675 |
| −1.50 | 0.257 | 0.158 | 0.075 | 0.027 | 0.400 | 0.470 | 1.011 |
| −1.30 | 0.199 | 0.554 | 0.492 | 0.132 | 0.430 | 0.156 | 0.331 |
| −1.10 | 0.237 | 0.456 | 0.599 | 0.327 | 0.892 | 0.038 | 0.021 |
| −0.90 | 0.148 | 0.166 | 1.063 | 0.332 | 0.303 | 0.088 | 0.005 |
| −0.70 | 0.020 | 0.270 | 0.940 | 0.289 | 0.810 | 0.553 | 0.021 |
| −0.50 | 0.074 | 0.303 | 0.355 | 0.188 | 0.734 | 0.306 | 0.028 |
| −0.30 | 0.260 | 0.247 | 0.389 | 0.184 | 0.320 | 0.048 | 0.015 |
| −0.10 | 0.349 | 0.085 | 0.417 | 0.149 | 0.196 | 0.184 | 0.231 |
| 0.10 | 0.721 | 0.016 | 0.168 | 0.074 | 0.336 | 0.379 | 0.266 |
| 0.30 | 0.077 | 0.000 | 0.005 | 0.004 | 0.106 | 0.135 | 0.051 |
| 0.50 | 0.000 | 0.000 | 0.000 | 0.000 | 0.005 | 0.007 | 0.003 |
| 0.70 | 0.000 | 0.000 | 0.000 | 0.000 | 0.000 | 0.000 | 0.000 |
| 0.90 | 0.000 | 0.000 | 0.000 | 0.000 | 0.000 | 0.000 | 0.000 |
| 1.10 | 0.000 | 0.000 | 0.000 | 0.000 | 0.000 | 0.000 | 0.000 |
| 1.30 | 0.000 | 0.000 | 0.000 | 0.000 | 0.000 | 0.000 | 0.000 |
| 1.50 | 0.000 | 0.000 | 0.000 | 0.000 | 0.030 | 0.029 | 0.005 |
| 1.70 | 0.000 | 0.000 | 0.000 | 0.004 | 0.351 | 0.327 | 0.049 |
| 1.90 | 0.000 | 0.000 | 0.000 | 0.001 | 0.138 | 0.127 | 0.012 |
| 2.10 | 0.000 | 0.000 | 0.008 | 0.002 | 0.002 | 0.001 | 0.000 |
| 2.30 | 0.000 | 0.004 | 0.338 | 0.080 | 0.003 | 0.000 | 0.000 |
| 2.50 | 0.001 | 0.005 | 0.456 | 0.107 | 0.003 | 0.000 | 0.000 |
| 2.70 | 0.000 | 0.001 | 0.026 | 0.006 | 0.000 | 0.000 | 0.000 |
| 2.90 | 0.010 | 0.015 | 0.004 | 0.005 | 0.001 | 0.000 | 0.001 |
| 3.10 | 0.017 | 0.017 | 0.004 | 0.004 | 0.001 | 0.000 | 0.000 |
| 3.30 | 0.356 | 0.057 | 0.011 | 0.009 | 0.003 | 0.001 | 0.001 |
| 3.50 | 0.611 | 0.067 | 0.014 | 0.014 | 0.007 | 0.010 | 0.011 |
| 3.70 | 0.169 | 0.194 | 0.036 | 0.026 | 0.010 | 0.008 | 0.009 |
| 3.90 | 0.062 | 0.104 | 0.026 | 0.036 | 0.014 | 0.016 | 0.017 |
| 4.10 | 0.026 | 0.037 | 0.036 | 0.100 | 0.041 | 0.049 | 0.052 |
| 4.30 | 0.051 | 0.065 | 0.065 | 0.171 | 0.069 | 0.055 | 0.056 |
| 4.50 | 0.147 | 0.177 | 0.137 | 0.314 | 0.147 | 0.139 | 0.152 |
| 4.70 | 0.073 | 0.088 | 0.068 | 0.169 | 0.123 | 0.250 | 0.302 |
| 4.90 | 0.069 | 0.078 | 0.029 | 0.062 | 0.046 | 0.155 | 0.389 |

### The (001) face

The slab has 36 atoms in 2 repeats of the crystal, and as cut is 18.8 Å thick. No thicker one was run in DFT.

This is VASP's electrostatic energy of an electron, averaged over planes, on the slab's own zero. Each pair is a height above the slab's middle in Å and the energy in eV.

```
−16.06 5.279; −15.56 5.279; −15.06 5.278; −14.56 5.277; −14.06 5.276; −13.56 5.274; −13.06 5.271; −12.56 5.268; −12.06 5.263; −11.56 5.254; −11.06 5.208; −10.56 4.870; −10.06 2.119; −9.56 1.191; −9.06 −2.311; −8.56 −3.767; −8.06 −4.210; −7.56 −5.425; −7.06 −3.566; −6.56 −2.197; −6.06 −2.677; −5.56 −1.695; −5.06 −2.973; −4.56 −4.679; −4.06 −4.533; −3.56 −4.101; −3.06 −4.334; −2.56 −5.191; −2.06 −4.778; −1.56 −5.329; −1.06 −4.839; −0.56 −5.168; −0.06 −4.735; 0.44 −4.976; 0.94 −4.062; 1.44 −4.048; 1.94 −4.698; 2.44 −4.638; 2.94 −2.061; 3.44 −2.253; 3.94 −1.826; 4.44 −2.099; 4.94 −5.253; 5.44 −4.128; 5.94 −3.870; 6.44 −3.515; 6.94 −4.265; 7.44 −4.540; 7.94 −1.186; 8.44 −5.730; 8.94 −3.244; 9.44 −0.871; 9.94 1.154; 10.44 4.182; 10.94 5.784; 11.44 5.957; 11.94 5.977; 12.44 5.976; 12.94 5.974; 13.44 5.971; 13.94 5.969; 14.44 5.968; 14.94 5.967; 15.44 5.967; 15.94 5.966
```

The vacuum level, read 1.5 Å from the cell's edge, is 5.278 eV below the slab and 5.967 above it. It changes by 0.001 eV over the next 0.7 Å inward.

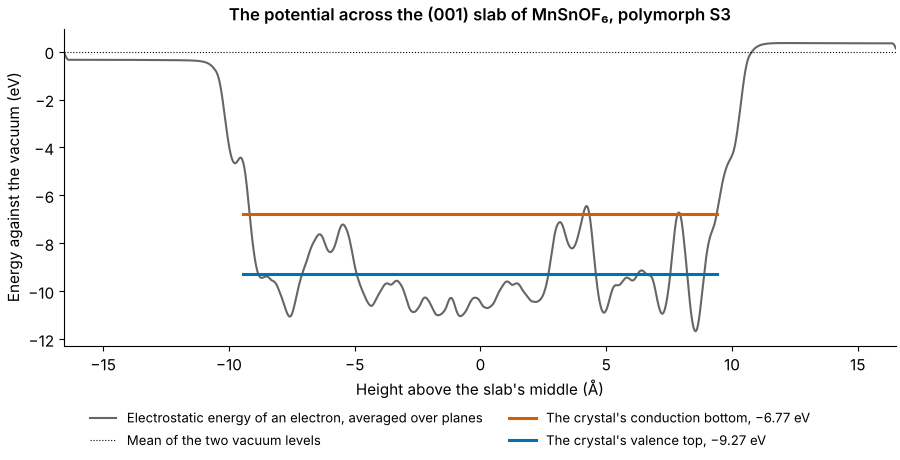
The potential across the (001) slab in r²SCAN+rVV10+U, with the crystal's band edges placed on it. The step at the cell's edge is the dipole correction.

VASP printed the potential at each atom's core, and the levels at the k-points of the slab's highest filled one and its lowest empty one:

```
 average (electrostatic) potential at core
       1-129.6800       2-129.6790       3-129.0222       4-128.6707       5-123.6439
       6-123.8822       7-125.0575       8-124.7703       9-125.0237      10-125.0516
      11-124.9401      12-124.9570      13-124.9657      14-124.9810      15-125.0222
      16-125.0222      17-124.9612      18-124.9438      19-125.0251      20-124.9633
      21-124.9922      22-124.8278      23-124.7862      24-125.0001      25-125.0285
      26-124.7299      27-124.5771      28-121.7873      29-100.4571      30-100.4568
      31-100.3586      32-100.2686      33 -88.7384      34 -89.0225      35 -88.9981
      36 -88.8342

 spin component 1
 k-point     8 :       0.0000    0.5000    0.0000
  band No.  band energies     occupation 
    162      -3.1956      1.00000
    163      -2.9385      1.00000
    164      -2.3337      1.00000
    165      -0.5366      0.00000
    166      -0.3855      0.00000
    167       0.6521      0.00000

 spin component 2
 k-point     3 :       0.5000    0.0000    0.0000
  band No.  band energies     occupation 
    142      -4.0732      1.00000
    143      -3.6618      1.00000
    144      -3.6445      1.00000
    145      -1.1734      0.00000
    146      -1.0259      0.00000
    147       0.6341      0.00000
```

The potential at each atom's core, in eV, is compared with that at the same site of the crystal. The atoms marked as inner give the shift between the two zeros, and the others show how far the face's influence reaches.

| Atom | Height (Å) | In the slab | In the crystal | Shift | Inner |
| --- | --- | --- | --- | --- | --- |
| F 6 | −9.86 | −123.882 | −120.772 | −3.110 |  |
| F 5 | −9.00 | −123.644 | −120.781 | −2.863 |  |
| Sn 33 | −8.29 | −88.738 | −84.825 | −3.913 |  |
| F 7 | −7.62 | −125.058 | −120.809 | −4.249 |  |
| F 8 | −7.30 | −124.770 | −120.841 | −3.929 |  |
| F 9 | −6.82 | −125.024 | −120.826 | −4.198 |  |
| Mn 29 | −5.96 | −100.457 | −96.205 | −4.252 |  |
| F 10 | −5.03 | −125.052 | −120.827 | −4.224 |  |
| F 11 | −4.64 | −124.940 | −120.843 | −4.097 |  |
| F 12 | −4.28 | −124.957 | −120.810 | −4.147 |  |
| Sn 34 | −3.56 | −89.022 | −84.828 | −4.195 | yes |
| F 13 | −2.80 | −124.966 | −120.771 | −4.195 | yes |
| F 14 | −2.48 | −124.981 | −120.784 | −4.197 | yes |
| F 15 | −2.10 | −125.022 | −120.848 | −4.174 | yes |
| O 1 | −1.69 | −129.680 | −125.483 | −4.197 | yes |
| Mn 30 | −1.14 | −100.457 | −96.272 | −4.184 | yes |
| O 2 | −0.63 | −129.679 | −125.481 | −4.198 | yes |
| F 16 | −0.17 | −125.022 | −120.845 | −4.177 | yes |
| F 17 | 0.17 | −124.961 | −120.781 | −4.180 | yes |
| F 18 | 0.53 | −124.944 | −120.772 | −4.172 | yes |
| Sn 35 | 1.27 | −88.998 | −84.825 | −4.173 | yes |
| F 19 | 1.99 | −125.025 | −120.809 | −4.216 | yes |
| F 20 | 2.39 | −124.963 | −120.841 | −4.122 | yes |
| F 21 | 2.71 | −124.992 | −120.826 | −4.167 | yes |
| Mn 31 | 3.65 | −100.359 | −96.205 | −4.153 | yes |
| F 22 | 4.73 | −124.828 | −120.827 | −4.000 |  |
| F 23 | 4.83 | −124.786 | −120.843 | −3.943 |  |
| F 24 | 5.31 | −125.000 | −120.810 | −4.190 |  |
| Sn 36 | 6.06 | −88.834 | −84.828 | −4.006 |  |
| F 25 | 6.86 | −125.028 | −120.771 | −4.258 |  |
| F 27 | 7.35 | −124.577 | −120.848 | −3.729 |  |
| F 26 | 7.36 | −124.730 | −120.784 | −3.945 |  |
| Mn 32 | 8.46 | −100.269 | −96.272 | −3.996 |  |
| O 4 | 8.58 | −128.671 | −125.481 | −3.190 |  |
| O 3 | 9.36 | −129.022 | −125.483 | −3.539 |  |
| F 28 | 10.05 | −121.787 | −120.845 | −0.942 |  |

The 15 inner atoms' mean shift is −4.180 eV, with a scatter of 0.018 about a slope that, if it went on, would drop 0.05 eV from the middle to a side.

So the crystal's valence top lies at 0.529 + (−4.180) = −3.651 eV on the slab's zero. The ionisation energy is 5.622 − (−3.651) = 9.273 eV, as the mean of 8.93 below and 9.62 above. The electron affinity is that less the gap, 9.273 − 2.501 = 6.772 eV.

To test the mesh, the slab's starting geometry is run on 4×4×1 and on 5×5×1. The cores' potentials and the planar averages, on each in turn:

```
 average (electrostatic) potential at core
       1-129.9078       2-129.9034       3-128.8032       4-128.6044       5-123.5331
       6-123.7275       7-124.9404       8-124.7390       9-124.9211      10-124.9393
      11-124.8203      12-125.0677      13-125.0784      14-125.2232      15-125.2857
      16-125.2541      17-125.2010      18-125.1776      19-125.3369      20-125.1828
      21-125.2335      22-125.1187      23-124.8819      24-125.0190      25-124.8535
      26-124.6883      27-124.6587      28-121.4326      29-100.6208      30-100.6755
      31-100.6742      32-100.0515      33 -88.8338      34 -89.1660      35 -89.2434
      36 -89.0233

−15.06 5.420; −13.56 5.419; −12.06 5.415; −10.56 4.306; −9.06 −2.585; −7.56 −6.045; −6.06 −2.627; −4.56 −5.312; −3.06 −4.538; −1.56 −5.554; −0.06 −4.970; 1.44 −4.295; 2.94 −2.313; 4.44 −1.493; 5.94 −3.830; 7.44 −3.914; 8.94 −2.757; 10.44 4.848; 11.94 6.121; 13.44 6.133; 14.94 6.138

 average (electrostatic) potential at core
       1-129.9301       2-129.9259       3-128.5184       4-128.2728       5-123.6154
       6-123.8106       7-125.0171       8-124.8152       9-124.9963      10-124.9938
      11-124.8726      12-125.1185      13-125.1142      14-125.2570      15-125.3171
      16-125.2627      17-125.2077      18-125.1825      19-125.3265      20-125.1696
      21-125.2177      22-125.0724      23-124.8405      24-124.9727      25-124.7912
      26-124.6197      27-124.6179      28-121.4192      29-100.6843      30-100.6974
      31-100.6437      32-100.0885      33 -88.9158      34 -89.2097      35 -89.2404
      36 -88.9721

−15.06 5.337; −13.56 5.338; −12.06 5.337; −10.56 4.230; −9.06 −2.659; −7.56 −6.112; −6.06 −2.684; −4.56 −5.358; −3.06 −4.572; −1.56 −5.577; −0.06 −4.980; 1.44 −4.291; 2.94 −2.295; 4.44 −1.455; 5.94 −3.778; 7.44 −3.834; 8.94 −2.647; 10.44 4.951; 11.94 6.207; 13.44 6.208; 14.94 6.206
```

The vacuum level less the inner cores' mean is 5.780 − (−117.770) = 123.550 eV on the first, and 5.771 − (−117.780) = 123.551 on the second.

At each point of the relaxation the driver returned the mean vacuum level and the held cores' mean potential, in eV.

| Point | Vacuum | Cores | Difference |
| --- | --- | --- | --- |
| 1 | 5.779 | −117.770 | 123.549 |
| 2 | 5.608 | −117.506 | 123.114 |
| 3 | 5.622 | −117.538 | 123.160 |
| 4 | 5.553 | −117.474 | 123.027 |

For both energies the error in eV is 0.018 for the inner cores' scatter, 0.053 for the field inside, 0.046 for the last step of the relaxation and 0.001 for the mesh, which combine as √(0.018² + 0.053² + 0.046² + 0.001²) = 0.072. The slab's highest filled level lies 1.32 eV above the crystal's valence top. Within the atoms' spheres it is 53% Mn d, 27% F p and 13% O p, with 93% on the 22% of the atoms that lie within 2.5 Å of the outermost. The slab's lowest empty level lies 0.02 eV below the crystal's conduction bottom. Within the atoms' spheres it is 96% O p and 2% O d, with none on the 22% of the atoms that lie within 2.5 Å of the outermost.

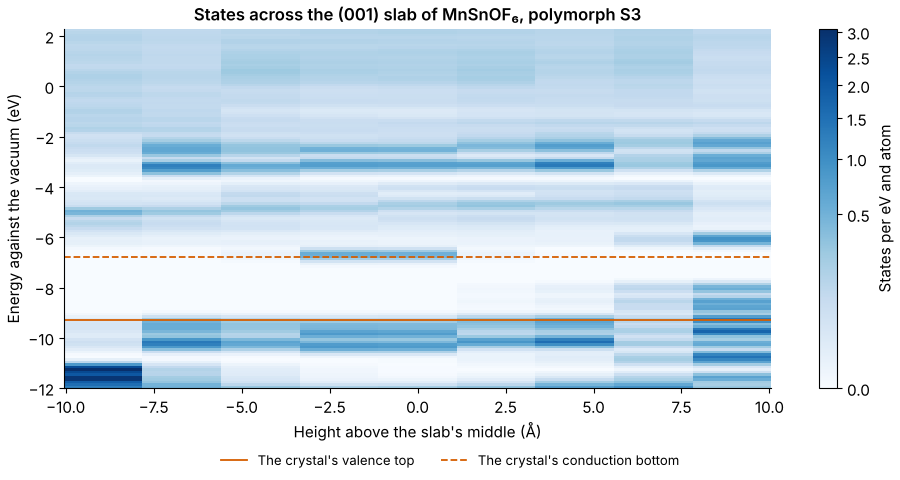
The density of states in slices across the (001) slab in r²SCAN+rVV10+U, counting only what lies within the atoms' spheres, with each atom shared between its two nearest slices. It comes from a 4×4×1 mesh with each level broadened by a Gaussian of 0.1 eV, so edges are blurred and a wide band can show false dips. The colour scale is stretched at its low end, so that faint states show.

These are the states per eV and atom near the edges, by slices of height in Å. Energies are in eV from the crystal's valence top.

| Energy | −10.0 to −7.8 | −7.8 to −5.6 | −5.6 to −3.3 | −3.3 to −1.1 | −1.1 to 1.1 | 1.1 to 3.3 | 3.3 to 5.6 | 5.6 to 7.8 | 7.8 to 10.0 |
| --- | --- | --- | --- | --- | --- | --- | --- | --- | --- |
| −2.48 | 1.900 | 0.311 | 0.054 | 0.012 | 0.011 | 0.042 | 0.239 | 0.345 | 0.248 |
| −2.28 | 2.882 | 0.226 | 0.027 | 0.002 | 0.000 | 0.003 | 0.026 | 0.153 | 0.682 |
| −2.08 | 2.351 | 0.147 | 0.013 | 0.001 | 0.000 | 0.000 | 0.001 | 0.013 | 0.066 |
| −1.88 | 2.306 | 0.111 | 0.008 | 0.000 | 0.000 | 0.000 | 0.000 | 0.009 | 0.036 |
| −1.68 | 0.123 | 0.005 | 0.000 | 0.000 | 0.000 | 0.002 | 0.007 | 0.168 | 0.685 |
| −1.48 | 0.000 | 0.000 | 0.000 | 0.002 | 0.002 | 0.003 | 0.013 | 0.207 | 1.448 |
| −1.28 | 0.002 | 0.072 | 0.040 | 0.187 | 0.180 | 0.010 | 0.012 | 0.034 | 0.395 |
| −1.08 | 0.029 | 0.831 | 0.426 | 0.838 | 0.806 | 0.216 | 0.358 | 0.097 | 0.253 |
| −0.88 | 0.067 | 1.350 | 0.673 | 0.449 | 0.434 | 0.879 | 1.538 | 0.232 | 0.537 |
| −0.68 | 0.018 | 0.323 | 0.169 | 0.538 | 0.509 | 0.278 | 0.473 | 0.056 | 0.326 |
| −0.48 | 0.029 | 0.451 | 0.248 | 0.682 | 0.646 | 0.138 | 0.213 | 0.200 | 1.731 |
| −0.28 | 0.037 | 0.563 | 0.314 | 0.438 | 0.423 | 0.306 | 0.495 | 0.114 | 0.553 |
| −0.08 | 0.033 | 0.487 | 0.270 | 0.265 | 0.263 | 0.398 | 0.648 | 0.140 | 0.967 |
| 0.12 | 0.004 | 0.064 | 0.036 | 0.031 | 0.034 | 0.131 | 0.217 | 0.089 | 0.759 |
| 0.32 | 0.000 | 0.000 | 0.000 | 0.000 | 0.000 | 0.002 | 0.003 | 0.038 | 0.308 |
| 0.52 | 0.000 | 0.000 | 0.000 | 0.000 | 0.000 | 0.000 | 0.001 | 0.087 | 0.659 |
| 0.72 | 0.000 | 0.000 | 0.000 | 0.000 | 0.000 | 0.001 | 0.007 | 0.137 | 0.705 |
| 0.92 | 0.000 | 0.000 | 0.000 | 0.000 | 0.000 | 0.000 | 0.002 | 0.032 | 0.159 |
| 1.12 | 0.000 | 0.000 | 0.000 | 0.000 | 0.000 | 0.001 | 0.005 | 0.073 | 0.312 |
| 1.32 | 0.000 | 0.000 | 0.000 | 0.000 | 0.000 | 0.000 | 0.006 | 0.108 | 0.455 |
| 1.52 | 0.000 | 0.000 | 0.000 | 0.000 | 0.000 | 0.000 | 0.000 | 0.007 | 0.030 |
| 1.72 | 0.000 | 0.000 | 0.000 | 0.000 | 0.000 | 0.000 | 0.000 | 0.000 | 0.000 |
| 1.92 | 0.000 | 0.000 | 0.000 | 0.000 | 0.000 | 0.000 | 0.000 | 0.000 | 0.000 |
| 2.12 | 0.000 | 0.000 | 0.000 | 0.000 | 0.000 | 0.000 | 0.000 | 0.000 | 0.000 |
| 2.32 | 0.000 | 0.000 | 0.000 | 0.048 | 0.045 | 0.000 | 0.000 | 0.000 | 0.000 |
| 2.52 | 0.000 | 0.000 | 0.003 | 0.528 | 0.490 | 0.003 | 0.000 | 0.000 | 0.000 |
| 2.72 | 0.000 | 0.000 | 0.002 | 0.280 | 0.259 | 0.001 | 0.000 | 0.000 | 0.000 |
| 2.92 | 0.002 | 0.002 | 0.002 | 0.008 | 0.007 | 0.001 | 0.001 | 0.015 | 0.112 |
| 3.12 | 0.008 | 0.005 | 0.007 | 0.005 | 0.003 | 0.004 | 0.006 | 0.111 | 0.879 |
| 3.32 | 0.016 | 0.008 | 0.005 | 0.004 | 0.005 | 0.007 | 0.006 | 0.077 | 0.663 |
| 3.52 | 0.051 | 0.030 | 0.026 | 0.017 | 0.010 | 0.012 | 0.005 | 0.009 | 0.041 |
| 3.72 | 0.129 | 0.073 | 0.050 | 0.033 | 0.021 | 0.026 | 0.012 | 0.013 | 0.003 |
| 3.92 | 0.140 | 0.076 | 0.037 | 0.027 | 0.056 | 0.079 | 0.046 | 0.050 | 0.011 |
| 4.12 | 0.191 | 0.106 | 0.047 | 0.032 | 0.054 | 0.075 | 0.045 | 0.052 | 0.009 |
| 4.32 | 0.510 | 0.307 | 0.245 | 0.161 | 0.067 | 0.076 | 0.079 | 0.094 | 0.019 |
| 4.52 | 0.084 | 0.095 | 0.251 | 0.197 | 0.240 | 0.317 | 0.218 | 0.223 | 0.048 |
| 4.72 | 0.037 | 0.030 | 0.070 | 0.056 | 0.126 | 0.187 | 0.183 | 0.217 | 0.048 |
| 4.92 | 0.031 | 0.030 | 0.113 | 0.076 | 0.019 | 0.023 | 0.062 | 0.083 | 0.016 |

### The alignment

| Face | Ionisation energy, r²SCAN+rVV10+U (eV) | Electron affinity (eV) |
| --- | --- | --- |
| (110) | 7.63 | 5.13 |
| (100) | 7.55 | 5.05 |
| (001) | 9.27 | 6.77 |

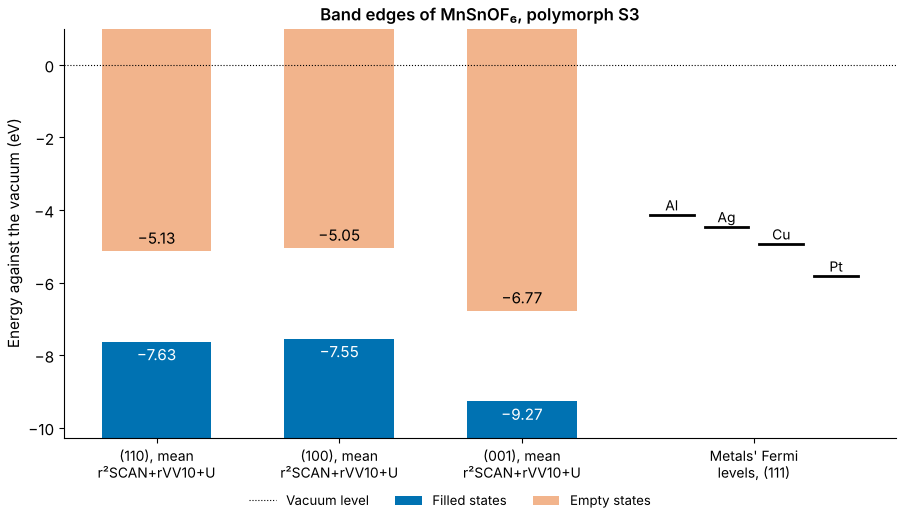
The band edges against the vacuum, face by face, beside the Fermi levels of metals as calculated in r²SCAN+rVV10. A mean is that of a slab's two unlike sides.

In r²SCAN+rVV10+U the (110) slab has a filled level 0.30 eV above the valence top, with 32% of it on the outer 33% of the atoms and an empty level 0.88 eV below the conduction bottom, with 4% of it on the outer 33% of the atoms.

By the Schottky–Mott rule a metal of work function Φ has a barrier of Φ less the affinity for electrons, and of the ionisation energy less Φ for holes. A negative barrier means that carriers spill in. Real interfaces have states of their own, which draw the barriers toward a common value. The metals' work functions come from (111) slabs, calculated in r²SCAN+rVV10 by the same method. For each, the Fermi level and the planar average were:

```
Al, 9 layers, 20×20×1 mesh

 E-fermi :   4.0038     XC(G=0):  -7.6679     alpha+bet : -9.9940

−14.64 8.146; −13.14 8.146; −11.64 8.032; −10.14 3.371; −8.64 −3.695; −7.14 −11.490; −5.64 3.044; −4.14 −6.661; −2.64 −9.401; −1.14 3.188; 0.36 −9.142; 1.86 −6.858; 3.36 3.047; 4.86 −11.383; 6.36 −4.547; 7.86 2.814; 9.36 −13.411; 10.86 7.278; 12.36 8.130; 13.86 8.147; 15.36 8.145
```

So Al has 8.146 − (4.004) = 4.14 eV.

```
Ag, 9 layers, 20×20×1 mesh

 E-fermi :   3.0705     XC(G=0):  -8.9833     alpha+bet : -6.3007

−15.12 7.538; −13.62 7.537; −12.12 7.489; −10.62 5.384; −9.12 −10.134; −7.62 −4.396; −6.12 2.654; −4.62 −13.264; −3.12 0.235; −1.62 −0.237; −0.12 −13.071; 1.38 2.918; 2.88 −5.026; 4.38 −9.917; 5.88 3.656; 7.38 −9.875; 8.88 −4.741; 10.38 3.585; 11.88 7.450; 13.38 7.536; 14.88 7.538
```

So Ag has 7.538 − (3.070) = 4.47 eV.

```
Cu, 10 layers, 22×22×1 mesh

 E-fermi :   1.7365     XC(G=0):  -9.4817     alpha+bet : -7.3724

−14.81 6.679; −13.31 6.674; −11.81 6.627; −10.31 4.255; −8.81 −5.879; −7.31 −8.695; −5.81 −1.137; −4.31 0.255; −2.81 −7.567; −1.31 −7.301; 0.19 0.661; 1.69 −1.623; 3.19 −9.003; 4.69 −5.147; 6.19 1.355; 7.69 −3.765; 9.19 −9.046; 10.69 5.743; 12.19 6.656; 13.69 6.675; 15.19 6.680
```

So Cu has 6.679 − (1.736) = 4.94 eV.

```
Pt, 9 layers, 20×20×1 mesh

 E-fermi :   4.3449     XC(G=0): -10.1580     alpha+bet : -9.2344

−14.69 10.172; −13.19 10.170; −11.69 10.127; −10.19 6.765; −8.69 −10.223; −7.19 −10.721; −5.69 3.965; −4.19 −12.144; −2.69 −10.215; −1.19 3.995; 0.31 −12.902; 1.81 −9.117; 3.31 3.831; 4.81 −13.684; 6.31 −8.427; 7.81 4.113; 9.31 −14.334; 10.81 9.616; 12.31 10.164; 13.81 10.171; 15.31 10.172
```

So Pt has 10.172 − (4.345) = 5.83 eV.

The barriers are those on (110), as the mean of its two sides, in r²SCAN+rVV10+U, whose ionisation energy is 7.63 eV and affinity 5.13 eV. Another face's differ as its edges do.

| Metal | Φ on (111) (eV) | Barrier for electrons (eV) | Barrier for holes (eV) |
| --- | --- | --- | --- |
| Al | 4.14 | −0.99 | 3.49 |
| Ag | 4.47 | −0.66 | 3.16 |
| Cu | 4.94 | −0.19 | 2.69 |
| Pt | 5.83 | 0.70 | 1.80 |



### Result

On (110), the lowest of the faces that give band edges in DFT, the ionisation energy is 7.63 ± 0.15 eV and the electron affinity 5.13 ± 0.15 eV in r²SCAN+rVV10+U, with a gap of 2.50 eV. These are the means of its two unlike sides. The error in eV is 0.108 for the inner cores' scatter, 0.080 for the field inside, 0.075 for the last step of the relaxation and 0.001 for the mesh, which combine as √(0.108² + 0.080² + 0.075² + 0.001²) = 0.154, and leaves out the functional's own. In r²SCAN+rVV10+U they are 7.55 and 5.05 eV on (100) and 9.27 and 6.77 eV on (001).

By the Schottky–Mott rule, which ignores the interface's own states, the barrier for electrons from Al is none, and that for holes from Pt is 1.80 eV. Water's redox levels weren't simulated, so nothing is claimed about splitting it.

### Limits

The faces are clean and in vacuum. Water, adsorbates or another termination add dipoles, which would move these levels. Spin–orbit coupling is left out, and would move an edge that lies on a heavy element. An edge that lies in a shell with a U moves with that U, whose own error isn't in the bar, and multiplets are left out. There is no hybrid correction, since the slab's moments changed in the hybrid, so the two functionals describe different states.

In DFT 2 moments on (110), 2 moments on (100) and 2 moments on (001) ended over 0.7 μB from the crystal's, so the levels there may be those of another spin or charge state.
